# Simulated properties of CsPoF3, polymorph S39

The nominal charges in CsPoF3 are Cs +1, Po +2 and F -1. A structure search gave the polymorphs and their orderings their names. “The learned potential” is the interatomic potential of that search. PET-MAD and PET-OMat are open learned potentials, and are named wherever they're used. Our DFT code, like VASP, is a plane-wave DFT code. These logs supplement a report on the compound, whose other calculations supply the inputs that aren't derived here.

S39, an ordered state, as relaxed in r²SCAN+rVV10 with no U, in fractional coordinates:
P1; a 7.822, b 8.687, c 15.442, α 98.2, β 102.9, γ 106.0
Cs 0.533 0.005 0.495
Cs 0.139 0.525 0.996
Cs 0.753 0.229 0.234
Cs 0.310 0.262 0.759
Cs 0.531 0.475 0.495
Cs 0.925 0.974 0.994
Cs 0.734 0.732 0.220
Cs 0.330 0.771 0.770
Po 0.283 0.346 0.220
Po 0.785 0.182 0.771
Po 0.071 0.111 0.437
Po 0.996 0.375 0.554
Po 0.277 0.915 0.220
Po 0.783 0.610 0.771
Po 0.082 0.619 0.438
Po 0.982 0.870 0.553
F 0.513 0.566 0.684
F 0.544 0.926 0.305
F 0.730 0.381 0.854
F 0.403 0.165 0.316
F 0.168 0.372 0.336
F 0.897 0.114 0.657
F 0.643 0.663 0.869
F 0.796 0.849 0.761
F 0.412 0.826 0.124
F 0.335 0.103 0.138
F 0.035 0.183 0.867
F 0.024 0.306 0.122
F 0.659 0.322 0.676
F 0.555 0.477 0.307
F 0.518 0.017 0.685
F 0.272 0.584 0.232
F 0.163 0.849 0.332
F 0.901 0.636 0.657
F 0.654 0.072 0.866
F 0.003 0.425 0.780
F 0.030 0.746 0.120
F 0.417 0.419 0.121
F 0.037 0.746 0.873
F 0.060 0.048 0.211
Cs has 6 to 9 F at 2.90–3.47 Å (uncounted ones from 3.54); Po has 2 to 7 F at 2.08–3.50 Å (uncounted ones from 2.50).
By those neighbours, the Cs polyhedra share corners and edges with one another and form a three-dimensional network; the Po polyhedra share corners, edges and faces with one another and form chains. All the bonds between cations and anions together form a three-dimensional network.

A calculation below may use another cell or other axes, or relax the structure again.

## Charges and bonding of CsPoF3 in polymorph S39

It is one ordered structure, in space group P1.

Bader's analysis divides space at the surfaces across which the electron density has no gradient, so that each nucleus has a basin. The basins were found in the density of all electrons, rebuilt from the projector-augmented waves, with the weights of Yu and Trinkle in critic2. The smooth valence density was then added up in them, since a grid can't resolve the cusps at the nuclei.

The cell has 40 atoms, and these vectors in Å, which fix the axes x, y and z and all fractional coordinates: a₁ = (7.8209, 0.1221, -0.0115); a₂ = (-2.5292, 8.3110, -0.0001); a₃ = (-3.3713, -3.3366, 14.6950). The density is that of r²SCAN+rVV10 in VASP at 600 eV, on a 3×2×1 mesh of k-points, and is tabulated on a grid of 120×128×240 points.

```
       N       E                     dE             d eps       ncg     rms          rms(c)
DAV:   1    -0.844888965724E+03   -0.84489E+03   -0.73663E+00  2768   0.174E+01    0.380E+00
DAV:   2    -0.844788084267E+03    0.10088E+00   -0.77923E-01  3240   0.634E+00    0.317E+00
DAV:   3    -0.844784431853E+03    0.36524E-02   -0.94336E-02  3376   0.166E+00    0.249E+00
DAV:   4    -0.844788567792E+03   -0.41359E-02   -0.35235E-02  3152   0.137E+00    0.970E-01
DAV:   5    -0.844782268981E+03    0.62988E-02   -0.14840E-02  3256   0.921E-01    0.285E-01
DAV:   6    -0.844782131498E+03    0.13748E-03   -0.59796E-03  3304   0.378E-01    0.753E-02
DAV:   7    -0.844782178018E+03   -0.46520E-04   -0.33792E-04  3048   0.106E-01    0.361E-02
DAV:   8    -0.844782188243E+03   -0.10225E-04   -0.13368E-05  1352   0.371E-02
   1 F= -.84478219E+03 E0= -.84478219E+03  d E =-.765106E-48
```

This is critic2's table, with the atoms in order of atomic number. Volumes are in bohr³, each of 0.14818 Å³. The last column has the valence electrons in each basin, and the columns cp, ncp and mult, which label the sites, aren't used. Nor are Pop and Lap, the sums of the whole density and its Laplacian, which the cusps spoil.

```
* Integrated atomic properties
# Integrable properties 1 to 4
# Id   cp   ncp   Name  Z   mult     Volume            Pop             Lap          electrons
  1    1    1      F    9   --   1.08900538E+02  9.72815408E+00 -1.87380348E+00  7.77125984E+00
  2    2    2      F    9   --   1.10074871E+02  9.73969751E+00  1.02620623E+00  7.78305547E+00
  3    3    3      F    9   --   1.26107376E+02  9.75921826E+00 -6.97559231E+00  7.75725366E+00
  4    4    4      F    9   --   9.64814462E+01  9.76438819E+00  3.18392422E-01  7.77900670E+00
  5    5    5      F    9   --   9.60488652E+01  9.73659862E+00  2.88813831E-01  7.78851841E+00
  6    6    6      F    9   --   9.88219528E+01  9.75850583E+00  1.28323356E+00  7.79211820E+00
  7    7    7      F    9   --   1.48914349E+02  9.75146972E+00  8.59341368E+00  7.76307956E+00
  8    8    8      F    9   --   1.10114942E+02  9.69347368E+00  8.44329122E+01  7.73280726E+00
  9    9    9      F    9   --   1.47110498E+02  9.75332877E+00  6.72706925E-01  7.77568368E+00
  10   10   10     F    9   --   1.25973146E+02  9.87528766E+00  1.74492490E+00  7.75758181E+00
  11   11   11     F    9   --   1.33251428E+02  9.78252714E+00 -1.72860014E+00  7.77913530E+00
  12   12   12     F    9   --   1.32953417E+02  9.83411293E+00  4.88496393E-01  7.77299650E+00
  13   13   13     F    9   --   9.71445069E+01  9.92049445E+00 -1.59073413E+00  7.78024733E+00
  14   14   14     F    9   --   1.10391798E+02  9.73521318E+00  3.60062053E+00  7.76970602E+00
  15   15   15     F    9   --   1.11860616E+02  9.77594911E+00  6.15740401E+00  7.78075845E+00
  16   16   16     F    9   --   1.10713447E+02  9.70772014E+00 -1.25084481E+01  7.73278269E+00
  17   17   17     F    9   --   1.00864398E+02  9.74681456E+00  5.35931958E-01  7.78965810E+00
  18   18   18     F    9   --   9.79129100E+01  9.74405175E+00  2.44016765E+01  7.78525358E+00
  19   19   19     F    9   --   1.57506198E+02  9.75322427E+00  1.30227542E+00  7.77274504E+00
  20   20   20     F    9   --   9.85760145E+01  9.76994300E+00 -7.44740132E-01  7.79152442E+00
  21   21   21     F    9   --   1.30902176E+02  9.72422847E+00  1.11507754E+00  7.77611457E+00
  22   22   22     F    9   --   1.60977920E+02  9.77364544E+00  5.79998749E-01  7.75817763E+00
  23   23   23     F    9   --   1.28349695E+02  9.71098325E+00 -9.01374860E-01  7.77164227E+00
  24   24   24     F    9   --   9.77007856E+01  9.77311663E+00  2.73669256E+00  7.79289802E+00
  25   25   25     Cs   55  --   2.49232226E+02  5.33867343E+01  3.62616238E+00  8.14897716E+00
  26   26   26     Cs   55  --   2.74679311E+02  5.30889904E+01 -1.70314316E+00  8.06859288E+00
  27   27   27     Cs   55  --   2.75384805E+02  5.23273351E+01  9.93579928E-01  8.09788546E+00
  28   28   28     Cs   55  --   2.75411590E+02  5.24070158E+01 -5.02973469E+00  8.09840161E+00
  29   29   29     Cs   55  --   2.47831284E+02  5.62739652E+01 -1.39741804E+01  8.14708973E+00
  30   30   30     Cs   55  --   2.75373246E+02  5.24367791E+01 -3.87890891E-01  8.06865432E+00
  31   31   31     Cs   55  --   2.69562736E+02  5.24420890E+01 -2.02335082E+00  8.08836622E+00
  32   32   32     Cs   55  --   2.70863874E+02  5.25293359E+01  6.12173066E+00  8.08813688E+00
  33   33   33     Po   84  --   9.38661020E+01  8.13212901E+01  2.11803931E+00  1.52277298E+01
  34   34   34     Po   84  --   9.41097280E+01  8.75044114E+01  4.18459082E+01  1.52209516E+01
  35   35   35     Po   84  --   2.71591795E+02  7.97116856E+01  1.43533219E+00  1.79578315E+01
  36   36   36     Po   84  --   2.73200491E+02  8.25195147E+01 -1.01989311E+00  1.79642557E+01
  37   37   37     Po   84  --   9.41685828E+01  8.01740415E+01  4.32510400E+00  1.52200323E+01
  38   38   38     Po   84  --   9.37771682E+01  2.38653708E+02 -1.50507488E+02  1.52254763E+01
  39   39   39     Po   84  --   2.88835208E+02  8.45364278E+01 -2.47179827E-01  1.79134267E+01
  40   40   40     Po   84  --   2.87993724E+02  8.02453202E+01  1.47151965E+00  1.79101853E+01
------------------------------------------------------------------------------------------------
  Sum                            6.47353517E+03  1.47387079E+03  1.97897920E-10  3.83999998E+02
```

critic2 took 9.8 s, reading the grids included, with 16 threads (AMD EPYC).

The basins hold 384.000 of the cell's 384 valence electrons, and fill 959.28 of its 959.28 Å³. An atom's charge is the valence count that the calculation gives it, less the electrons N in its basin. Its radius is that of a sphere of the basin's volume.

| Site | Atoms | Fractional position | Valence | N | Charge (e) | Volume (Å³) | Radius (Å) |
| --- | --- | --- | --- | --- | --- | --- | --- |
| Cs1 | 1 | 0.533 0.005 0.495 | 9 | 8.149 | +0.851 | 36.93 | 2.07 |
| Cs2 | 1 | 0.139 0.525 0.996 | 9 | 8.069 | +0.931 | 40.70 | 2.13 |
| Cs3 | 1 | 0.753 0.229 0.234 | 9 | 8.098 | +0.902 | 40.81 | 2.14 |
| Cs4 | 1 | 0.310 0.262 0.759 | 9 | 8.098 | +0.902 | 40.81 | 2.14 |
| Cs5 | 1 | 0.531 0.475 0.495 | 9 | 8.147 | +0.853 | 36.72 | 2.06 |
| Cs6 | 1 | 0.925 0.974 0.994 | 9 | 8.069 | +0.931 | 40.81 | 2.14 |
| Cs7 | 1 | 0.734 0.732 0.220 | 9 | 8.088 | +0.912 | 39.95 | 2.12 |
| Cs8 | 1 | 0.330 0.771 0.770 | 9 | 8.088 | +0.912 | 40.14 | 2.12 |
| Po1 | 1 | 0.283 0.346 0.220 | 18 | 15.228 | +2.772 | 13.91 | 1.49 |
| Po2 | 1 | 0.785 0.182 0.771 | 18 | 15.221 | +2.779 | 13.95 | 1.49 |
| Po3 | 1 | 0.071 0.111 0.437 | 18 | 17.958 | +0.042 | 40.25 | 2.13 |
| Po4 | 1 | 0.996 0.375 0.554 | 18 | 17.964 | +0.036 | 40.48 | 2.13 |
| Po5 | 1 | 0.277 0.915 0.220 | 18 | 15.220 | +2.780 | 13.95 | 1.49 |
| Po6 | 1 | 0.783 0.610 0.771 | 18 | 15.226 | +2.774 | 13.90 | 1.49 |
| Po7 | 1 | 0.082 0.619 0.438 | 18 | 17.913 | +0.087 | 42.80 | 2.17 |
| Po8 | 1 | 0.982 0.870 0.553 | 18 | 17.910 | +0.090 | 42.68 | 2.17 |
| F1 | 1 | 0.513 0.566 0.684 | 7 | 7.771 | -0.771 | 16.14 | 1.57 |
| F2 | 1 | 0.544 0.926 0.305 | 7 | 7.783 | -0.783 | 16.31 | 1.57 |
| F3 | 1 | 0.730 0.381 0.854 | 7 | 7.757 | -0.757 | 18.69 | 1.65 |
| F4 | 1 | 0.403 0.165 0.316 | 7 | 7.779 | -0.779 | 14.30 | 1.51 |
| F5 | 1 | 0.168 0.372 0.336 | 7 | 7.788 | -0.788 | 14.23 | 1.50 |
| F6 | 1 | 0.897 0.114 0.657 | 7 | 7.792 | -0.792 | 14.64 | 1.52 |
| F7 | 1 | 0.643 0.663 0.869 | 7 | 7.763 | -0.763 | 22.07 | 1.74 |
| F8 | 1 | 0.796 0.849 0.761 | 7 | 7.733 | -0.733 | 16.32 | 1.57 |
| F9 | 1 | 0.412 0.826 0.124 | 7 | 7.776 | -0.776 | 21.80 | 1.73 |
| F10 | 1 | 0.335 0.103 0.138 | 7 | 7.758 | -0.758 | 18.67 | 1.65 |
| F11 | 1 | 0.035 0.183 0.867 | 7 | 7.779 | -0.779 | 19.75 | 1.68 |
| F12 | 1 | 0.024 0.306 0.122 | 7 | 7.773 | -0.773 | 19.70 | 1.68 |
| F13 | 1 | 0.659 0.322 0.676 | 7 | 7.780 | -0.780 | 14.40 | 1.51 |
| F14 | 1 | 0.555 0.477 0.307 | 7 | 7.770 | -0.770 | 16.36 | 1.57 |
| F15 | 1 | 0.518 0.017 0.685 | 7 | 7.781 | -0.781 | 16.58 | 1.58 |
| F16 | 1 | 0.272 0.584 0.232 | 7 | 7.733 | -0.733 | 16.41 | 1.58 |
| F17 | 1 | 0.163 0.849 0.332 | 7 | 7.790 | -0.790 | 14.95 | 1.53 |
| F18 | 1 | 0.901 0.636 0.657 | 7 | 7.785 | -0.785 | 14.51 | 1.51 |
| F19 | 1 | 0.654 0.072 0.866 | 7 | 7.773 | -0.773 | 23.34 | 1.77 |
| F20 | 1 | 0.003 0.425 0.780 | 7 | 7.792 | -0.792 | 14.61 | 1.52 |
| F21 | 1 | 0.030 0.746 0.120 | 7 | 7.776 | -0.776 | 19.40 | 1.67 |
| F22 | 1 | 0.417 0.419 0.121 | 7 | 7.758 | -0.758 | 23.85 | 1.79 |
| F23 | 1 | 0.037 0.746 0.873 | 7 | 7.772 | -0.772 | 19.02 | 1.66 |
| F24 | 1 | 0.060 0.048 0.211 | 7 | 7.793 | -0.793 | 14.48 | 1.51 |

For an error bar the charges were found again in r²SCAN with lighter settings: 500 eV, a 2×2×1 mesh, a grid of 96×108×192 points and no rVV10.

```
* Integrated atomic properties
# Integrable properties 1 to 4
# Id   cp   ncp   Name  Z   mult     Volume            Pop             Lap          electrons
  1    1    1      F    9   --   1.08548953E+02  9.84487838E+00  2.89998626E+00  7.76982369E+00
  2    2    2      F    9   --   1.09857065E+02  9.77924278E+00 -1.63033139E+00  7.78219828E+00
  3    3    3      F    9   --   1.21973007E+02  1.00185790E+01  2.35727605E+00  7.75825054E+00
  4    4    4      F    9   --   9.64349116E+01  9.78079497E+00 -5.79276150E+00  7.78008054E+00
  5    5    5      F    9   --   9.59097379E+01  9.77691600E+00  1.95130766E-01  7.78733772E+00
  6    6    6      F    9   --   9.85947421E+01  9.86583608E+00  6.99215671E-01  7.79097184E+00
  7    7    7      F    9   --   1.45768045E+02  9.73942050E+00  3.32429504E+00  7.76176947E+00
  8    8    8      F    9   --   1.10402760E+02  9.64572901E+00  9.28540817E+00  7.73317390E+00
  9    9    9      F    9   --   1.43029667E+02  9.72114463E+00  3.76337294E-01  7.77442933E+00
  10   10   10     F    9   --   1.21366456E+02  9.73833328E+00 -7.00074839E-01  7.75868738E+00
  11   11   11     F    9   --   1.30870713E+02  9.66634553E+00  1.60657233E-01  7.77839187E+00
  12   12   12     F    9   --   1.30530022E+02  9.79295360E+00 -1.53939429E+00  7.77203464E+00
  13   13   13     F    9   --   9.71812225E+01  9.70382668E+00  1.21232624E-01  7.78123435E+00
  14   14   14     F    9   --   1.10186173E+02  9.69345167E+00  1.00317334E+00  7.76864190E+00
  15   15   15     F    9   --   1.11706453E+02  9.75029202E+00 -7.68480615E-02  7.78016568E+00
  16   16   16     F    9   --   1.10959032E+02  9.73921239E+00  3.26346688E+00  7.73313792E+00
  17   17   17     F    9   --   1.00737261E+02  9.75168520E+00 -1.39965081E-01  7.78907218E+00
  18   18   18     F    9   --   9.77577994E+01  9.71072714E+00  5.50872922E+00  7.78428264E+00
  19   19   19     F    9   --   1.52300264E+02  9.74144558E+00 -3.07522946E-01  7.77184395E+00
  20   20   20     F    9   --   9.87961848E+01  9.76851774E+00  1.43296529E+01  7.79337284E+00
  21   21   21     F    9   --   1.30400413E+02  9.78415166E+00 -1.08548330E-01  7.77558406E+00
  22   22   22     F    9   --   1.55317908E+02  9.83350122E+00  6.83087601E-01  7.75657566E+00
  23   23   23     F    9   --   1.27648986E+02  9.67242035E+00 -1.35834275E+00  7.77062829E+00
  24   24   24     F    9   --   9.79256057E+01  9.72888884E+00  4.62649236E+00  7.79445306E+00
  25   25   25     Cs   55  --   2.49146871E+02  5.27190961E+01 -6.25664071E+00  8.14757322E+00
  26   26   26     Cs   55  --   2.74783992E+02  5.10263179E+01  3.28441483E-01  8.07053584E+00
  27   27   27     Cs   55  --   2.73016936E+02  5.29804339E+01  1.62628256E+00  8.09691206E+00
  28   28   28     Cs   55  --   2.72852107E+02  5.19340965E+01 -3.76827203E+00  8.09748437E+00
  29   29   29     Cs   55  --   2.47950861E+02  5.37342038E+01  5.35960400E+00  8.14619962E+00
  30   30   30     Cs   55  --   2.75139038E+02  5.40135633E+01  1.48858578E+00  8.07014440E+00
  31   31   31     Cs   55  --   2.68183644E+02  5.26474296E+01 -3.77765663E+00  8.08942770E+00
  32   32   32     Cs   55  --   2.69130816E+02  5.30219862E+01 -2.03794739E+00  8.08857263E+00
  33   33   33     Po   84  --   9.40579854E+01  7.72749616E+01 -3.82034523E+00  1.52265338E+01
  34   34   34     Po   84  --   9.43084940E+01  7.41974692E+01 -1.84091930E-01  1.52185324E+01
  35   35   35     Po   84  --   2.71411962E+02  1.06153613E+02  6.79085906E+00  1.79593286E+01
  36   36   36     Po   84  --   2.72985071E+02  7.68418085E+01  1.42552194E+00  1.79656846E+01
  37   37   37     Po   84  --   9.43570296E+01  7.53191669E+01 -3.19776392E+00  1.52178009E+01
  38   38   38     Po   84  --   9.39673046E+01  9.48795948E+01 -2.93825604E+01  1.52245372E+01
  39   39   39     Po   84  --   2.89040465E+02  1.00868039E+02  2.07861636E+00  1.79159325E+01
  40   40   40     Po   84  --   2.88296809E+02  8.68230105E+01 -3.84845433E+00  1.79129980E+01
  41    --   --    ??   --  --   3.31906684E-01  9.30135837E-04  2.21070193E-01  9.30095577E-04
  42    --   --    ??   --  --   2.02117733E+00  4.15256488E-04  4.01043996E-01  4.17761402E-04
  43    --   --    ??   --  --   1.37287647E+00  3.05447376E-04  1.24840109E-02  3.07087431E-04
  44    --   --    ??   --  --   1.12997564E+00  2.51789068E-04 -7.14562111E-03  2.53255015E-04
  45    --   --    ??   --  --   2.06024135E+00  3.84523487E-04 -1.98996680E-01  3.86632140E-04
  46    --   --    ??   --  --   3.27767240E+00  4.34532505E-04 -2.05008679E-01  4.36760030E-04
  47    --   --    ??   --  --   9.03180876E-01  1.84308269E-04  4.32625929E-03  1.85226220E-04
  48    --   --    ??   --  --   7.37949158E-01  1.39075816E-04  4.02558684E-02  1.39652184E-04
  49    --   --    ??   --  --   3.38566426E+00  4.00515496E-04 -4.49322622E-01  4.02654734E-04
  50    --   --    ??   --  --   1.82785829E+00  1.82900611E-04  1.31454943E-02  1.84405328E-04
  51    --   --    ??   --  --   6.15720524E-01  1.12888416E-04  2.11195896E-02  1.13415441E-04
  52    --   --    ??   --  --   8.98546620E-01  1.30847644E-04  2.71777462E-01  1.31885094E-04
  53    --   --    ??   --  --   1.96587623E+00  1.53784994E-04  1.37390013E-01  1.55344743E-04
  54    --   --    ??   --  --   8.66832354E-01  8.78688887E-05 -6.10609397E-02  8.82261629E-05
  55    --   --    ??   --  --   1.51292595E+00  1.67314998E-04 -1.18328995E-01  1.68181651E-04
  56    --   --    ??   --  --   5.91146093E-01  8.34214810E-05 -2.65621458E-01  8.40978089E-05
  57    --   --    ??   --  --   1.57985738E+00  1.26476342E-04 -1.18755131E-01  1.27755052E-04
  58    --   --    ??   --  --   1.60724389E+00  1.18458592E-04  1.40579222E-01  1.19061736E-04
  59    --   --    ??   --  --   3.15102957E+00  2.17617379E-04  1.79197416E-02  2.19561911E-04
  60    --   --    ??   --  --   2.40640512E+00  1.58489509E-04  8.61840046E-02  1.59853950E-04
  61    --   --    ??   --  --   1.46617515E+00  1.31723804E-04 -8.68965851E-02  1.32976485E-04
  62    --   --    ??   --  --   1.98662662E+00  1.17134461E-04  4.42700930E-02  1.18076923E-04
  63    --   --    ??   --  --   1.13085985E+00  1.37398884E-04  1.02786492E-01  1.38349555E-04
  64    --   --    ??   --  --   1.75117377E+00  1.42577853E-04 -1.18769802E-01  1.43481219E-04
  65    --   --    ??   --  --   6.03242745E-01  5.33747649E-05 -1.29585178E-02  5.37124684E-05
  66    --   --    ??   --  --   4.55708328E-02  5.67328115E-06  5.05307194E-02  5.72877373E-06
  67    --   --    ??   --  --   9.25081295E-01  4.34780809E-05  6.20234401E-02  4.38371810E-05
  68    --   --    ??   --  --   5.49583049E-01  2.50860874E-05  1.14275811E-02  2.52967407E-05
------------------------------------------------------------------------------------------------
  Sum                            6.47353517E+03  1.34868873E+03 -4.03904792E-11  3.84000012E+02
```

critic2 took 7.0 s, reading the grids included, with 16 threads (AMD EPYC).

Then they were found with those settings in the hybrid HSE06.

```
       N       E                     dE             d eps       ncg     rms          rms(c)
DAV:   1    -0.220011045754E+03   -0.22001E+03   -0.50025E+00  2260   0.104E+01    0.331E+01
DAV:   2    -0.220083836424E+03   -0.72791E-01   -0.52701E-01  3004   0.351E+00    0.287E+01
DAV:   3    -0.220084930167E+03   -0.10937E-02   -0.31349E-02  2388   0.898E-01    0.230E+01
DAV:   4    -0.220082062318E+03    0.28678E-02   -0.17904E-03   992   0.419E-01    0.174E+01
DAV:   5    -0.220080720268E+03    0.13420E-02   -0.41101E-03  1412   0.313E-01    0.134E+01
DAV:   6    -0.220080249544E+03    0.47072E-03   -0.15728E-03  1032   0.281E-01    0.103E+01
DAV:   7    -0.220080052469E+03    0.19707E-03   -0.10058E-03   936   0.229E-01    0.784E+00
DAV:   8    -0.220079998622E+03    0.53847E-04   -0.87958E-04   912   0.248E-01    0.599E+00
DAV:   9    -0.220080019876E+03   -0.21254E-04   -0.77874E-04   912   0.206E-01    0.457E+00
DAV:  10    -0.220080066022E+03   -0.46146E-04   -0.62310E-04   912   0.200E-01    0.352E+00
DAV:  11    -0.220080116209E+03   -0.50187E-04   -0.50295E-04   912   0.169E-01    0.270E+00
DAV:  12    -0.220080161399E+03   -0.45190E-04   -0.38394E-04   912   0.155E-01    0.209E+00
DAV:  13    -0.220080198238E+03   -0.36839E-04   -0.29584E-04   912   0.132E-01    0.162E+00
DAV:  14    -0.220080226563E+03   -0.28325E-04   -0.22096E-04   904   0.117E-01
   1 F= -.22008023E+03 E0= -.22008023E+03  d E =-.167890E-23
```

```
* Integrated atomic properties
# Integrable properties 1 to 4
# Id   cp   ncp   Name  Z   mult     Volume            Pop             Lap          electrons
  1    1    1      F    9   --   1.08892400E+02  9.85601280E+00  2.65713619E+00  7.78094869E+00
  2    2    2      F    9   --   1.10223559E+02  9.79153682E+00 -1.57777471E+00  7.79442439E+00
  3    3    3      F    9   --   1.22356489E+02  1.00331946E+01  2.29039435E+00  7.77263445E+00
  4    4    4      F    9   --   9.67746880E+01  9.79503082E+00 -5.39149931E+00  7.79417819E+00
  5    5    5      F    9   --   9.62065305E+01  9.79272427E+00 -5.31522749E-02  7.80300201E+00
  6    6    6      F    9   --   9.89340473E+01  9.88262885E+00  8.50885125E-01  7.80768090E+00
  7    7    7      F    9   --   1.46209536E+02  9.75043403E+00  2.30895275E+00  7.77239622E+00
  8    8    8      F    9   --   1.10670084E+02  9.65510010E+00  4.89882557E+00  7.74263188E+00
  9    9    9      F    9   --   1.43339389E+02  9.73315994E+00  3.91985773E-01  7.78605008E+00
  10   10   10     F    9   --   1.21761190E+02  9.75312429E+00 -6.51981084E-01  7.77313442E+00
  11   11   11     F    9   --   1.31343330E+02  9.67897673E+00  2.66483020E-01  7.79068800E+00
  12   12   12     F    9   --   1.30993226E+02  9.80471314E+00 -1.53419975E+00  7.78351725E+00
  13   13   13     F    9   --   9.75235514E+01  9.71809482E+00  3.18444112E-01  7.79533760E+00
  14   14   14     F    9   --   1.10507930E+02  9.70456812E+00  1.24622729E+00  7.77970496E+00
  15   15   15     F    9   --   1.12064326E+02  9.76251594E+00 -1.41584375E-01  7.79236209E+00
  16   16   16     F    9   --   1.11219283E+02  9.74859388E+00  2.71575952E+00  7.74265841E+00
  17   17   17     F    9   --   1.01088366E+02  9.76890227E+00 -6.14873357E-01  7.80612323E+00
  18   18   18     F    9   --   9.80732745E+01  9.72679376E+00  4.57093448E+00  7.80018252E+00
  19   19   19     F    9   --   1.52705931E+02  9.75339119E+00 -1.94472558E-01  7.78343290E+00
  20   20   20     F    9   --   9.91082026E+01  9.78233827E+00  1.47638891E+01  7.80698511E+00
  21   21   21     F    9   --   1.30853518E+02  9.79685765E+00 -5.32610526E-01  7.78791842E+00
  22   22   22     F    9   --   1.55861797E+02  9.84436856E+00  7.16471770E-01  7.76711729E+00
  23   23   23     F    9   --   1.28060414E+02  9.68417684E+00 -1.23508545E+00  7.78199886E+00
  24   24   24     F    9   --   9.82256277E+01  9.74259455E+00  5.10227173E+00  7.80791208E+00
  25   25   25     Cs   55  --   2.48753237E+02  5.27142695E+01 -6.25489569E+00  8.14321439E+00
  26   26   26     Cs   55  --   2.73960144E+02  5.10192005E+01  6.22728235E-01  8.06278728E+00
  27   27   27     Cs   55  --   2.72742694E+02  5.29744198E+01  1.79786840E+00  8.09108673E+00
  28   28   28     Cs   55  --   2.72554669E+02  5.19279065E+01 -3.41955143E+00  8.09147367E+00
  29   29   29     Cs   55  --   2.47517996E+02  5.37294731E+01  5.22831760E+00  8.14185440E+00
  30   30   30     Cs   55  --   2.74352476E+02  5.40065968E+01  1.49413390E+00  8.06249407E+00
  31   31   31     Cs   55  --   2.67577551E+02  5.26406844E+01 -3.96477559E+00  8.08264277E+00
  32   32   32     Cs   55  --   2.68561413E+02  5.30155066E+01 -2.37235421E+00  8.08204872E+00
  33   33   33     Po   84  --   9.29106172E+01  7.72208449E+01 -3.91050729E+00  1.51728393E+01
  34   34   34     Po   84  --   9.30429792E+01  7.41388285E+01  5.07103279E-01  1.51602681E+01
  35   35   35     Po   84  --   2.71532430E+02  1.06146044E+02  5.89244282E+00  1.79525227E+01
  36   36   36     Po   84  --   2.73089616E+02  7.68345144E+01  1.86925623E+00  1.79590308E+01
  37   37   37     Po   84  --   9.30926620E+01  7.52605042E+01 -2.98707523E+00  1.51594894E+01
  38   38   38     Po   84  --   9.28284306E+01  9.48252853E+01 -2.43949677E+01  1.51710037E+01
  39   39   39     Po   84  --   2.88868919E+02  1.00857185E+02  2.38200062E+00  1.79059543E+01
  40   40   40     Po   84  --   2.88146373E+02  8.68120567E+01 -3.52537338E+00  1.79028962E+01
  41    --   --    ??   --  --   3.27888140E-01  8.70698688E-04  2.23988178E-01  8.72101929E-04
  42    --   --    ??   --  --   2.04726895E+00  4.06204930E-04  4.44758025E-01  4.02663493E-04
  43    --   --    ??   --  --   1.39142364E+00  2.97104642E-04  1.97437362E-02  2.94970824E-04
  44    --   --    ??   --  --   1.13472564E+00  2.45229847E-04 -5.60413921E-03  2.43074466E-04
  45    --   --    ??   --  --   3.30347345E+00  4.24110062E-04 -1.87404542E-01  4.19198971E-04
  46    --   --    ??   --  --   2.09411391E+00  3.77505526E-04 -2.00693446E-01  3.73702771E-04
  47    --   --    ??   --  --   9.27588777E-01  1.82096635E-04 -1.56744047E-03  1.81238743E-04
  48    --   --    ??   --  --   7.57919018E-01  1.38221078E-04  3.82098056E-02  1.37501680E-04
  49    --   --    ??   --  --   3.42697923E+00  3.92943363E-04 -4.63277945E-01  3.87722523E-04
  50    --   --    ??   --  --   1.81177210E+00  1.75991430E-04  1.44533447E-02  1.72161394E-04
  51    --   --    ??   --  --   6.13717511E-01  1.09214065E-04  2.47511272E-02  1.08180030E-04
  52    --   --    ??   --  --   8.30540000E-01  1.14479676E-04  2.00927962E-01  1.12862675E-04
  53    --   --    ??   --  --   1.97569018E+00  1.47070041E-04  1.25824277E-01  1.44821054E-04
  54    --   --    ??   --  --   8.69959867E-01  8.54817895E-05 -6.51878836E-02  8.43208230E-05
  55    --   --    ??   --  --   1.52740160E+00  1.61746506E-04 -1.31853964E-01  1.59439547E-04
  56    --   --    ??   --  --   6.01403979E-01  8.15044755E-05 -2.92462875E-01  8.03210524E-05
  57    --   --    ??   --  --   3.04415229E+00  1.92920102E-04 -3.33549603E-01  1.88918051E-04
  58    --   --    ??   --  --   1.61358600E+00  1.14563900E-04  1.45137610E-01  1.11761709E-04
  59    --   --    ??   --  --   1.73166816E+00  1.37808874E-04  2.33787700E-01  1.35940914E-04
  60    --   --    ??   --  --   2.41871384E+00  1.53387789E-04  8.72464341E-02  1.50030563E-04
  61    --   --    ??   --  --   1.47649002E+00  1.27774241E-04 -8.46802932E-02  1.25097966E-04
  62    --   --    ??   --  --   2.00529090E+00  1.12712672E-04  1.78823091E-02  1.09429886E-04
  63    --   --    ??   --  --   1.18158826E+00  1.38227762E-04  8.98082499E-02  1.35988233E-04
  64    --   --    ??   --  --   1.75899825E+00  1.38635832E-04 -1.37592534E-01  1.35203920E-04
  65    --   --    ??   --  --   6.14194541E-01  5.18842675E-05 -2.69025777E-03  5.07890428E-05
  66    --   --    ??   --  --   4.35897196E-02  5.14563402E-06  3.29135957E-02  5.06397759E-06
  67    --   --    ??   --  --   9.26439753E-01  4.12871256E-05  6.10864228E-02  3.98019368E-05
  68    --   --    ??   --  --   5.49690390E-01  2.37508633E-05  1.02681374E-02  2.28453125E-05
------------------------------------------------------------------------------------------------
  Sum                            6.47353517E+03  1.34868860E+03 -2.12326649E-11  3.84000012E+02
```

The error bar is the root of the sum of the squares of the two changes in each element's mean. It covers the settings and the choice between these two functionals, and not the choice of how to divide space.

| Element | First run (e) | Lighter settings (e) | HSE06 (e) | ± |
| --- | --- | --- | --- | --- |
| Cs | +0.899 | +0.899 | +0.905 | 0.006 |
| Po | +1.420 | +1.420 | +1.452 | 0.032 |
| F | -0.773 | -0.773 | -0.786 | 0.013 |

Hirshfeld's rule divides space otherwise. It shares the density at each point among the atoms in proportion to their free, neutral densities, and usually gives smaller charges. Here it was applied to the smooth valence density of the first run.

```
* Integrated atomic properties
# Integrable properties 1 to 4
# Id   cp   ncp   Name  Z   mult     Volume            Pop             Lap          electrons
  1    1    1      F    9   --   7.25614295E+01  9.24263297E+00 -2.01805668E+00  7.28380925E+00
  2    2    2      F    9   --   7.30862830E+01  9.26328574E+00 -1.96859476E+00  7.30500245E+00
  3    3    3      F    9   --   7.31553687E+01  9.25188918E+00 -2.11514809E+00  7.24824253E+00
  4    4    4      F    9   --   6.61242211E+01  9.25859960E+00 -2.11409702E+00  7.27195757E+00
  5    5    5      F    9   --   6.47567779E+01  9.21525291E+00 -2.17761667E+00  7.26557471E+00
  6    6    6      F    9   --   6.60075175E+01  9.24200530E+00 -2.15488328E+00  7.27416679E+00
  7    7    7      F    9   --   8.11363449E+01  9.26812978E+00 -1.97351689E+00  7.27782514E+00
  8    8    8      F    9   --   7.23642957E+01  9.19523923E+00 -2.04883135E+00  7.23235554E+00
  9    9    9      F    9   --   8.03133298E+01  9.28090591E+00 -1.92554081E+00  7.30162338E+00
  10   10   10     F    9   --   7.29927680E+01  9.36707256E+00 -2.12400942E+00  7.24769143E+00
  11   11   11     F    9   --   7.74560568E+01  9.30543870E+00 -1.96621686E+00  7.30041366E+00
  12   12   12     F    9   --   7.71749652E+01  9.35215562E+00 -1.99453421E+00  7.28925862E+00
  13   13   13     F    9   --   6.63855508E+01  9.41318214E+00 -2.12470180E+00  7.27167382E+00
  14   14   14     F    9   --   7.33034558E+01  9.25139543E+00 -2.00144222E+00  7.28398180E+00
  15   15   15     F    9   --   7.38878893E+01  9.30201020E+00 -1.96566046E+00  7.30518125E+00
  16   16   16     F    9   --   7.26123487E+01  9.20962091E+00 -2.03744497E+00  7.23247717E+00
  17   17   17     F    9   --   6.67603553E+01  9.22828700E+00 -2.15385808E+00  7.26968235E+00
  18   18   18     F    9   --   6.55043052E+01  9.22032713E+00 -2.18724464E+00  7.25990960E+00
  19   19   19     F    9   --   8.16072919E+01  9.28310116E+00 -1.91723672E+00  7.30091827E+00
  20   20   20     F    9   --   6.73251995E+01  9.27531854E+00 -2.05882984E+00  7.29583180E+00
  21   21   21     F    9   --   7.71999911E+01  9.24803899E+00 -1.96841135E+00  7.29825314E+00
  22   22   22     F    9   --   8.30041438E+01  9.29342795E+00 -1.95199203E+00  7.27595212E+00
  23   23   23     F    9   --   7.61750877E+01  9.22752695E+00 -2.00693210E+00  7.28633297E+00
  24   24   24     F    9   --   6.69580025E+01  9.27706285E+00 -2.05953885E+00  7.29578141E+00
  25   25   25     Cs   55  --   3.25577519E+02  5.40084729E+01  2.13294330E+00  8.76485801E+00
  26   26   26     Cs   55  --   4.01802735E+02  5.36652494E+01  2.65071643E+00  8.64227924E+00
  27   27   27     Cs   55  --   3.70289241E+02  5.28936676E+01  2.29805588E+00  8.65980796E+00
  28   28   28     Cs   55  --   3.70977583E+02  5.29758869E+01  2.30191359E+00  8.66290282E+00
  29   29   29     Cs   55  --   3.23381101E+02  5.68950244E+01  2.13892347E+00  8.76222863E+00
  30   30   30     Cs   55  --   4.01640717E+02  5.30118160E+01  2.64396675E+00  8.64111328E+00
  31   31   31     Cs   55  --   3.70923237E+02  5.30405257E+01  2.48762435E+00  8.68333136E+00
  32   32   32     Cs   55  --   3.71083524E+02  5.31239237E+01  2.45695951E+00  8.67923643E+00
  33   33   33     Po   84  --   1.84953231E+02  8.31698037E+01  7.14015748E+00  1.70907108E+01
  34   34   34     Po   84  --   1.83742425E+02  8.93509225E+01  7.13197938E+00  1.70812299E+01
  35   35   35     Po   84  --   2.56908183E+02  7.96282121E+01  2.75397988E-01  1.78784873E+01
  36   36   36     Po   84  --   2.58157975E+02  8.24319247E+01  2.67107239E-01  1.78807675E+01
  37   37   37     Po   84  --   1.83768885E+02  8.20178672E+01  7.11600814E+00  1.70775652E+01
  38   38   38     Po   84  --   1.84688170E+02  2.40502170E+02  7.22843940E+00  1.70883974E+01
  39   39   39     Po   84  --   2.69260045E+02  8.44866126E+01  3.70860537E-01  1.78675483E+01
  40   40   40     Po   84  --   2.68527617E+02  8.01968045E+01  3.73285654E-01  1.78656372E+01
------------------------------------------------------------------------------------------------
  Sum                            6.47353517E+03  1.47387079E+03 -1.93671873E-09  3.83999998E+02
```

critic2 took 22.3 s, reading the grids included, with 16 threads (AMD EPYC).

| Element | Valence | Mean N | Hirshfeld charge (e) | Bader charge (e) |
| --- | --- | --- | --- | --- |
| Cs | 9 | 8.687 | +0.313 | +0.899 |
| Po | 18 | 17.479 | +0.521 | +1.420 |
| F | 7 | 7.278 | -0.278 | -0.773 |

The nominal charges are oxidation states that were assumed with the composition, and not calculated, so they need not be this structure's. Against them the mean Bader charges are Cs +0.90 for +1 (90%), Po +1.42 for +2 (71%) and F -0.77 for -1 (77%).

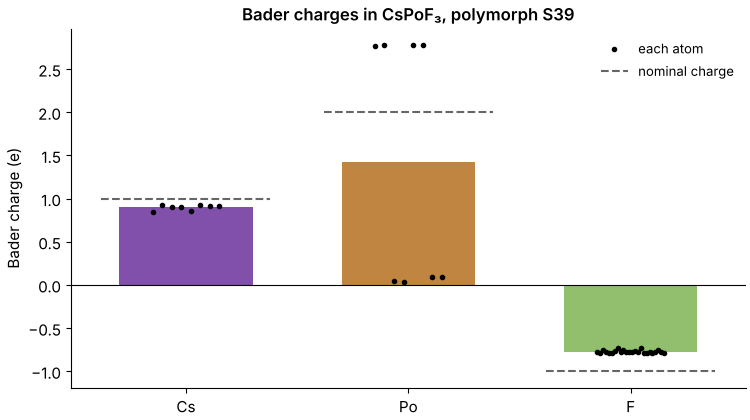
The Bader charge of each atom (dots) and each element's mean (bars), with the assumed nominal charges (dashed).

Neighbours are pairs with no third atom in the sphere that they span, and within 1.2 times either atom's nearest distance, with each distance scaled by the two covalent radii. A contact with under a fifth of the density of the densest one between the same elements is left out, as is one whose line dips twice. Along each pair's straight line the density of all electrons was interpolated, and its least value found. That lies close to the bond critical point of an unbent bond. It is low where closed shells touch, and higher where electrons are shared. Its place divides the distance into two radii.

| Pair | Distance (Å) | In the cell | Least density (e/Å³) | First radius (Å) | Second radius (Å) |
| --- | --- | --- | --- | --- | --- |
| Po6–F8 | 2.076 | 1 | 0.728 | 1.10 | 0.98 |
| Po1–F16 | 2.077 | 1 | 0.727 | 1.10 | 0.98 |
| Po1–F22 | 2.114 | 1 | 0.673 | 1.12 | 0.99 |
| Po6–F7 | 2.126 | 1 | 0.655 | 1.13 | 1.00 |
| Po1–F14 | 2.134 | 1 | 0.643 | 1.13 | 1.00 |
| Po6–F1 | 2.134 | 1 | 0.644 | 1.13 | 1.00 |
| Po6–F23 | 2.148 | 1 | 0.623 | 1.14 | 1.01 |
| Po1–F12 | 2.154 | 1 | 0.615 | 1.14 | 1.01 |
| Po2–F19 | 2.158 | 1 | 0.611 | 1.14 | 1.01 |
| Po5–F9 | 2.168 | 1 | 0.598 | 1.15 | 1.02 |
| Po6–F18 | 2.173 | 1 | 0.585 | 1.17 | 1.00 |
| Po5–F21 | 2.174 | 1 | 0.589 | 1.17 | 1.00 |
| Po2–F11 | 2.177 | 1 | 0.585 | 1.18 | 1.00 |
| Po2–F15 | 2.177 | 1 | 0.586 | 1.15 | 1.02 |
| Po5–F2 | 2.178 | 1 | 0.584 | 1.15 | 1.02 |
| Po1–F5 | 2.180 | 1 | 0.577 | 1.18 | 1.00 |
| Po5–F17 | 2.200 | 1 | 0.551 | 1.19 | 1.01 |
| Po2–F6 | 2.203 | 1 | 0.548 | 1.19 | 1.01 |
| Po2–F3 | 2.204 | 1 | 0.548 | 1.17 | 1.04 |
| Po5–F10 | 2.208 | 1 | 0.543 | 1.17 | 1.04 |
| Po5–F4 | 2.265 | 1 | 0.479 | 1.20 | 1.06 |
| Po2–F13 | 2.268 | 1 | 0.476 | 1.20 | 1.07 |
| Po2–F20 | 2.284 | 1 | 0.461 | 1.21 | 1.07 |
| Po5–F24 | 2.284 | 1 | 0.461 | 1.21 | 1.07 |
| Po1–F10 | 2.488 | 1 | 0.293 | 1.34 | 1.14 |
| Po6–F13 | 2.518 | 1 | 0.274 | 1.36 | 1.16 |
| Po3–Po8 | 2.988 | 1 | 0.357 | 1.49 | 1.49 |
| Po3–Po4 | 2.990 | 1 | 0.354 | 1.50 | 1.50 |
| Po4–Po7 | 2.997 | 1 | 0.352 | 1.50 | 1.50 |
| Po7–Po8 | 2.998 | 1 | 0.353 | 1.50 | 1.50 |
| Cs8–F15 | 2.897 | 1 | 0.121 | 1.62 | 1.27 |
| Cs7–F2 | 2.910 | 1 | 0.118 | 1.63 | 1.28 |
| Cs8–F1 | 2.927 | 1 | 0.114 | 1.64 | 1.29 |
| Cs1–F2 | 2.938 | 1 | 0.113 | 1.65 | 1.29 |
| Cs2–F21 | 2.939 | 1 | 0.111 | 1.65 | 1.29 |
| Cs7–F14 | 2.940 | 1 | 0.111 | 1.65 | 1.29 |
| Cs5–F1 | 2.946 | 1 | 0.111 | 1.65 | 1.30 |
| Cs1–F15 | 2.951 | 1 | 0.110 | 1.65 | 1.30 |
| Cs6–F19 | 2.952 | 1 | 0.109 | 1.65 | 1.30 |
| Cs6–F11 | 2.966 | 1 | 0.105 | 1.66 | 1.31 |
| Cs5–F14 | 2.967 | 1 | 0.106 | 1.66 | 1.31 |
| Cs6–F23 | 2.975 | 1 | 0.104 | 1.67 | 1.31 |
| Cs2–F9 | 2.979 | 1 | 0.103 | 1.67 | 1.31 |
| Cs2–F22 | 3.001 | 1 | 0.099 | 1.68 | 1.32 |
| Cs7–F9 | 3.003 | 1 | 0.098 | 1.68 | 1.32 |
| Cs8–F19 | 3.005 | 1 | 0.097 | 1.68 | 1.32 |
| Cs4–F11 | 3.008 | 1 | 0.099 | 1.68 | 1.32 |
| Cs2–F12 | 3.009 | 1 | 0.097 | 1.69 | 1.32 |
| Cs2–F23 | 3.022 | 1 | 0.095 | 1.69 | 1.33 |
| Cs8–F7 | 3.026 | 1 | 0.093 | 1.69 | 1.33 |
| Cs3–F12 | 3.028 | 1 | 0.094 | 1.70 | 1.33 |
| Cs6–F7 | 3.037 | 1 | 0.092 | 1.70 | 1.34 |
| Cs6–F12 | 3.039 | 1 | 0.092 | 1.70 | 1.34 |
| Cs7–F21 | 3.039 | 1 | 0.093 | 1.70 | 1.34 |
| Cs7–F22 | 3.045 | 1 | 0.090 | 1.71 | 1.34 |
| Cs8–F23 | 3.046 | 1 | 0.091 | 1.71 | 1.34 |
| Cs4–F6 | 3.073 | 1 | 0.087 | 1.72 | 1.35 |
| Cs3–F5 | 3.078 | 1 | 0.086 | 1.72 | 1.35 |
| Cs3–F10 | 3.080 | 1 | 0.086 | 1.72 | 1.36 |
| Cs4–F3 | 3.085 | 1 | 0.086 | 1.73 | 1.36 |
| Cs6–F21 | 3.103 | 1 | 0.082 | 1.74 | 1.37 |
| Cs2–F11 | 3.115 | 1 | 0.080 | 1.74 | 1.37 |
| Cs5–F5 | 3.127 | 1 | 0.077 | 1.75 | 1.38 |
| Cs1–F6 | 3.148 | 1 | 0.074 | 1.76 | 1.39 |
| Cs4–F20 | 3.165 | 1 | 0.071 | 1.77 | 1.39 |
| Cs3–F2 | 3.172 | 1 | 0.072 | 1.78 | 1.40 |
| Cs5–F18 | 3.176 | 1 | 0.070 | 1.78 | 1.40 |
| Cs6–F24 | 3.181 | 1 | 0.070 | 1.78 | 1.40 |
| Cs2–F20 | 3.182 | 1 | 0.070 | 1.78 | 1.40 |
| Cs1–F17 | 3.190 | 1 | 0.069 | 1.79 | 1.40 |
| Cs3–F14 | 3.193 | 1 | 0.068 | 1.79 | 1.40 |
| Cs4–F1 | 3.199 | 1 | 0.067 | 1.79 | 1.41 |
| Cs3–F4 | 3.205 | 1 | 0.068 | 1.79 | 1.41 |
| Cs7–F17 | 3.208 | 1 | 0.066 | 1.80 | 1.41 |
| Cs4–F13 | 3.215 | 1 | 0.067 | 1.80 | 1.41 |
| Cs8–F18 | 3.217 | 1 | 0.065 | 1.80 | 1.42 |
| Cs4–F15 | 3.233 | 1 | 0.064 | 1.81 | 1.42 |
| Cs7–F24 | 3.234 | 1 | 0.062 | 1.81 | 1.42 |
| Cs2–F3 | 3.245 | 1 | 0.060 | 1.82 | 1.43 |
| Cs6–F10 | 3.257 | 1 | 0.059 | 1.82 | 1.43 |
| Cs3–F24 | 3.274 | 1 | 0.055 | 1.83 | 1.44 |
| Cs5–F4 | 3.330 | 1 | 0.048 | 1.86 | 1.47 |
| Cs5–F13 | 3.331 | 1 | 0.048 | 1.87 | 1.47 |
| Cs1–F4 | 3.358 | 1 | 0.047 | 1.88 | 1.48 |
| Cs1–F13 | 3.372 | 1 | 0.046 | 1.89 | 1.48 |
| Cs8–F20 | 3.411 | 1 | 0.042 | 1.91 | 1.50 |
| Cs6–F8 | 3.437 | 1 | 0.041 | 1.89 | 1.55 |
| Cs2–F16 | 3.468 | 1 | 0.038 | 1.91 | 1.56 |
| Cs7–F16 | 3.543 | 1 | 0.032 | 1.95 | 1.59 |
| Cs8–F8 | 3.556 | 1 | 0.032 | 1.96 | 1.60 |
| Cs4–F7 | 3.624 | 1 | 0.030 | 1.99 | 1.63 |
| Cs5–Po3 | 3.903 | 1 | 0.062 | 1.87 | 2.03 |
| Cs5–Po4 | 3.909 | 1 | 0.062 | 1.88 | 2.03 |
| Cs1–Po3 | 3.916 | 1 | 0.061 | 1.88 | 2.04 |
| Cs1–Po4 | 3.942 | 1 | 0.058 | 1.89 | 2.05 |
| Cs1–Po8 | 3.961 | 1 | 0.054 | 1.90 | 2.06 |
| Cs1–Po7 | 3.962 | 1 | 0.055 | 1.90 | 2.06 |
| Cs4–Po4 | 3.975 | 1 | 0.051 | 1.91 | 2.07 |
| Cs3–Po3 | 3.985 | 1 | 0.051 | 1.91 | 2.07 |
| Cs5–Po8 | 4.004 | 1 | 0.051 | 1.92 | 2.08 |
| Cs5–Po7 | 4.004 | 1 | 0.051 | 1.92 | 2.08 |
| Cs3–Po7 | 4.062 | 1 | 0.045 | 1.95 | 2.11 |
| Cs4–Po8 | 4.082 | 1 | 0.043 | 1.96 | 2.12 |
| Cs7–Po3 | 4.139 | 1 | 0.038 | 1.99 | 2.15 |
| Cs8–Po8 | 4.178 | 1 | 0.037 | 2.01 | 2.17 |
| Cs8–Po4 | 4.201 | 1 | 0.034 | 2.02 | 2.18 |
| Cs5–Po4 | 4.362 | 1 | 0.031 | 2.05 | 2.31 |
| Cs1–Po3 | 4.377 | 1 | 0.031 | 2.06 | 2.32 |
| Cs5–Po7 | 4.467 | 1 | 0.027 | 2.10 | 2.37 |
| Cs1–Po8 | 4.471 | 1 | 0.027 | 2.10 | 2.37 |
| Cs1–Cs5 | 4.090 | 1 | 0.027 | 2.04 | 2.04 |
| Cs3–Cs7 | 4.253 | 1 | 0.019 | 2.13 | 2.13 |
| Cs4–Cs8 | 4.338 | 1 | 0.017 | 2.17 | 2.17 |
| Cs1–Cs5 | 4.597 | 1 | 0.012 | 2.30 | 2.30 |

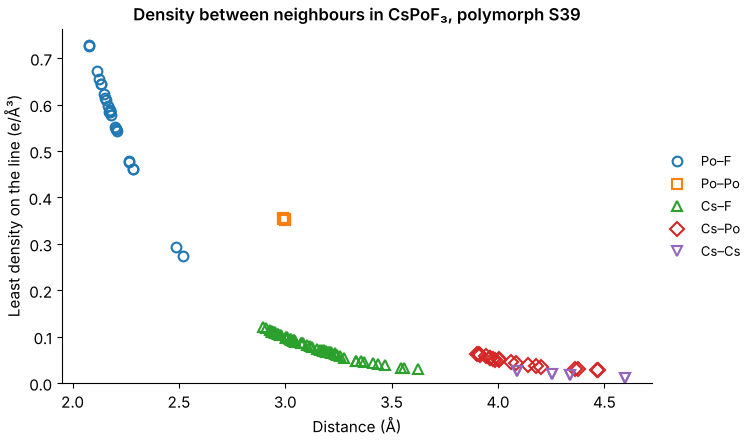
The least electron density on the straight line between each pair of neighbours, against their distance.

This is the density in e/Å³ along the densest contact of each pair of elements, against the share of the way from the first atom to the second.

| Share | Po–F, 2.08 Å | Po–Po, 2.99 Å | Cs–F, 2.90 Å | Cs–Po, 3.91 Å | Cs–Cs, 4.09 Å |
| --- | --- | --- | --- | --- | --- |
| 0.15 | 61.6 | 20.3 | 20.2 | 5.12 | 4.15 |
| 0.20 | 24.9 | 7.41 | 5.42 | 1.7 | 1.49 |
| 0.25 | 12.9 | 2.65 | 2.15 | 0.875 | 0.755 |
| 0.30 | 6.25 | 1.16 | 1.24 | 0.436 | 0.357 |
| 0.35 | 3.04 | 0.659 | 0.759 | 0.208 | 0.16 |
| 0.40 | 1.61 | 0.463 | 0.446 | 0.104 | 0.0714 |
| 0.45 | 0.996 | 0.381 | 0.258 | 0.0663 | 0.036 |
| 0.50 | 0.762 | 0.357 | 0.159 | 0.065 | 0.0267 |
| 0.55 | 0.739 | 0.378 | 0.122 | 0.0903 | 0.0358 |
| 0.60 | 0.887 | 0.458 | 0.142 | 0.147 | 0.071 |
| 0.65 | 1.26 | 0.652 | 0.236 | 0.252 | 0.159 |
| 0.70 | 1.96 | 1.15 | 0.463 | 0.451 | 0.356 |
| 0.75 | 3.21 | 2.65 | 1.01 | 0.877 | 0.754 |
| 0.80 | 5.34 | 7.42 | 2.27 | 2.21 | 1.49 |
| 0.85 | 8.5 | 20.3 | 5.06 | 7.99 | 4.15 |

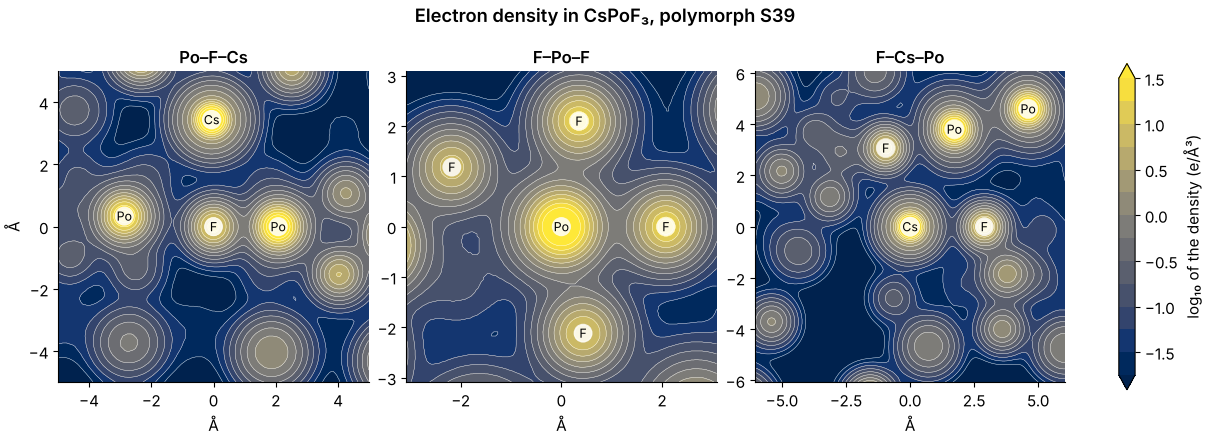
The density of all electrons in planes through Po–F–Cs, F–Po–F and F–Cs–Po, with contours a quarter of a decade apart. Atoms within 0.35 Å of a plane are labelled.

The electron localisation function, ELF, is near 1 where electrons pair, 0.5 in a uniform gas, and near 0 between closed shells. It was found from the smooth valence orbitals on a grid of 48×54×96 points, so it is only qualitative near a nucleus, and means nothing inside the cores. These are its values along the same lines.

| Share | Po–F | Po–Po | Cs–F | Cs–Po | Cs–Cs |
| --- | --- | --- | --- | --- | --- |
| 0.25 | 0.21 | 0.33 | 0.88 | 0.90 | 0.89 |
| 0.30 | 0.20 | 0.45 | 0.90 | 0.83 | 0.83 |
| 0.35 | 0.29 | 0.44 | 0.88 | 0.62 | 0.68 |
| 0.40 | 0.35 | 0.47 | 0.80 | 0.21 | 0.29 |
| 0.45 | 0.33 | 0.56 | 0.52 | 0.06 | 0.04 |
| 0.50 | 0.28 | 0.61 | 0.15 | 0.09 | 0.01 |
| 0.55 | 0.30 | 0.55 | 0.04 | 0.36 | 0.04 |
| 0.60 | 0.47 | 0.45 | 0.07 | 0.67 | 0.29 |
| 0.65 | 0.66 | 0.43 | 0.30 | 0.72 | 0.68 |
| 0.70 | 0.77 | 0.45 | 0.64 | 0.64 | 0.83 |
| 0.75 | 0.79 | 0.33 | 0.80 | 0.62 | 0.89 |

| Pair | Mean ELF where the density is least |
| --- | --- |
| Po–F | 0.22 |
| Po–Po | 0.61 |
| Cs–F | 0.03 |
| Cs–Po | 0.04 |
| Cs–Cs | 0.01 |

Its maxima above 0.6 that lie over 0.45 Å from every nucleus mark bonding pairs, lone pairs, or the closed outer shell of an anion or a cation. One this close to a heavy atom can lie inside its core. In a void with almost no density the function is unreliable. Those over 0.5 Å beyond the nearest atom's covalent radius aren't listed. This is the highest beside each site.

| Nearest site | ELF | Fractional position | Distance (Å) | Next nearest | Its distance (Å) |
| --- | --- | --- | --- | --- | --- |
| Cs4 | 1.00 | 0.333 0.148 0.875 | 2.17 | F11 | 2.41 |
| Cs7 | 0.99 | 0.625 0.667 0.042 | 2.61 | F7 | 2.70 |
| Cs8 | 0.94 | 0.417 0.815 0.927 | 2.31 | F7 | 2.71 |
| Cs3 | 0.92 | 0.729 0.389 0.135 | 2.22 | F22 | 2.49 |
| Cs6 | 0.92 | 0.875 0.926 0.938 | 0.87 | F7 | 2.41 |
| Cs2 | 0.91 | 0.208 0.556 0.052 | 0.87 | F9 | 2.39 |
| Cs5 | 0.91 | 0.604 0.500 0.552 | 0.89 | F1 | 2.35 |
| Cs1 | 0.91 | 0.479 0.000 0.438 | 0.89 | F2 | 2.25 |
| Po8 | 0.86 | 0.771 0.815 0.521 | 1.53 | Cs1 | 2.81 |
| Po7 | 0.86 | 0.292 0.685 0.479 | 1.53 | Cs1 | 2.84 |
| F10 | 0.85 | 0.375 0.093 0.115 | 0.54 | F9 | 2.43 |
| F3 | 0.85 | 0.667 0.352 0.865 | 0.56 | F19 | 2.41 |
| F8 | 0.85 | 0.812 0.852 0.729 | 0.54 | Po6 | 2.25 |
| F16 | 0.85 | 0.208 0.574 0.240 | 0.53 | Po1 | 2.21 |
| F13 | 0.85 | 0.583 0.296 0.667 | 0.55 | F15 | 2.41 |
| F7 | 0.85 | 0.667 0.630 0.896 | 0.57 | Po6 | 2.31 |
| F22 | 0.85 | 0.438 0.370 0.104 | 0.55 | Po1 | 2.38 |
| F4 | 0.85 | 0.479 0.185 0.323 | 0.55 | F2 | 2.43 |
| F14 | 0.85 | 0.562 0.444 0.333 | 0.54 | Po1 | 2.32 |
| F1 | 0.85 | 0.479 0.500 0.667 | 0.56 | F13 | 2.36 |
| F2 | 0.85 | 0.562 0.870 0.292 | 0.57 | Cs7 | 2.38 |
| F15 | 0.85 | 0.500 0.963 0.698 | 0.53 | Cs8 | 2.40 |
| F11 | 0.85 | 0.021 0.130 0.885 | 0.57 | Cs6 | 2.43 |
| F9 | 0.85 | 0.396 0.852 0.094 | 0.56 | F10 | 2.40 |
| F12 | 0.85 | 0.979 0.241 0.115 | 0.56 | Po1 | 2.41 |
| F21 | 0.85 | 0.062 0.704 0.104 | 0.56 | Po5 | 2.32 |
| F23 | 0.85 | 0.083 0.704 0.875 | 0.58 | Po6 | 2.38 |
| F20 | 0.85 | 0.062 0.444 0.812 | 0.57 | F11 | 2.51 |
| F19 | 0.85 | 0.708 0.111 0.896 | 0.54 | Po2 | 2.26 |
| F24 | 0.85 | 0.021 0.019 0.177 | 0.53 | Po5 | 2.41 |
| F18 | 0.85 | 0.938 0.593 0.656 | 0.53 | Po6 | 2.37 |
| F17 | 0.85 | 0.229 0.852 0.354 | 0.55 | Po5 | 2.31 |
| Po4 | 0.85 | 0.792 0.315 0.510 | 1.49 | Cs5 | 2.76 |
| F5 | 0.85 | 0.146 0.315 0.344 | 0.52 | Po1 | 2.40 |
| F6 | 0.85 | 0.833 0.074 0.635 | 0.53 | Po2 | 2.32 |
| Po3 | 0.84 | 0.271 0.167 0.479 | 1.46 | Cs1 | 2.77 |

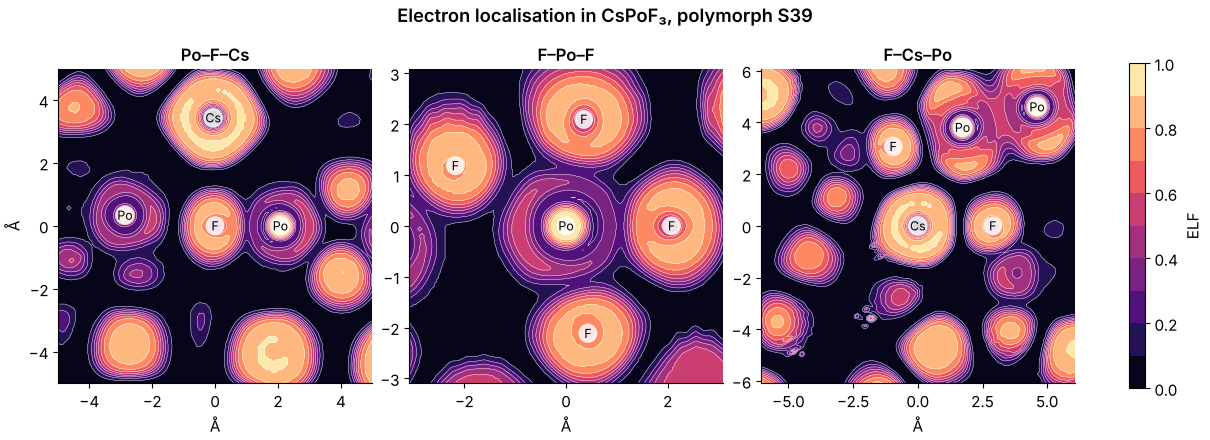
The electron localisation function of the valence electrons in planes through Po–F–Cs, F–Po–F and F–Cs–Po. Atoms within 0.35 Å of a plane are labelled, and values inside their cores mean nothing. Any specks or ragged edges where the density is low are numerical noise.

VASP averages an electron's electrostatic energy in the smooth density over a small sphere round each nucleus. Between atoms of one element, a lower energy tends to bind the core electrons more tightly. It isn't a core level, which also feels exchange and correlation, and the true shape of the atom's own shells inside its sphere. So calculated core levels can split by more or less. These are VASP's values in eV, with the atoms in order of atomic number.

```
 average (electrostatic) potential at core
       1-120.7024       2-120.2819       3-121.0371       4-120.6256       5-120.8990
       6-120.6940       7-120.5908       8-120.8464       9-120.1375      10-121.0554
      11-120.4117      12-120.6740      13-120.6197      14-120.7257      15-120.2954
      16-120.8510      17-120.6792      18-120.8945      19-120.1562      20-120.3220
      21-120.3923      22-120.6132      23-120.6667      24-120.3364      25 -76.1281
      26 -75.7260      27 -76.4232      28 -76.3526      29 -76.2281      30 -75.7342
      31 -75.8693      32 -75.9450      33 -69.1947      34 -69.1137      35 -66.6308
      36 -66.6216      37 -69.1228      38 -69.1816      39 -66.6690      40 -66.6757
```

| Site | Energy at the core (eV) | Below the element's mean (eV) | Madelung potential of the Bader charges (V) | Of the nominal charges (V) |
| --- | --- | --- | --- | --- |
| Cs1 | -76.128 | +0.08 | -6.24 | +4.98 |
| Cs2 | -75.726 | -0.32 | -8.16 | -21.60 |
| Cs3 | -76.423 | +0.37 | -6.71 | -9.03 |
| Cs4 | -76.353 | +0.30 | -6.77 | -9.21 |
| Cs5 | -76.228 | +0.18 | -6.19 | +4.88 |
| Cs6 | -75.734 | -0.32 | -8.15 | -21.57 |
| Cs7 | -75.869 | -0.18 | -7.74 | -11.11 |
| Cs8 | -75.945 | -0.11 | -7.68 | -10.97 |
| Po1 | -69.195 | +1.29 | -24.05 | -27.21 |
| Po2 | -69.114 | +1.21 | -24.19 | -27.11 |
| Po3 | -66.631 | -1.27 | -1.27 | +4.24 |
| Po4 | -66.622 | -1.28 | -1.25 | +4.18 |
| Po5 | -69.123 | +1.22 | -24.22 | -27.15 |
| Po6 | -69.182 | +1.28 | -24.12 | -27.26 |
| Po7 | -66.669 | -1.23 | -1.89 | +4.02 |
| Po8 | -66.676 | -1.23 | -1.89 | +4.07 |
| F1 | -120.702 | +0.10 | +8.82 | +11.04 |
| F2 | -120.282 | -0.32 | +8.60 | +10.71 |
| F3 | -121.037 | +0.43 | +9.46 | -1.75 |
| F4 | -120.626 | +0.02 | +9.51 | +10.61 |
| F5 | -120.899 | +0.29 | +8.14 | +16.48 |
| F6 | -120.694 | +0.09 | +7.96 | +16.25 |
| F7 | -120.591 | -0.01 | +7.97 | -2.21 |
| F8 | -120.846 | +0.24 | +7.75 | +2.66 |
| F9 | -120.138 | -0.47 | +7.75 | -2.34 |
| F10 | -121.055 | +0.45 | +9.48 | -1.71 |
| F11 | -120.412 | -0.19 | +8.18 | -1.58 |
| F12 | -120.674 | +0.07 | +8.41 | -1.50 |
| F13 | -120.620 | +0.02 | +9.54 | +10.57 |
| F14 | -120.726 | +0.12 | +8.84 | +11.02 |
| F15 | -120.295 | -0.31 | +8.61 | +10.79 |
| F16 | -120.851 | +0.25 | +7.77 | +2.79 |
| F17 | -120.679 | +0.07 | +7.79 | +16.05 |
| F18 | -120.894 | +0.29 | +7.96 | +16.26 |
| F19 | -120.156 | -0.45 | +7.72 | -2.35 |
| F20 | -120.322 | -0.28 | +9.00 | +3.81 |
| F21 | -120.392 | -0.21 | +8.14 | -1.80 |
| F22 | -120.613 | +0.01 | +7.93 | -2.30 |
| F23 | -120.667 | +0.06 | +8.38 | -1.71 |
| F24 | -120.336 | -0.27 | +9.04 | +3.83 |

The Madelung potentials are Ewald sums over point charges at the other nuclei. A higher one binds electrons more tightly, but it leaves out the atom's own charge and the shapes of its neighbours, so it need not follow small shifts. Their energy, E = ½ Σ qV, is -5.97 eV per atom with the Bader charges and -4.77 with the nominal ones.

## Elastic constants of CsPoF3, polymorph S39

The elastic tensor says how hard the crystal is to deform in each way, and so whether it is mechanically stable, how stiff a polycrystal or a film of it would be, and how fast sound travels in it. It is found here by straining the cell a little, relaxing the atoms and reading the stress.

### The set-up

The calculations are in VASP, with the projector augmented-wave method, plane waves up to 600 eV and r²SCAN+rVV10. The cell has 40 atoms, and its k-mesh is 3×3×2, centred on Γ. There is no spin polarisation or spin–orbit coupling. Every distorted cell keeps that mesh and the same Fourier grids, of which the finer is 120×128×240, so that the errors of the grids cancel between cells. VASP calculates one fixed geometry at a time, which is called a point, and a quasi-Newton optimiser outside it moves the atoms between points, with a first guess at the curvatures that it corrects as it goes. The first point of a run starts from rough orbitals in PBE.

These settings move the minimum a little, so the cell was relaxed again, from where an earlier relaxation had ended, and then the atoms alone. The points' volumes were 959.28, 940.21, 958.24, 958.24, 958.24, 958.24, 958.24, 958.24, 958.24, 958.24, 958.24, 958.24, 958.24, 958.24 and 958.24 Å³. The second is a deliberate change, which tests the stress against the energy. A soft crystal's stress depends strongly on where its atoms sit, so the limit on forces is 3 meV/Å, or 6 after eight points. VASP's input for the last of these points was:

```
ENCUT = 600
PREC = Normal
LASPH = True
GGA_COMPAT = False
LMAXMIX = 6
LREAL = False
ISIF = 2
ALGO = Normal
EDIFF = 2e-06
NELM = 100
NELMIN = 14
NBANDS = 228
ISMEAR = 0
SIGMA = 0.03
NGXF = 120
NGYF = 128
NGZF = 240
NGX = 50
NGY = 54
NGZ = 96
AMIX = 0.4
AMIX_MAG = 0.6
BMIX_MAG = 0.3
AMIN = 0.1
METAGGA = R2SCAN
LUSE_VDW = True
IVDW_NL = 2
BPARAM = 11.95
CPARAM = 0.0093
```

At the first point the electrons settled in these cycles, whose columns are the step, the energy in eV, its change, the change of the band energy, the number of evaluations, and the residuals of the orbitals and of the density:

```
DAV:   1    -0.844906977209E+03   -0.84491E+03   -0.73514E+00  6920   0.175E+01    0.378E+00
DAV:   2    -0.844810451436E+03    0.96526E-01   -0.75867E-01  8040   0.634E+00    0.316E+00
DAV:   3    -0.844807041705E+03    0.34097E-02   -0.96390E-02  8392   0.168E+00    0.249E+00
DAV:   4    -0.844811008034E+03   -0.39663E-02   -0.34039E-02  7904   0.142E+00    0.959E-01
DAV:   5    -0.844804866590E+03    0.61414E-02   -0.14634E-02  8080   0.925E-01    0.283E-01
DAV:   6    -0.844804776362E+03    0.90229E-04   -0.58798E-03  8384   0.385E-01    0.783E-02
DAV:   7    -0.844804809566E+03   -0.33204E-04   -0.34241E-04  8080   0.114E-01    0.379E-02
DAV:   8    -0.844804811745E+03   -0.21790E-05   -0.22629E-05  6272   0.448E-02    0.124E-02
DAV:   9    -0.844804819208E+03   -0.74632E-05   -0.81234E-06  4440   0.234E-02    0.472E-03
DAV:  10    -0.844804817806E+03    0.14024E-05   -0.26340E-06  3360   0.146E-02
```

For each point the next listing has VASP's last cycle, its energy in eV and its stress, and then the largest force. The stress is in kbar, in the order xx, yy, zz, xy, yz, zx, and is positive in compression. Below, stresses are multiplied by −0.1, to be in GPa and positive in tension, and are put in the order xx, yy, zz, yz, xz, xy.

```
point 1
DAV:  10    -0.844804817806E+03    0.14024E-05   -0.26340E-06  3360   0.146E-02
   1 F= -.84480482E+03 E0= -.84480482E+03  d E =-.910791E-35
  in kB      -2.09716    -2.41475    -1.90711     0.14766    -0.06242     0.07346
  largest force 38.5 meV/Å
point 2
DAV:  16    -0.844786594534E+03   -0.19315E-05   -0.87697E-07  3360   0.736E-03
   1 F= -.84478659E+03 E0= -.84478659E+03  d E =-.134263E-26
  in kB       1.46036     1.65775     1.72824     0.10018    -0.04151     0.07020
  largest force 87.5 meV/Å
point 3
DAV:  13    -0.844805861335E+03   -0.94249E-06   -0.20981E-06  3328   0.178E-02
   1 F= -.84480586E+03 E0= -.84480586E+03  d E =-.164471E-14
  in kB      -1.99265    -2.07913    -1.99119     0.03759    -0.00974    -0.04527
  largest force 14.5 meV/Å
point 4
DAV:   5    -0.844805857251E+03   -0.18310E-05   -0.91667E-07  3248   0.613E-03
   1 F= -.84480586E+03 E0= -.84480586E+03  d E =-.114525E-13
  in kB      -1.95473    -2.02027    -1.94586     0.03674    -0.01271    -0.03835
  largest force 15.3 meV/Å
point 5
DAV:  10    -0.844805891988E+03    0.94502E-06   -0.18385E-06  2912   0.131E-02
   1 F= -.84480589E+03 E0= -.84480589E+03  d E =-.871783E-14
  in kB      -2.02720    -2.06806    -1.97183     0.02521     0.01438    -0.02100
  largest force 8.5 meV/Å
point 6
DAV:   9    -0.844805948994E+03    0.45555E-07   -0.30347E-06  2880   0.129E-02
   1 F= -.84480595E+03 E0= -.84480595E+03  d E =-.127138E-13
  in kB      -2.03313    -2.08356    -1.97131     0.03423     0.00376    -0.01703
  largest force 13.7 meV/Å
point 7
DAV:   7    -0.844805931481E+03    0.22586E-06   -0.20730E-06  3352   0.130E-02
   1 F= -.84480593E+03 E0= -.84480593E+03  d E =-.331549E-13
  in kB      -2.08764    -2.16911    -2.01637     0.03350    -0.00454    -0.04646
  largest force 6.5 meV/Å
point 8
DAV:  14    -0.844805370002E+03    0.78701E-06   -0.97648E-07  2880   0.783E-03
   1 F= -.84480537E+03 E0= -.84480537E+03  d E =-.283185E-12
  in kB      -1.92244    -2.04621    -1.77489     0.00506    -0.04905    -0.13530
  largest force 13.0 meV/Å
point 9
DAV:  14    -0.844805876195E+03    0.78234E-06   -0.18223E-06  2984   0.976E-03
   1 F= -.84480588E+03 E0= -.84480588E+03  d E =-.418931E-13
  in kB      -1.98764    -2.06227    -1.87820     0.01878    -0.01451    -0.06681
  largest force 5.7 meV/Å
point 10
DAV:  14    -0.844805838276E+03    0.49746E-07   -0.43114E-07  2640   0.546E-03
   1 F= -.84480584E+03 E0= -.84480584E+03  d E =-.606458E-13
  in kB      -2.01374    -2.06831    -1.83028     0.00438    -0.02247    -0.10006
  largest force 3.4 meV/Å
point 11
DAV:  14    -0.844805929381E+03    0.49282E-06   -0.32423E-07  2672   0.602E-03
   1 F= -.84480593E+03 E0= -.84480593E+03  d E =-.494330E-13
  in kB      -2.04141    -2.08329    -1.85997     0.01032    -0.01787    -0.08683
  largest force 3.4 meV/Å
point 12
DAV:  14    -0.844805802637E+03   -0.18218E-06   -0.13944E-06  3088   0.984E-03
   1 F= -.84480580E+03 E0= -.84480580E+03  d E =-.382441E-14
  in kB      -2.17766    -2.16075    -2.11001     0.03108     0.03175     0.03325
  largest force 9.4 meV/Å
point 13
DAV:  14    -0.844805967834E+03    0.98241E-06   -0.15858E-06  3056   0.781E-03
   1 F= -.84480597E+03 E0= -.84480597E+03  d E =-.278171E-13
  in kB      -2.08098    -2.10522    -1.93704     0.01596    -0.00260    -0.04552
  largest force 2.6 meV/Å
point 14
DAV:  14    -0.844805954871E+03   -0.27443E-06   -0.49470E-07  2640   0.662E-03
   1 F= -.84480595E+03 E0= -.84480595E+03  d E =-.247384E-13
  in kB      -2.08127    -2.09470    -1.97184     0.02625     0.00883    -0.02855
  largest force 3.5 meV/Å
point 15
DAV:  14    -0.844805954895E+03    0.64028E-09   -0.75891E-09  2400   0.678E-04
   1 F= -.84480595E+03 E0= -.84480595E+03  d E =-.248483E-13
  in kB      -2.08105    -2.09680    -1.97485     0.02663     0.00854    -0.02801
  largest force 3.4 meV/Å
```

The last point's cell, and its atoms' positions in Å and forces in eV/Å, follow. The atoms are in the order 24 F, 8 Cs and 8 Po.

```
  volume of cell :      958.24
      direct lattice vectors                 reciprocal lattice vectors
     7.821202069  0.007917145 -0.005212444     0.127845903  0.036714690  0.038239163
    -2.390502686  8.324662653 -0.000560571    -0.000103702  0.120097014  0.026811343
    -3.457351103 -3.288363014 14.716310651     0.000045278  0.000017579  0.067966379

 POSITION                                       TOTAL-FORCE (eV/Angst)
 -----------------------------------------------------------------------------------
      0.29700      2.47285     10.05533         0.002437      0.001505     -0.000548
      0.98301      6.70458      4.49482        -0.000459      0.000660      0.000144
      1.85309      0.37467     12.55767        -0.000335      0.000128     -0.000051
      1.66759      0.33916      4.63578        -0.000753      0.001232      0.000102
     -0.73899      1.99656      4.93693         0.000818     -0.000075     -0.001582
      4.47166     -1.20639      9.67038        -0.000291     -0.001301      0.001166
      0.43478      2.66748     12.77408         0.000531      0.000413     -0.000536
      1.56313      4.57700     11.20180         0.000787      0.000535     -0.000525
      0.82360      6.47210      1.83339        -0.000409     -0.000186     -0.000197
      1.89036      0.39877      2.03006         0.000082     -0.000799     -0.000001
     -3.15671     -1.33542     12.76859         0.000048      0.000450      0.001164
     -0.96701      2.15093      1.78747        -0.001995      0.000999      0.001329
      2.05368      0.45898      9.94625         0.000465     -0.000142     -0.000266
      2.13647      2.97245      4.51078        -0.000641      0.000571     -0.000815
      1.64371     -2.11247     10.07742        -0.000055      0.000227      0.000986
     -0.07352      4.11505      3.40328        -0.000897      0.000431      0.000064
     -1.90585      5.97157      4.88571         0.000458      0.000130      0.000829
      3.25132      3.14561      9.66445        -0.001010     -0.000135      0.001888
      1.94775     -2.24426     12.74161        -0.000648     -0.000161      0.000058
     -3.68763      0.97609     11.47438         0.000658      0.000115      0.000429
     -1.95675      5.81165      1.75910        -0.001794      0.000458      0.000784
      1.83907      3.09158      1.78664        -0.001338      0.000789     -0.000575
     -4.51257      3.33945     12.85448         0.000538      0.000766     -0.001672
     -0.37161     -0.29452      3.10253        -0.001314      0.000627      0.000581
      2.44341     -1.58488      7.28554        -0.000160     -0.000372     -0.000303
     -3.60290      1.09354     14.65682         0.001985     -0.000224     -0.001040
      4.52726      1.14176      3.43468         0.001242     -0.000109     -0.000961
     -0.81734     -0.31407     11.17399        -0.000523     -0.000036     -0.000075
      1.30641      2.34101      7.28824         0.000234     -0.000114      0.000198
      1.45938      4.84217     14.63300        -0.000296      0.000112      0.001689
      3.23883      5.37379      3.22597         0.001246      0.000191     -0.000336
     -1.92406      3.88465     11.33729        -0.001297     -0.000322      0.000918
      0.62111      2.16021      3.24392        -0.000393     -0.002343     -0.000179
      3.04428     -1.02480     11.33958        -0.000608      0.001735     -0.000530
     -1.22509     -0.51248      6.42594         0.000951     -0.000551     -0.000477
      4.97055      1.31357      8.14789        -0.000789     -0.002182     -0.000169
     -0.78047      6.89057      3.23015        -0.000066      0.002021      0.000559
      2.00163      2.54913     11.34007         0.001146     -0.002843     -0.001256
     -2.35987      3.71491      6.44455         0.003226     -0.001077     -0.000569
      3.68853      5.43316      8.13852        -0.000781     -0.001125     -0.000226
 -----------------------------------------------------------------------------------
    total drift:                                0.001991     -0.000520     -0.006648
```

This is the unstrained structure of polymorph S39. Reduced by its symmetry, with the conventional cell in Å and degrees and one atom of each site, it is:

```
P1; a 7.821, b 8.661, c 15.471, α 98.2, β 103.0, γ 106.0
Cs 0.533 0.005 0.495
Cs 0.140 0.525 0.996
Cs 0.752 0.229 0.234
Cs 0.311 0.262 0.759
Cs 0.532 0.476 0.495
Cs 0.924 0.974 0.995
Cs 0.735 0.732 0.219
Cs 0.330 0.771 0.771
Po 0.283 0.346 0.221
Po 0.785 0.181 0.771
Po 0.070 0.111 0.437
Po 0.995 0.376 0.554
Po 0.277 0.914 0.220
Po 0.783 0.610 0.771
Po 0.081 0.619 0.438
Po 0.982 0.870 0.553
F 0.513 0.567 0.683
F 0.544 0.926 0.306
F 0.731 0.381 0.854
F 0.403 0.165 0.315
F 0.168 0.372 0.336
F 0.897 0.114 0.657
F 0.642 0.663 0.868
F 0.796 0.850 0.761
F 0.413 0.826 0.125
F 0.334 0.102 0.138
F 0.036 0.182 0.868
F 0.024 0.306 0.121
F 0.660 0.322 0.676
F 0.555 0.478 0.307
F 0.518 0.016 0.685
F 0.272 0.585 0.231
F 0.162 0.848 0.332
F 0.901 0.637 0.657
F 0.654 0.072 0.866
F 0.003 0.425 0.780
F 0.030 0.745 0.120
F 0.417 0.419 0.122
F 0.037 0.746 0.874
F 0.060 0.048 0.211
Cs has 6 to 9 F at 2.90–3.61 Å; Po has 2 to 7 F at 2.08–3.51 Å.
```

Tensors and directions refer to the frame that has x along a and y in the plane of a and b. In it the conventional cell's vectors, in Å, are:

```
a = 7.8212 0.0079 -0.0052
b = -2.3905 8.3247 -0.0006
c = -3.4574 -3.2884 14.7163
```

### The strained cells

Hooke's law in Voigt's notation is σ = C ε, where the indices 1 to 6 stand for xx, yy, zz, yz, xz and xy, and a shear is the engineering strain, twice the tensor's entry. The symmetry of this cell leaves 21 independent constants. Each strain gives six stresses, and 6 strains fix them all. Each is taken with both signs, and half the difference of the two stresses is used, which cancels the stress at rest and the term of second order. In each run the first point has the atoms carried along by the strain, and the later ones relax them at a fixed cell. The last geometry is calculated again, from its own orbitals, since the stress settles later than the energy. The forces' change between such repeats is their noise, and can take them a little over the limit.

Strain 1 is ε₁ = 1%.

```
point 1
DAV:   9    -0.844779824700E+03   -0.88710E-06   -0.10532E-05  4768   0.245E-02
   1 F= -.84477982E+03 E0= -.84477982E+03  d E =-.751711E-50
  in kB     -10.56095    -5.32220    -6.45405    -0.13899    -0.35714    -0.03420
  largest force 155.7 meV/Å
point 2
DAV:  16    -0.844795918031E+03   -0.96511E-06   -0.52897E-06  3808   0.131E-02
   1 F= -.84479592E+03 E0= -.84479592E+03  d E =-.781769E-14
  in kB      -5.25661    -3.12250    -3.01567    -0.25028    -0.20799    -0.11531
  largest force 19.9 meV/Å
point 3
DAV:   9    -0.844796260309E+03   -0.74264E-06   -0.99112E-06  4824   0.206E-02
   1 F= -.84479626E+03 E0= -.84479626E+03  d E =-.386011E-11
  in kB      -5.16028    -2.95193    -2.89764    -0.18942    -0.25011    -0.22963
  largest force 15.7 meV/Å
point 4
DAV:   7    -0.844796486825E+03   -0.15038E-05   -0.39457E-06  3872   0.176E-02
   1 F= -.84479649E+03 E0= -.84479649E+03  d E =-.118977E-10
  in kB      -5.28768    -3.07311    -3.05738    -0.19382    -0.26378    -0.20789
  largest force 8.3 meV/Å
point 5
DAV:  14    -0.844767953247E+03    0.56494E-06   -0.22616E-06  3384   0.133E-02
   1 F= -.84476795E+03 E0= -.84476795E+03  d E =-.126774E-57
  in kB      -4.47574    -2.70397    -3.19033    -0.30517    -0.39612    -0.28427
  largest force 122.2 meV/Å
point 6
DAV:  17    -0.844796381097E+03   -0.11947E-05   -0.10589E-06  3360   0.815E-03
   1 F= -.84479638E+03 E0= -.84479638E+03  d E =-.852627E-55
  in kB      -4.98662    -2.89904    -2.92445    -0.21633    -0.26696    -0.21951
  largest force 11.4 meV/Å
point 7
DAV:  14    -0.844796509090E+03   -0.24357E-06   -0.44649E-07  2984   0.617E-03
   1 F= -.84479651E+03 E0= -.84479651E+03  d E =-.473281E-55
  in kB      -5.06565    -2.94889    -3.00164    -0.21357    -0.26747    -0.20990
  largest force 6.6 meV/Å
point 8
DAV:  14    -0.844796543631E+03   -0.31531E-06   -0.33400E-07  2712   0.455E-03
   1 F= -.84479654E+03 E0= -.84479654E+03  d E =-.180329E-55
  in kB      -5.12417    -2.93350    -2.98100    -0.19133    -0.27918    -0.23644
  largest force 3.3 meV/Å
point 9
DAV:  14    -0.844796332376E+03   -0.40771E-06   -0.29455E-07  2752   0.439E-03
   1 F= -.84479633E+03 E0= -.84479633E+03  d E =-.520413E-56
  in kB      -5.20820    -2.91258    -2.91797    -0.16241    -0.28998    -0.26039
  largest force 4.7 meV/Å
point 10
DAV:  14    -0.844796333734E+03   -0.18292E-07   -0.60125E-09  2424   0.623E-04
   1 F= -.84479633E+03 E0= -.84479633E+03  d E =-.505326E-57
  in kB      -5.21618    -2.91860    -2.92229    -0.16289    -0.29036    -0.25976
  largest force 5.2 meV/Å
```

The last point's cell, positions and forces are:

```
  volume of cell :      967.82
      direct lattice vectors                 reciprocal lattice vectors
     7.899414100  0.007917100 -0.005212400     0.126580102  0.036714690  0.038239163
    -2.414407700  8.324662700 -0.000560600    -0.000102675  0.120097014  0.026811342
    -3.491924600 -3.288363000 14.716310700     0.000044830  0.000017579  0.067966379

 POSITION                                       TOTAL-FORCE (eV/Angst)
 -----------------------------------------------------------------------------------
      0.31450      2.45854     10.05786        -0.001646     -0.000896     -0.001915
      0.98112      6.72011      4.49209         0.003377      0.003936     -0.000355
      1.86472      0.36676     12.53243        -0.002741     -0.003251     -0.001235
      1.66337      0.33646      4.65972         0.000823      0.000106      0.001481
     -0.74227      1.99381      4.95194        -0.000171     -0.000323      0.001301
      4.50975     -1.20933      9.65933         0.001910     -0.001040     -0.002613
      0.48413      2.69002     12.77572         0.000148     -0.000472      0.000486
      1.59485      4.57501     11.16796         0.000420     -0.000232     -0.001000
      0.78810      6.45476      1.83422        -0.000431     -0.000328     -0.000347
      1.91731      0.40694      2.05670         0.002711     -0.000067      0.000821
     -3.18312     -1.32421     12.74664        -0.001470     -0.000954     -0.001006
     -0.98917      2.14815      1.81595        -0.001445      0.000687      0.000768
      2.09750      0.45833      9.92404         0.000069     -0.001369     -0.001458
      2.15350      2.97137      4.49905         0.001363      0.001348      0.001975
      1.66231     -2.11023     10.08462        -0.002974      0.000518      0.001070
     -0.08098      4.11254      3.43327        -0.001201      0.000123      0.001543
     -1.92356      5.97500      4.89851        -0.000044      0.000472      0.001921
      3.28695      3.13596      9.64928         0.001082     -0.000551     -0.000347
      2.01754     -2.25386     12.74437         0.001046     -0.000990     -0.000428
     -3.73848      0.97863     11.47411        -0.000873     -0.000529      0.000304
     -1.99001      5.81140      1.78466         0.000409      0.000586      0.001338
      1.79782      3.10171      1.77659         0.000367      0.000537     -0.000492
     -4.54693      3.34963     12.82624         0.001418      0.000343     -0.000578
     -0.36076     -0.28737      3.10343         0.000150      0.000250      0.000235
      2.47010     -1.59412      7.28814        -0.000509      0.002052      0.000293
     -3.69310      1.08799     14.66168        -0.002372     -0.000786     -0.000177
      4.56281      1.14421      3.46894        -0.000274      0.001647      0.001315
     -0.82079     -0.31793     11.14745        -0.001185      0.000817     -0.002025
      1.32478      2.33190      7.28443         0.000088      0.000470     -0.000235
      1.52393      4.85907     14.62853         0.002516     -0.000997      0.000180
      3.24543      5.38542      3.21856         0.001439      0.001205      0.000862
     -1.91640      3.87483     11.34051         0.000534     -0.002508     -0.000850
      0.61339      2.16150      3.25503        -0.000613      0.000407     -0.001360
      3.08302     -1.02157     11.32864        -0.003643     -0.001490      0.000256
     -1.22719     -0.51532      6.43634        -0.002053     -0.000511     -0.003389
      5.01380      1.30534      8.13753         0.002521     -0.000289      0.002965
     -0.79930      6.89466      3.24325         0.000642     -0.000058     -0.001030
      2.03427      2.55133     11.32639         0.002538     -0.002316      0.001684
     -2.37922      3.71554      6.44969        -0.002026      0.000049     -0.001862
      3.72430      5.42271      8.13525         0.000098      0.004406      0.001909
 -----------------------------------------------------------------------------------
    total drift:                               -0.002513      0.000464     -0.004053
```

Strain 1 reversed is ε₁ = −1%.

```
point 1
DAV:  10    -0.844779983653E+03    0.10243E-05   -0.26310E-06  3376   0.141E-02
   1 F= -.84477998E+03 E0= -.84477998E+03  d E =-.155306E-56
  in kB       6.86266     1.30198     2.82745     0.15608     0.40772     0.02317
  largest force 164.5 meV/Å
point 2
DAV:  15    -0.844795916963E+03   -0.84794E-07   -0.17270E-06  3360   0.935E-03
   1 F= -.84479592E+03 E0= -.84479592E+03  d E =-.290349E-24
  in kB       1.82090    -0.72080    -0.48428     0.32920     0.24962     0.07339
  largest force 25.8 meV/Å
point 3
DAV:  10    -0.844796744168E+03   -0.11717E-05   -0.14165E-05  5624   0.173E-02
   1 F= -.84479674E+03 E0= -.84479674E+03  d E =-.305798E-27
  in kB       0.91618    -1.26942    -1.24585     0.29605     0.31959     0.24740
  largest force 17.1 meV/Å
point 4
DAV:   7    -0.844796860855E+03   -0.14310E-05   -0.29165E-06  3488   0.196E-02
   1 F= -.84479686E+03 E0= -.84479686E+03  d E =-.474318E-26
  in kB       1.01993    -1.35844    -1.27739     0.26858     0.31917     0.19502
  largest force 8.0 meV/Å
point 5
DAV:  14    -0.844793100938E+03    0.70933E-06   -0.47112E-07  2664   0.526E-03
   1 F= -.84479310E+03 E0= -.84479310E+03  d E =-.433587E-22
  in kB       1.94297    -0.95124    -0.72115     0.14943     0.31500     0.07195
  largest force 34.3 meV/Å
point 6
DAV:  14    -0.844796623904E+03   -0.15557E-06   -0.30749E-07  2672   0.532E-03
   1 F= -.84479662E+03 E0= -.84479662E+03  d E =-.482295E-23
  in kB       1.48661    -1.08049    -0.88700     0.25075     0.30492     0.15014
  largest force 9.2 meV/Å
point 7
DAV:  14    -0.844796851934E+03   -0.70673E-06   -0.27593E-07  2720   0.362E-03
   1 F= -.84479685E+03 E0= -.84479685E+03  d E =-.107693E-24
  in kB       1.27983    -1.19082    -1.03287     0.26760     0.32065     0.19269
  largest force 5.8 meV/Å
point 8
DAV:  14    -0.844796876625E+03   -0.10717E-07   -0.11356E-07  2616   0.267E-03
   1 F= -.84479688E+03 E0= -.84479688E+03  d E =-.631230E-25
  in kB       1.26546    -1.22059    -1.02002     0.26797     0.32696     0.19732
  largest force 4.8 meV/Å
point 9
DAV:  14    -0.844796927799E+03    0.77598E-07   -0.78301E-08  2592   0.214E-03
   1 F= -.84479693E+03 E0= -.84479693E+03  d E =-.209048E-24
  in kB       1.28925    -1.18483    -0.98376     0.26689     0.32138     0.19036
  largest force 2.6 meV/Å
point 10
DAV:  14    -0.844796927688E+03   -0.44383E-09   -0.33224E-09  2400   0.501E-04
   1 F= -.84479693E+03 E0= -.84479693E+03  d E =-.218406E-24
  in kB       1.28722    -1.18721    -0.98608     0.26694     0.32158     0.19060
  largest force 2.6 meV/Å
```

The last point's cell, positions and forces are:

```
  volume of cell :      948.65
      direct lattice vectors                 reciprocal lattice vectors
     7.742990100  0.007917100 -0.005212400     0.129137275  0.036714691  0.038239163
    -2.366597700  8.324662700 -0.000560600    -0.000104749  0.120097014  0.026811342
    -3.422777600 -3.288363000 14.716310700     0.000045735  0.000017579  0.067966379

 POSITION                                       TOTAL-FORCE (eV/Angst)
 -----------------------------------------------------------------------------------
      0.28698      2.49560     10.04991        -0.000530      0.001110     -0.000846
      0.97502      6.67990      4.49925         0.001644     -0.000008      0.001727
      1.84908      0.39240     12.58756         0.001296      0.000086      0.002250
      1.66768      0.33993      4.60902         0.000678      0.000326     -0.000446
     -0.73853      1.99808      4.91748        -0.000941      0.000621      0.000555
      4.43947     -1.20504      9.68914         0.000103      0.000737     -0.000267
      0.38475      2.64828     12.76971        -0.001677     -0.000653      0.000489
      1.53483      4.58411     11.23950         0.000174      0.000214      0.001017
      0.85598      6.49666      1.83406         0.001943     -0.000849     -0.000738
      1.85219      0.38950      1.99943        -0.000285     -0.000285     -0.001346
     -3.12738     -1.34219     12.79826         0.000908     -0.000554      0.001259
     -0.95197      2.15511      1.75543        -0.000490     -0.000087     -0.001416
      2.01496      0.46318      9.97255        -0.001448      0.000564     -0.000356
      2.11619      2.96934      4.51462         0.000047      0.000503      0.000688
      1.63397     -2.11119     10.07468        -0.001017     -0.000373     -0.001703
     -0.06694      4.11757      3.36697        -0.000399     -0.000087     -0.000778
     -1.89165      5.96357      4.87186         0.000235      0.000750      0.000184
      3.21829      3.15634      9.68021         0.000013      0.001330     -0.000316
      1.87684     -2.22387     12.74221        -0.001761     -0.000962      0.000590
     -3.62947      0.97796     11.47645         0.001174      0.000093     -0.000371
     -1.92971      5.81046      1.73366        -0.000483     -0.001534     -0.001264
      1.87424      3.07754      1.78980         0.001459     -0.000913      0.000161
     -4.47609      3.33504     12.88367         0.000630     -0.000209      0.001238
     -0.38956     -0.30281      3.10303        -0.001363     -0.000267      0.000023
      2.41853     -1.58582      7.28590        -0.000114      0.000450      0.000425
     -3.50886      1.10607     14.65124        -0.000200     -0.000107      0.000078
      4.48755      1.13269      3.39124         0.000041     -0.000442      0.000891
     -0.80678     -0.31236     11.21109         0.000315     -0.000238     -0.000843
      1.29381      2.34122      7.28813        -0.000024      0.000193      0.000087
      1.38966      4.82615     14.63847         0.000329     -0.000261     -0.000407
      3.22528      5.35764      3.23037         0.000163     -0.000210      0.000305
     -1.92783      3.90008     11.33540        -0.000174      0.000084     -0.000270
      0.62318      2.15718      3.22686         0.000785     -0.001209      0.001946
      3.01160     -1.02207     11.35530        -0.001167      0.000889     -0.000616
     -1.22283     -0.51534      6.41343         0.000655      0.000374     -0.000598
      4.93195      1.31424      8.16069        -0.000995      0.000148      0.000665
     -0.76829      6.88513      3.21733        -0.000078      0.001743     -0.000636
      1.97198      2.55181     11.35468         0.000654     -0.000735     -0.001124
     -2.33845      3.70559      6.43957         0.000576      0.000259     -0.001248
      3.65679      5.43802      8.14094        -0.000677     -0.000486      0.001009
 -----------------------------------------------------------------------------------
    total drift:                               -0.002331     -0.002499      0.003026
```

Strain 2 is ε₂ = 1%.

```
point 1
DAV:  10    -0.844777983740E+03    0.11814E-05   -0.24508E-06  3360   0.143E-02
   1 F= -.84477798E+03 E0= -.84477798E+03  d E =-.590077E-29
  in kB      -5.30701   -11.09769    -5.54201     0.37244     0.48742     0.42012
  largest force 276.3 meV/Å
point 2
DAV:  14    -0.844799144946E+03   -0.22820E-06   -0.10847E-06  3352   0.104E-02
   1 F= -.84479914E+03 E0= -.84479914E+03  d E =-.572270E-33
  in kB      -3.16632    -4.29158    -3.19624    -0.16754     0.08340     0.12350
  largest force 25.7 meV/Å
point 3
DAV:   9    -0.844799664094E+03    0.89397E-06   -0.60951E-06  3776   0.166E-02
   1 F= -.84479966E+03 E0= -.84479966E+03  d E =-.245692E-20
  in kB      -2.91556    -3.98698    -2.98707    -0.19443     0.04211     0.00961
  largest force 7.8 meV/Å
point 4
DAV:   9    -0.844799542261E+03    0.65276E-06   -0.68333E-06  3904   0.169E-02
   1 F= -.84479954E+03 E0= -.84479954E+03  d E =-.354267E-19
  in kB      -3.00907    -4.16957    -3.13086    -0.18036     0.07209     0.06991
  largest force 12.6 meV/Å
point 5
DAV:  14    -0.844799654297E+03    0.10819E-05   -0.12261E-06  2664   0.925E-03
   1 F= -.84479965E+03 E0= -.84479965E+03  d E =-.132074E-16
  in kB      -2.91768    -4.05214    -3.00367    -0.17750     0.05365     0.03528
  largest force 3.5 meV/Å
point 6
DAV:  14    -0.844799619546E+03    0.26928E-07   -0.11472E-06  2712   0.106E-02
   1 F= -.84479962E+03 E0= -.84479962E+03  d E =-.606710E-15
  in kB      -3.04617    -4.23975    -3.11745    -0.15418     0.05263     0.03603
  largest force 7.8 meV/Å
point 7
DAV:  14    -0.844799654980E+03    0.65105E-07   -0.94779E-08  2424   0.233E-03
   1 F= -.84479965E+03 E0= -.84479965E+03  d E =-.161681E-13
  in kB      -2.92973    -4.10119    -3.02846    -0.15771     0.04746     0.03526
  largest force 3.8 meV/Å
point 8
DAV:  14    -0.844799679585E+03   -0.86220E-08   -0.88059E-08  2496   0.220E-03
   1 F= -.84479968E+03 E0= -.84479968E+03  d E =-.147332E-12
  in kB      -2.92596    -4.05045    -2.99969    -0.17406     0.04275     0.01806
  largest force 2.6 meV/Å
point 9
DAV:  14    -0.844799679545E+03   -0.21682E-08   -0.58292E-09  2400   0.617E-04
   1 F= -.84479968E+03 E0= -.84479968E+03  d E =-.410364E-12
  in kB      -2.92443    -4.04905    -2.99814    -0.17411     0.04261     0.01760
  largest force 2.5 meV/Å
```

The last point's cell, positions and forces are:

```
  volume of cell :      967.82
      direct lattice vectors                 reciprocal lattice vectors
     7.821202100  0.007996300 -0.005212400     0.127845903  0.036351179  0.038239163
    -2.390502700  8.407909300 -0.000560600    -0.000103702  0.118907935  0.026811342
    -3.457351100 -3.321246600 14.716310700     0.000045278  0.000017405  0.067966379

 POSITION                                       TOTAL-FORCE (eV/Angst)
 -----------------------------------------------------------------------------------
      0.30916      2.49839     10.06052         0.000211      0.000717      0.000317
      0.96587      6.77598      4.49009        -0.000633     -0.000108      0.000041
      1.84525      0.38564     12.54318        -0.000455      0.000643      0.000047
      1.64763      0.33211      4.65182        -0.000108      0.000127     -0.000039
     -0.74338      1.99975      4.95136        -0.000484      0.000227     -0.000454
      4.47430     -1.20751      9.66161        -0.000400     -0.000174      0.000821
      0.47372      2.71782     12.78103         0.000561      0.000978     -0.000100
      1.59319      4.60103     11.18856         0.000373      0.000330     -0.000215
      0.77701      6.51051      1.83482         0.000240     -0.000533     -0.000399
      1.89289      0.39515      2.04275         0.000297      0.000758      0.000317
     -3.14289     -1.32858     12.74635         0.001154      0.000362     -0.000426
     -0.98385      2.15754      1.80297         0.000537      0.000562      0.000254
      2.06875      0.47609      9.92859        -0.000298      0.000366     -0.000060
      2.14292      2.97209      4.50386        -0.000206     -0.000519     -0.000042
      1.64359     -2.10072     10.08155        -0.000068     -0.000248     -0.000078
     -0.07733      4.11543      3.42491        -0.000665      0.000255      0.000181
     -1.91955      6.03191      4.88946         0.000923     -0.000594     -0.001017
      3.27222      3.17130      9.65470         0.000092     -0.000718      0.000379
      1.98443     -2.24376     12.73774        -0.000229     -0.000616      0.000913
     -3.68104      0.98970     11.47505         0.000316      0.000863      0.000217
     -1.98799      5.88101      1.78048        -0.000441     -0.001006     -0.000248
      1.80755      3.10133      1.78100        -0.000594      0.000232     -0.000040
     -4.48160      3.36295     12.84240         0.000007      0.000501     -0.000229
     -0.38764     -0.29576      3.10145        -0.000343      0.000686     -0.000787
      2.44525     -1.59586      7.28485         0.000250     -0.000099     -0.000133
     -3.65412      1.09008     14.67750        -0.000323      0.000244     -0.000304
      4.52215      1.13257      3.46249        -0.000529     -0.000353      0.000494
     -0.81311     -0.29385     11.14421         0.000279     -0.000263     -0.000261
      1.30648      2.35269      7.28892         0.000332      0.000052     -0.000037
      1.50844      4.91561     14.61152         0.000431      0.000024      0.000051
      3.20534      5.41024      3.22888         0.000012     -0.000149     -0.000576
     -1.89067      3.95203     11.33675         0.000283      0.000067      0.000335
      0.60990      2.16894      3.25168        -0.001117     -0.001705      0.000872
      3.04955     -1.00185     11.33079         0.000281      0.000404     -0.000738
     -1.22579     -0.52770      6.43718         0.000991      0.000397     -0.001701
      4.97283      1.33374      8.13507        -0.001435      0.000236      0.001454
     -0.80782      6.97444      3.23729        -0.001441     -0.000356     -0.000068
      2.02342      2.58019     11.33386         0.001625     -0.000421      0.000337
     -2.35634      3.75363      6.44459         0.000768      0.000214     -0.001174
      3.68851      5.48286      8.13730        -0.000194     -0.001384      0.002093
 -----------------------------------------------------------------------------------
    total drift:                               -0.002712      0.003304     -0.001962
```

Strain 2 reversed is ε₂ = −1%.

```
point 1
DAV:  12    -0.844777977674E+03    0.10071E-05   -0.12879E-06  3240   0.958E-03
   1 F= -.84477798E+03 E0= -.84477798E+03  d E =-.245321E-30
  in kB       1.32528     7.60372     1.83010    -0.37014    -0.53321    -0.51206
  largest force 305.3 meV/Å
point 2
DAV:  16    -0.844799315336E+03   -0.10197E-06   -0.10222E-06  2664   0.777E-03
   1 F= -.84479932E+03 E0= -.84479932E+03  d E =-.580995E-18
  in kB      -0.58783     1.14847    -0.44474     0.04462    -0.10427    -0.27065
  largest force 58.6 meV/Å
point 3
DAV:  10    -0.844800298905E+03   -0.12721E-05   -0.19695E-06  3360   0.110E-02
   1 F= -.84480030E+03 E0= -.84480030E+03  d E =-.844163E-19
  in kB      -1.09489     0.05789    -0.85776     0.30911    -0.10116    -0.05988
  largest force 18.6 meV/Å
point 4
DAV:   9    -0.844800445138E+03   -0.83826E-07   -0.51351E-06  4000   0.156E-02
   1 F= -.84480045E+03 E0= -.84480045E+03  d E =-.106933E-19
  in kB      -1.27272    -0.32981    -1.08535     0.28096    -0.01757    -0.02687
  largest force 18.3 meV/Å
point 5
DAV:  14    -0.844800618167E+03    0.15213E-06   -0.59771E-07  2640   0.572E-03
   1 F= -.84480062E+03 E0= -.84480062E+03  d E =-.569142E-18
  in kB      -1.16577    -0.03881    -0.92654     0.26119    -0.04185    -0.09084
  largest force 3.1 meV/Å
point 6
DAV:  14    -0.844800590083E+03    0.16488E-06   -0.45471E-07  2672   0.605E-03
   1 F= -.84480059E+03 E0= -.84480059E+03  d E =-.158427E-17
  in kB      -1.10480     0.06768    -0.82261     0.26582    -0.05844    -0.10681
  largest force 4.4 meV/Å
point 7
DAV:  14    -0.844800646554E+03   -0.34854E-06   -0.14606E-07  2616   0.355E-03
   1 F= -.84480065E+03 E0= -.84480065E+03  d E =-.105958E-17
  in kB      -1.13872     0.00244    -0.86614     0.26700    -0.05403    -0.09488
  largest force 3.1 meV/Å
point 8
DAV:  14    -0.844800632303E+03    0.22873E-06   -0.69908E-07  2712   0.587E-03
   1 F= -.84480063E+03 E0= -.84480063E+03  d E =-.499696E-19
  in kB      -1.25917    -0.20976    -1.04942     0.26763    -0.02038    -0.03369
  largest force 5.4 meV/Å
point 9
DAV:  14    -0.844800672173E+03    0.72854E-07   -0.23365E-07  2616   0.515E-03
   1 F= -.84480067E+03 E0= -.84480067E+03  d E =-.257361E-18
  in kB      -1.25703    -0.16207    -1.01807     0.25875    -0.02198    -0.05415
  largest force 2.8 meV/Å
point 10
DAV:  14    -0.844800671653E+03    0.11503E-07   -0.76688E-09  2400   0.685E-04
   1 F= -.84480067E+03 E0= -.84480067E+03  d E =-.257943E-18
  in kB      -1.24886    -0.15380    -1.01131     0.25908    -0.02140    -0.05427
  largest force 2.1 meV/Å
```

The last point's cell, positions and forces are:

```
  volume of cell :      948.65
      direct lattice vectors                 reciprocal lattice vectors
     7.821202100  0.007837900 -0.005212400     0.127845903  0.037085546  0.038239163
    -2.390502700  8.241416100 -0.000560600    -0.000103701  0.121310115  0.026811343
    -3.457351100 -3.255479400 14.716310700     0.000045278  0.000017757  0.067966379

 POSITION                                       TOTAL-FORCE (eV/Angst)
 -----------------------------------------------------------------------------------
      0.29007      2.45128     10.04559        -0.000211      0.000213     -0.000777
      1.00038      6.63597      4.50019        -0.000271      0.000048      0.000540
      1.86261      0.36372     12.57553        -0.000132     -0.000242     -0.001028
      1.68905      0.35113      4.61741        -0.000166     -0.000105     -0.000332
     -0.73449      1.99423      4.91950        -0.000118      0.000750     -0.000016
      4.46921     -1.20909      9.68320         0.000058      0.000238      0.000137
      0.39349      2.61337     12.76350         0.000291     -0.000071     -0.000550
      1.53473      4.55270     11.21816         0.000554     -0.001689      0.000252
      0.87124      6.43778      1.83438        -0.000262      0.000635      0.000764
      1.88487      0.40353      2.01350        -0.000012     -0.000815      0.001149
     -3.17433     -1.34200     12.79749        -0.000523     -0.000088     -0.000511
     -0.95380      2.14637      1.77027         0.000093     -0.000153      0.000146
      2.03742      0.44032      9.96643         0.000253     -0.000447      0.000337
      2.12623      2.97592      4.51449        -0.000109     -0.000038      0.000300
      1.64375     -2.12501     10.07432         0.000036      0.000733      0.000370
     -0.07176      4.11691      3.37823         0.000839     -0.001378      0.000071
     -1.88861      5.91306      4.88369        -0.000112      0.000441      0.000155
      3.23219      3.11836      9.67560         0.000154      0.001022     -0.000065
      1.90583     -2.24588     12.74508         0.000241      0.000987     -0.001070
     -3.69357      0.96103     11.47406        -0.000241     -0.000344     -0.000318
     -1.92851      5.74675      1.73958         0.000235      0.000262      0.000956
      1.86838      3.08367      1.78897        -0.000081     -0.000532      0.000520
     -4.54324      3.31483     12.86615        -0.000173      0.000198     -0.000129
     -0.35688     -0.28727      3.10587         0.000127     -0.000408      0.000484
      2.44296     -1.57704      7.28804         0.000157      0.000510     -0.000097
     -3.55036      1.10110     14.63671        -0.000335     -0.000062     -0.000193
      4.53299      1.15098      3.39986         0.000076      0.000177      0.001242
     -0.82219     -0.33676     11.21205         0.000126      0.000304     -0.001462
      1.31074      2.32587      7.28444        -0.000246      0.000438      0.000005
      1.40518      4.76575     14.65450         0.000501      0.000549     -0.000017
      3.27312      5.33651      3.22451        -0.000044      0.000379      0.001396
     -1.95724      3.81509     11.33557        -0.000334      0.000321     -0.001171
      0.63098      2.15094      3.23267         0.000128      0.001337     -0.001508
      3.03860     -1.05064     11.35095        -0.000183      0.000713      0.000570
     -1.22254     -0.49805      6.41336        -0.000305     -0.002014     -0.000367
      4.97083      1.28989      8.16173         0.000606     -0.001418     -0.000307
     -0.75222      6.80841      3.22368        -0.000319      0.001410     -0.000323
      1.98124      2.51501     11.34583        -0.000416      0.001283      0.000725
     -2.36066      3.67274      6.44521        -0.000113     -0.001357      0.000600
      3.69154      5.38277      8.13877         0.000234     -0.001789     -0.000476
 -----------------------------------------------------------------------------------
    total drift:                               -0.001276      0.001097      0.007592
```

Strain 3 is ε₃ = 1%.

```
point 1
DAV:  11    -0.844779983579E+03    0.64830E-06   -0.16080E-06  3328   0.101E-02
   1 F= -.84477998E+03 E0= -.84477998E+03  d E =-.134388E-55
  in kB      -6.56508    -5.66451   -10.67477    -0.24976     0.17560     0.49265
  largest force 168.7 meV/Å
point 2
DAV:  14    -0.844798261782E+03   -0.13431E-05   -0.53785E-06  3920   0.109E-02
   1 F= -.84479826E+03 E0= -.84479826E+03  d E =-.170735E-27
  in kB      -3.25511    -3.35753    -4.66048     0.04378    -0.12714    -0.25630
  largest force 20.8 meV/Å
point 3
DAV:  10    -0.844799064664E+03   -0.16443E-05   -0.16233E-06  3352   0.109E-02
   1 F= -.84479906E+03 E0= -.84479906E+03  d E =-.105085E-17
  in kB      -2.88045    -3.06282    -4.34015     0.03075    -0.16315    -0.46276
  largest force 13.7 meV/Å
point 4
DAV:   7    -0.844799086287E+03    0.52433E-06   -0.12860E-05  5376   0.242E-02
   1 F= -.84479909E+03 E0= -.84479909E+03  d E =-.244142E-13
  in kB      -3.12063    -3.26414    -4.68031     0.05821    -0.15011    -0.36632
  largest force 4.3 meV/Å
point 5
DAV:  14    -0.844798714461E+03   -0.18311E-06   -0.41393E-07  2968   0.480E-03
   1 F= -.84479871E+03 E0= -.84479871E+03  d E =-.156164E-56
  in kB      -3.15581    -3.23631    -4.74210     0.06270    -0.13040    -0.30843
  largest force 9.7 meV/Å
point 6
DAV:  14    -0.844799025696E+03    0.50204E-09   -0.10772E-07  2592   0.217E-03
   1 F= -.84479903E+03 E0= -.84479903E+03  d E =-.495721E-59
  in kB      -3.11750    -3.21438    -4.65632     0.04948    -0.14070    -0.33970
  largest force 5.7 meV/Å
point 7
DAV:  14    -0.844799088398E+03    0.18277E-07   -0.11937E-07  2448   0.276E-03
   1 F= -.84479909E+03 E0= -.84479909E+03  d E =-.105473E-59
  in kB      -3.10513    -3.19530    -4.60498     0.04843    -0.14865    -0.36734
  largest force 5.1 meV/Å
point 8
DAV:  14    -0.844799239085E+03    0.30894E-07   -0.35245E-07  2616   0.487E-03
   1 F= -.84479924E+03 E0= -.84479924E+03  d E =-.112770E-60
  in kB      -3.06145    -3.16877    -4.50250     0.03629    -0.16206    -0.42719
  largest force 1.3 meV/Å
point 9
DAV:  14    -0.844799238188E+03   -0.11933E-08   -0.80786E-09  2400   0.635E-04
   1 F= -.84479924E+03 E0= -.84479924E+03  d E =-.113355E-60
  in kB      -3.05925    -3.16543    -4.50106     0.03630    -0.16223    -0.42805
  largest force 1.9 meV/Å
```

The last point's cell, positions and forces are:

```
  volume of cell :      967.82
      direct lattice vectors                 reciprocal lattice vectors
     7.821202100  0.007917100 -0.005264500     0.127845903  0.036714690  0.037860557
    -2.390502700  8.324662700 -0.000566200    -0.000103701  0.120097014  0.026545884
    -3.457351100 -3.288363000 14.863473800     0.000045278  0.000017579  0.067293444

 POSITION                                       TOTAL-FORCE (eV/Angst)
 -----------------------------------------------------------------------------------
      0.33318      2.49268     10.14689         0.000339     -0.000485      0.000606
      0.95503      6.69768      4.54426        -0.001181     -0.000397     -0.000132
      1.87371      0.37598     12.65567         0.000065      0.000383      0.000185
      1.64196      0.33322      4.68109        -0.000471     -0.000348      0.000235
     -0.76145      1.98602      4.99053        -0.000196     -0.000412     -0.000024
      4.49437     -1.19832      9.76446         0.000639     -0.000274      0.000029
      0.46835      2.68469     12.87050         0.000352      0.000384      0.000189
      1.61258      4.58902     11.30122         0.000508      0.000364     -0.000468
      0.78886      6.45103      1.87952        -0.000232      0.000687     -0.000175
      1.87236      0.39013      2.07928        -0.000540      0.000077     -0.000248
     -3.13538     -1.31790     12.88138         0.000485      0.000586      0.000176
     -0.99164      2.13452      1.82282        -0.000608     -0.000144     -0.000254
      2.07801      0.46501     10.04808         0.000484      0.000021     -0.000127
      2.10196      2.97085      4.55651        -0.000029     -0.000779     -0.000740
      1.66878     -2.10558     10.17812         0.000713      0.000240     -0.000090
     -0.11940      4.10158      3.44939        -0.000578      0.000081      0.000355
     -1.93488      5.96598      4.93625        -0.000697     -0.000734      0.000608
      3.28451      3.14906      9.75960         0.000664     -0.000408     -0.000416
      1.98584     -2.24508     12.84445         0.000360      0.000107      0.000448
     -3.66352      0.98371     11.57759         0.000540      0.000035      0.000159
     -1.98498      5.81770      1.79218        -0.000508      0.000413      0.000573
      1.79797      3.09007      1.82862        -0.000451      0.000434     -0.000658
     -4.48628      3.33480     12.96779         0.000761     -0.000042      0.000123
     -0.39679     -0.29825      3.14492        -0.000390     -0.000233     -0.000003
      2.44450     -1.58953      7.36118        -0.000014     -0.000017     -0.000169
     -3.64455      1.08330     14.81942         0.000016     -0.000566      0.000290
      4.50615      1.13104      3.49411        -0.001568     -0.000453     -0.000326
     -0.79819     -0.30039     11.26385         0.001670      0.000972      0.000241
      1.30757      2.34282      7.35724        -0.000004     -0.000144      0.000342
      1.49885      4.85515     14.76355         0.000110      0.000038     -0.000179
      3.21351      5.36992      3.27039        -0.001464     -0.000341     -0.000774
     -1.89840      3.88856     11.43714         0.001218      0.000473      0.000785
      0.58900      2.15267      3.28932         0.000489      0.000270     -0.000336
      3.07153     -1.01811     11.44050        -0.000759     -0.000515      0.000344
     -1.23141     -0.51796      6.49228         0.000375      0.000053      0.000189
      4.98000      1.31326      8.22636        -0.000456      0.000414      0.000153
     -0.80951      6.88293      3.27715         0.000887      0.000001     -0.000410
      2.03487      2.55850     11.43771        -0.000418     -0.000206     -0.000121
     -2.36936      3.71067      6.50880         0.000272      0.000431      0.000526
      3.69951      5.43429      8.22199        -0.000382      0.000037     -0.000903
 -----------------------------------------------------------------------------------
    total drift:                                0.003927     -0.004481     -0.004387
```

Strain 3 reversed is ε₃ = −1%.

```
point 1
DAV:  13    -0.844778675595E+03    0.95974E-06   -0.89525E-07  3176   0.723E-03
   1 F= -.84477868E+03 E0= -.84477868E+03  d E =-.388708E-34
  in kB       2.71946     1.71269     7.15159     0.32980    -0.17368    -0.60096
  largest force 174.8 meV/Å
point 2
DAV:  11    -0.844796886469E+03    0.85907E-06   -0.13195E-05  5112   0.264E-02
   1 F= -.84479689E+03 E0= -.84479689E+03  d E =-.569352E-26
  in kB      -0.49025    -0.51935     1.26080     0.02931     0.12206     0.17114
  largest force 24.4 meV/Å
point 3
DAV:  10    -0.844797499538E+03   -0.13405E-05   -0.23910E-06  3416   0.111E-02
   1 F= -.84479750E+03 E0= -.84479750E+03  d E =-.279288E-32
  in kB      -1.20793    -1.08944     0.32668     0.00891     0.21505     0.50951
  largest force 16.6 meV/Å
point 4
DAV:   8    -0.844797775633E+03   -0.18692E-05   -0.65359E-06  4080   0.182E-02
   1 F= -.84479778E+03 E0= -.84479778E+03  d E =-.810850E-32
  in kB      -1.26004    -1.13966     0.45996    -0.02069     0.21414     0.49525
  largest force 7.8 meV/Å
point 5
DAV:  14    -0.844797840354E+03    0.13228E-07   -0.98109E-07  2640   0.722E-03
   1 F= -.84479784E+03 E0= -.84479784E+03  d E =-.749914E-28
  in kB      -1.14342    -1.08574     0.64652     0.02763     0.19535     0.45205
  largest force 5.1 meV/Å
point 6
DAV:  14    -0.844797777771E+03    0.62535E-06   -0.30774E-07  2768   0.463E-03
   1 F= -.84479778E+03 E0= -.84479778E+03  d E =-.397669E-26
  in kB      -1.07234    -1.03405     0.78347     0.02851     0.18097     0.40084
  largest force 6.6 meV/Å
point 7
DAV:  14    -0.844797841969E+03   -0.90426E-07   -0.49130E-07  2640   0.551E-03
   1 F= -.84479784E+03 E0= -.84479784E+03  d E =-.599533E-27
  in kB      -1.14073    -1.07885     0.67357     0.02201     0.19046     0.43360
  largest force 6.5 meV/Å
point 8
DAV:  15    -0.844796993863E+03   -0.77827E-06   -0.12653E-06  2712   0.837E-03
   1 F= -.84479699E+03 E0= -.84479699E+03  d E =-.100190E-31
  in kB      -1.45370    -1.28268     0.21100    -0.05049     0.24125     0.53013
  largest force 18.0 meV/Å
point 9
DAV:  14    -0.844797848641E+03   -0.73444E-07   -0.11340E-06  2904   0.786E-03
   1 F= -.84479785E+03 E0= -.84479785E+03  d E =-.342322E-28
  in kB      -1.22990    -1.13556     0.57397     0.00233     0.20672     0.45863
  largest force 4.5 meV/Å
point 10
DAV:  14    -0.844797847402E+03   -0.14188E-08   -0.22093E-08  2424   0.111E-03
   1 F= -.84479785E+03 E0= -.84479785E+03  d E =-.345636E-28
  in kB      -1.22310    -1.13006     0.57554     0.00295     0.20645     0.45852
  largest force 2.9 meV/Å
```

The last point's cell, positions and forces are:

```
  volume of cell :      948.65
      direct lattice vectors                 reciprocal lattice vectors
     7.821202100  0.007917100 -0.005160300     0.127845903  0.036714690  0.038625417
    -2.390502700  8.324662700 -0.000555000    -0.000103701  0.120097014  0.027082164
    -3.457351100 -3.288363000 14.569147600     0.000045278  0.000017579  0.068652908

 POSITION                                       TOTAL-FORCE (eV/Angst)
 -----------------------------------------------------------------------------------
      0.26645      2.46220      9.95681        -0.000404     -0.000213     -0.000409
      1.01171      6.71178      4.44607        -0.000632      0.000407      0.000378
      1.83706      0.37585     12.46532         0.000681     -0.000525     -0.000760
      1.69895      0.35076      4.58609        -0.001516     -0.000668      0.000187
     -0.71698      2.00872      4.87939         0.000075     -0.000020     -0.000406
      4.44759     -1.21940      9.58026        -0.000332      0.000190     -0.000479
      0.39525      2.64674     12.67193         0.000339     -0.000328     -0.001225
      1.51756      4.56611     11.10777        -0.000243      0.000100     -0.000314
      0.86195      6.49803      1.78901        -0.001040      0.000188      0.001231
      1.90239      0.40617      1.97451        -0.000341     -0.000135      0.001012
     -3.18096     -1.35166     12.66287        -0.000828      0.000426     -0.001159
     -0.94408      2.16634      1.74835         0.000261      0.000295      0.000438
      2.02674      0.45281      9.84894        -0.000234     -0.000339      0.000466
      2.16354      2.98154      4.46399        -0.000435     -0.000668      0.000756
      1.61710     -2.11863      9.98119        -0.000401      0.000297      0.000423
     -0.03202      4.12922      3.34783        -0.000576      0.000693      0.000137
     -1.87390      5.97602      4.83497        -0.000532      0.000080      0.000198
      3.22378      3.14278      9.57417        -0.000597     -0.000293     -0.000066
      1.90458     -2.24153     12.64123         0.000247      0.000684     -0.001218
     -3.70875      0.96715     11.36777        -0.000138     -0.000244     -0.000821
     -1.92837      5.81064      1.72479         0.000727      0.000567      0.000736
      1.88335      3.09348      1.74343        -0.000029     -0.000520      0.001066
     -4.54062      3.34113     12.74426        -0.000373     -0.000306     -0.001196
     -0.34705     -0.28906      3.06765         0.000032     -0.000006      0.000293
      2.44203     -1.58724      7.21230        -0.000052     -0.000099      0.000549
     -3.55389      1.10824     14.49512        -0.000586     -0.000232     -0.000555
      4.54798      1.15384      3.36866         0.000125      0.000078     -0.000223
     -0.83686     -0.32916     11.08928        -0.000091     -0.000242     -0.000152
      1.30788      2.33355      7.21531        -0.000361      0.000114      0.000377
      1.41310      4.82595     14.50325        -0.000101     -0.000245     -0.000787
      3.26736      5.37869      3.18127         0.000075     -0.000021      0.000558
     -1.95194      3.87932     11.23685        -0.000023      0.000095     -0.000863
      0.65180      2.16910      3.19484        -0.000406      0.000249     -0.000441
      3.01648     -1.03120     11.24288         0.000446     -0.000930      0.000278
     -1.21982     -0.51176      6.35693         0.000758     -0.000053     -0.000215
      4.96193      1.30735      8.06992         0.002694      0.000524      0.000842
     -0.75024      6.90053      3.18320        -0.000310     -0.000590     -0.000495
      1.96865      2.53982     11.24231        -0.000091      0.000199      0.000654
     -2.35028      3.71332      6.38085         0.001643      0.000292      0.000793
      3.67776      5.42815      8.05452         0.002567      0.001200      0.000414
 -----------------------------------------------------------------------------------
    total drift:                               -0.004388      0.001928      0.005767
```

Strain 4 is ε₄ = 1.5%.

```
point 1
DAV:  12    -0.844786786270E+03    0.17894E-05   -0.15966E-06  3280   0.102E-02
   1 F= -.84478679E+03 E0= -.84478679E+03  d E =-.164673E-31
  in kB      -2.58027    -1.19063    -1.58900     0.79288    -4.38958    -0.45850
  largest force 159.2 meV/Å
point 2
DAV:  11    -0.844797593443E+03    0.24834E-06   -0.32254E-06  3632   0.187E-02
   1 F= -.84479759E+03 E0= -.84479759E+03  d E =-.170920E-18
  in kB      -2.28515    -1.81671    -1.95098     0.27883    -1.89016     0.11669
  largest force 18.2 meV/Å
point 3
DAV:   9    -0.844797870318E+03    0.16765E-06   -0.11277E-05  4824   0.252E-02
   1 F= -.84479787E+03 E0= -.84479787E+03  d E =-.262095E-16
  in kB      -2.41942    -1.92392    -2.16155     0.29394    -1.81937     0.29376
  largest force 15.2 meV/Å
point 4
DAV:   9    -0.844797821998E+03    0.28278E-06   -0.24229E-06  3184   0.117E-02
   1 F= -.84479782E+03 E0= -.84479782E+03  d E =-.644420E-15
  in kB      -2.45921    -1.94174    -2.20268     0.29285    -1.86691     0.28695
  largest force 11.7 meV/Å
point 5
DAV:  14    -0.844797946518E+03    0.53886E-07   -0.18892E-07  2640   0.387E-03
   1 F= -.84479795E+03 E0= -.84479795E+03  d E =-.171112E-13
  in kB      -2.47642    -1.99181    -2.18892     0.26705    -1.90300     0.21912
  largest force 5.5 meV/Å
point 6
DAV:  14    -0.844797971598E+03    0.35754E-07   -0.97732E-08  2568   0.264E-03
   1 F= -.84479797E+03 E0= -.84479797E+03  d E =-.776911E-13
  in kB      -2.49009    -2.00365    -2.17726     0.27839    -1.89603     0.23009
  largest force 2.9 meV/Å
point 7
DAV:  14    -0.844797973731E+03   -0.48865E-07   -0.93559E-08  2424   0.218E-03
   1 F= -.84479797E+03 E0= -.84479797E+03  d E =-.887392E-13
  in kB      -2.49372    -1.99975    -2.19838     0.27112    -1.88468     0.24858
  largest force 1.8 meV/Å
point 8
DAV:  14    -0.844797973954E+03   -0.76761E-08   -0.42706E-09  2400   0.499E-04
   1 F= -.84479797E+03 E0= -.84479797E+03  d E =-.102100E-12
  in kB      -2.49378    -1.99993    -2.19844     0.27117    -1.88454     0.24868
  largest force 1.0 meV/Å
```

The last point's cell, positions and forces are:

```
  volume of cell :      958.18
      direct lattice vectors                 reciprocal lattice vectors
     7.821202100  0.007878000 -0.005153000     0.127845903  0.036429946  0.037965938
    -2.390502700  8.324658500  0.061874400    -0.000103701  0.119902673  0.025912073
    -3.457351100 -3.177990700 14.691648000     0.000045278 -0.000492197  0.067970070

 POSITION                                       TOTAL-FORCE (eV/Angst)
 -----------------------------------------------------------------------------------
      0.28850      2.54843     10.08299         0.000116      0.000080     -0.000291
      0.98881      6.73329      4.54017         0.000040      0.000164     -0.000296
      1.85051      0.45079     12.56730         0.000107     -0.000582     -0.000058
      1.67641      0.36984      4.62586         0.000317     -0.000068     -0.000099
     -0.74052      2.04033      4.94392        -0.000058     -0.000604     -0.000159
      4.47353     -1.14079      9.67377         0.000278      0.000018     -0.000322
      0.43293      2.75024     12.80592        -0.000229      0.000020      0.000046
      1.55266      4.65585     11.22217         0.000245     -0.000104      0.000077
      0.82831      6.50781      1.87244         0.000207     -0.000317      0.000058
      1.88869      0.43233      2.01988        -0.000360     -0.000661      0.000233
     -3.17025     -1.25365     12.77294        -0.000313      0.000345      0.000150
     -0.95256      2.17357      1.79150        -0.000278     -0.000230      0.000057
      2.04938      0.54429      9.95421         0.000208      0.000042      0.000183
      2.12992      3.00329      4.54046        -0.000100      0.000281     -0.000185
      1.63889     -2.02378     10.06241        -0.000354     -0.000065      0.000148
     -0.06782      4.14588      3.41049        -0.000071     -0.000169     -0.000247
     -1.89734      6.01363      4.93585         0.000286      0.000048      0.000307
      3.24759      3.21147      9.68902        -0.000505     -0.000200     -0.000016
      1.92969     -2.17155     12.72010         0.000096      0.000475     -0.000352
     -3.69092      1.05619     11.48310        -0.000121     -0.000281      0.000028
     -1.94836      5.83295      1.80916         0.000051     -0.000299      0.000005
      1.86628      3.12600      1.81959        -0.000049     -0.000143      0.000397
     -4.52130      3.43337     12.87365         0.000565      0.000321      0.000067
     -0.36689     -0.26857      3.09911         0.000227     -0.000254      0.000186
      2.44532     -1.53341      7.26992        -0.000082      0.000163     -0.000124
     -3.58575      1.21804     14.66403         0.000305     -0.000247      0.000236
      4.52646      1.19400      3.42730        -0.000033      0.000016     -0.000077
     -0.81907     -0.25673     11.18668        -0.000067     -0.000308      0.000058
      1.30429      2.39129      7.31750        -0.000071      0.000227     -0.000018
      1.44130      4.93659     14.67761        -0.000130      0.000091     -0.000058
      3.24252      5.41186      3.27614         0.000391     -0.000015     -0.000157
     -1.92730      3.95703     11.35921        -0.000302      0.000169      0.000244
      0.62820      2.18981      3.25849         0.000074      0.000124     -0.000992
      3.03822     -0.94303     11.33452         0.000208     -0.000455      0.000599
     -1.22629     -0.45330      6.41695        -0.000505      0.000670      0.000545
      4.97309      1.35668      8.16205        -0.000089      0.000790     -0.000081
     -0.77279      6.92077      3.27380         0.000401     -0.000008      0.000055
      1.99374      2.62985     11.36649        -0.000260     -0.000197      0.000123
     -2.36131      3.76737      6.47450        -0.000121      0.000290     -0.000040
      3.69047      5.48495      8.17903        -0.000023      0.000873     -0.000229
 -----------------------------------------------------------------------------------
    total drift:                               -0.002788     -0.000256     -0.002930
```

Strain 4 reversed is ε₄ = −1.5%.

```
point 1
DAV:  12    -0.844786036476E+03    0.85690E-06   -0.13001E-06  3256   0.943E-03
   1 F= -.84478604E+03 E0= -.84478604E+03  d E =-.471921E-40
  in kB      -1.42975    -2.72331    -2.11795    -0.71778     4.37644     0.36886
  largest force 159.9 meV/Å
point 2
DAV:   9    -0.844797122845E+03   -0.79512E-06   -0.19366E-05  6096   0.288E-02
   1 F= -.84479712E+03 E0= -.84479712E+03  d E =-.727202E-34
  in kB      -1.62858    -2.15084    -1.62563    -0.23846     1.87015    -0.29943
  largest force 21.5 meV/Å
point 3
DAV:   9    -0.844797302727E+03   -0.64720E-06   -0.10571E-05  4944   0.192E-02
   1 F= -.84479730E+03 E0= -.84479730E+03  d E =-.237901E-30
  in kB      -1.51132    -2.09989    -1.58618    -0.26997     1.83612    -0.36186
  largest force 14.9 meV/Å
point 4
DAV:   9    -0.844797287242E+03    0.16107E-06   -0.10266E-05  4680   0.159E-02
   1 F= -.84479729E+03 E0= -.84479729E+03  d E =-.130821E-25
  in kB      -1.52970    -2.12573    -1.63129    -0.27633     1.90235    -0.33391
  largest force 16.2 meV/Å
point 5
DAV:  14    -0.844797328704E+03   -0.12960E-06   -0.13240E-07  2640   0.271E-03
   1 F= -.84479733E+03 E0= -.84479733E+03  d E =-.138242E-17
  in kB      -1.59323    -2.11052    -1.64955    -0.25032     1.89482    -0.33446
  largest force 4.8 meV/Å
point 6
DAV:  14    -0.844797352312E+03    0.11009E-06   -0.33045E-07  2592   0.530E-03
   1 F= -.84479735E+03 E0= -.84479735E+03  d E =-.144222E-14
  in kB      -1.57118    -2.08611    -1.63271    -0.24738     1.87370    -0.33609
  largest force 4.9 meV/Å
point 7
DAV:  14    -0.844797364994E+03   -0.46195E-07   -0.80717E-08  2496   0.203E-03
   1 F= -.84479736E+03 E0= -.84479736E+03  d E =-.220006E-14
  in kB      -1.58719    -2.11128    -1.64826    -0.24758     1.88461    -0.33838
  largest force 2.0 meV/Å
point 8
DAV:  14    -0.844797365247E+03   -0.38999E-08   -0.57441E-09  2400   0.679E-04
   1 F= -.84479737E+03 E0= -.84479737E+03  d E =-.256647E-14
  in kB      -1.58711    -2.11078    -1.64761    -0.24762     1.88467    -0.33821
  largest force 1.5 meV/Å
```

The last point's cell, positions and forces are:

```
  volume of cell :      958.18
      direct lattice vectors                 reciprocal lattice vectors
     7.821202100  0.007956200 -0.005271800     0.127845903  0.037003566  0.038516690
    -2.390502700  8.324666900 -0.062995600    -0.000103701  0.120304866  0.027713629
    -3.457351100 -3.398735300 14.740973400     0.000045278  0.000527357  0.067970334

 POSITION                                       TOTAL-FORCE (eV/Angst)
 -----------------------------------------------------------------------------------
      0.30839      2.39870     10.02371        -0.000302      0.000101     -0.000005
      0.97688      6.67945      4.45012        -0.000366     -0.000355     -0.000016
      1.85460      0.29897     12.54851         0.000154      0.000096     -0.000145
      1.65698      0.31121      4.64574        -0.000774     -0.000164      0.000227
     -0.73690      1.95362      4.92854        -0.000170      0.000117      0.000804
      4.46918     -1.27572      9.66991         0.000702      0.000427     -0.000787
      0.43573      2.58602     12.73992         0.000320      0.000105      0.000335
      1.57329      4.49760     11.17869        -0.000103      0.000183     -0.000019
      0.81803      6.43762      1.79577        -0.000379      0.000207     -0.000098
      1.89081      0.36586      2.03935         0.000202      0.000642     -0.000106
     -3.14287     -1.41864     12.76529        -0.000141      0.000248     -0.000080
     -0.98770      2.13224      1.78688        -0.000015      0.000088     -0.000151
      2.05968      0.37358      9.93833         0.000010     -0.000120     -0.000271
      2.14247      2.94239      4.47851         0.000388     -0.000714     -0.000372
      1.64728     -2.20019     10.09450        -0.000289      0.000750      0.000411
     -0.07807      4.08631      3.39768        -0.000367      0.000126      0.000411
     -1.91232      5.92983      4.83736        -0.000355      0.000197     -0.000160
      3.25654      3.07838      9.64032         0.000714      0.000253     -0.000406
      1.96531     -2.31715     12.76472         0.000056     -0.000088     -0.000080
     -3.68306      0.89484     11.46767         0.000029      0.000043     -0.000297
     -1.96651      5.79102      1.71161        -0.000450     -0.000275      0.000657
      1.80754      3.05925      1.75041        -0.000306      0.000159      0.000081
     -4.50347      3.24877     12.83214        -0.000167     -0.000126     -0.000072
     -0.37798     -0.31903      3.10657        -0.000384     -0.000112      0.000069
      2.44289     -1.64105      7.30247         0.000205     -0.000145     -0.000054
     -3.61850      0.97230     14.64808         0.000172      0.000431      0.000313
      4.52817      1.08851      3.44113         0.000036      0.000144     -0.000013
     -0.81577     -0.37272     11.16289        -0.000119      0.000079      0.000041
      1.31189      2.28740      7.25751         0.000266     -0.000397     -0.000601
      1.47489      4.74795     14.59024        -0.000115      0.000241     -0.000054
      3.23522      5.33552      3.17637        -0.000073      0.000288     -0.000120
     -1.92056      3.81161     11.31415         0.000074     -0.000010     -0.000187
      0.61238      2.13243      3.22793        -0.000328     -0.000157      0.000375
      3.05010     -1.10658     11.34632         0.000252     -0.000396     -0.000777
     -1.22132     -0.57499      6.43371         0.000021     -0.000734      0.000718
      4.96997      1.26528      8.13286         0.000484     -0.000452     -0.000400
     -0.78880      6.86260      3.18750        -0.000336     -0.000085     -0.000803
      2.00976      2.46844     11.31233         0.000230      0.000613      0.000389
     -2.35498      3.65864      6.41569         0.000078     -0.001175      0.000999
      3.68807      5.37818      8.09658         0.001145     -0.000036      0.000243
 -----------------------------------------------------------------------------------
    total drift:                               -0.001185     -0.003386     -0.003565
```

Strain 5 is ε₅ = 1.5%.

```
point 1
DAV:  10    -0.844780145095E+03    0.16310E-05   -0.25680E-06  3360   0.140E-02
   1 F= -.84478015E+03 E0= -.84478015E+03  d E =-.120419E-51
  in kB      -1.95804    -1.33689    -0.98381    -0.52099    -0.39554    -5.77229
  largest force 193.4 meV/Å
point 2
DAV:  13    -0.844800956432E+03   -0.80587E-06   -0.12518E-06  3352   0.106E-02
   1 F= -.84480096E+03 E0= -.84480096E+03  d E =-.803048E-27
  in kB      -2.03911    -1.72914    -2.02236    -0.14010     0.20729    -1.03925
  largest force 23.4 meV/Å
point 3
DAV:   9    -0.844801529039E+03    0.18814E-05   -0.15510E-06  3400   0.184E-02
   1 F= -.84480153E+03 E0= -.84480153E+03  d E =-.463704E-21
  in kB      -2.69461    -2.35923    -2.95576    -0.19080     0.33908    -0.82009
  largest force 12.7 meV/Å
point 4
DAV:  18    -0.844770102386E+03   -0.70264E-06   -0.65088E-07  2808   0.641E-03
   1 F= -.84477010E+03 E0= -.84477010E+03  d E =-.235484E-30
  in kB      -4.51132    -3.94696    -6.10519    -0.45193     0.99008     0.28724
  largest force 116.6 meV/Å
point 5
DAV:  16    -0.844800618813E+03    0.69859E-06   -0.10894E-06  3288   0.833E-03
   1 F= -.84480062E+03 E0= -.84480062E+03  d E =-.322765E-21
  in kB      -2.78721    -2.35169    -3.22802    -0.22375     0.42536    -0.67433
  largest force 22.3 meV/Å
point 6
DAV:  14    -0.844801495212E+03    0.47885E-06   -0.57902E-07  2688   0.550E-03
   1 F= -.84480150E+03 E0= -.84480150E+03  d E =-.188353E-18
  in kB      -2.55661    -2.14625    -2.85039    -0.20808     0.34382    -0.86865
  largest force 10.1 meV/Å
point 7
DAV:  14    -0.844801590274E+03   -0.17455E-06   -0.72121E-07  2640   0.694E-03
   1 F= -.84480159E+03 E0= -.84480159E+03  d E =-.699942E-18
  in kB      -2.56207    -2.16103    -2.85069    -0.20068     0.33246    -0.88677
  largest force 9.4 meV/Å
point 8
DAV:  14    -0.844801671109E+03    0.93860E-08   -0.67679E-08  2616   0.199E-03
   1 F= -.84480167E+03 E0= -.84480167E+03  d E =-.328828E-18
  in kB      -2.53923    -2.14235    -2.77802    -0.19389     0.32876    -0.88235
  largest force 5.5 meV/Å
point 9
DAV:  14    -0.844801726000E+03    0.69173E-07   -0.85264E-08  2592   0.213E-03
   1 F= -.84480173E+03 E0= -.84480173E+03  d E =-.274708E-18
  in kB      -2.47938    -2.11089    -2.69712    -0.18570     0.32102    -0.88514
  largest force 3.1 meV/Å
point 10
DAV:  14    -0.844801725891E+03    0.22410E-08   -0.30672E-09  2400   0.489E-04
   1 F= -.84480173E+03 E0= -.84480173E+03  d E =-.352216E-18
  in kB      -2.48013    -2.11176    -2.69748    -0.18586     0.32112    -0.88512
  largest force 2.7 meV/Å
```

The last point's cell, positions and forces are:

```
  volume of cell :      958.18
      direct lattice vectors                 reciprocal lattice vectors
     7.821163000  0.007917100  0.053446600     0.127566285  0.036714690  0.037282416
    -2.390506900  8.324662700 -0.018489400    -0.000304803  0.120097014  0.026813628
    -3.346978800 -3.288363000 14.690380600    -0.000464496  0.000017579  0.067969863

 POSITION                                       TOTAL-FORCE (eV/Angst)
 -----------------------------------------------------------------------------------
      0.36443      2.47170     10.06503        -0.000105      0.000264     -0.000685
      1.02858      6.71300      4.48955        -0.000632     -0.000066      0.000570
      1.90996      0.36679     12.59066        -0.000079      0.000267     -0.000092
      1.71560      0.34740      4.63353         0.000105     -0.000282      0.000789
     -0.68657      1.99467      4.92707        -0.000908     -0.000541      0.001382
      4.52937     -1.20754      9.70754         0.000858     -0.001261     -0.001715
      0.47852      2.66031     12.78748         0.000055     -0.000348      0.000197
      1.62400      4.56991     11.22855         0.000128      0.001135     -0.001105
      0.88347      6.47403      1.82641        -0.000272     -0.000415      0.000459
      1.94652      0.40460      2.02838        -0.000635     -0.000087      0.000163
     -3.09650     -1.34273     12.74792         0.000009     -0.000057     -0.000260
     -0.92069      2.16080      1.78020        -0.000982     -0.000010     -0.000383
      2.11466      0.45462      9.97981         0.000369     -0.000048     -0.001025
      2.18184      2.97780      4.50889         0.000399      0.000363      0.000621
      1.70389     -2.11362     10.10746        -0.000041     -0.000026     -0.000601
     -0.02781      4.11961      3.39887        -0.000851      0.000522      0.001005
     -1.85727      5.97634      4.86252        -0.000187     -0.001279      0.001380
      3.31323      3.14014      9.69830         0.001521      0.000374     -0.001496
      2.00999     -2.25647     12.77528         0.000863      0.000128     -0.000575
      4.19389      0.97734     11.50597         0.000651      0.000719     -0.000061
     -1.90316      5.82499      1.73553        -0.000524     -0.000635      0.000035
      1.88427      3.10607      1.77925         0.000018      0.000173      0.000039
     -4.45850      3.32837     12.82727         0.000515     -0.001094      0.000699
     -0.32087     -0.28599      3.09618        -0.000347      0.000144      0.000392
      2.49957     -1.58822      7.30669         0.000244     -0.000231      0.000569
     -3.44999      1.10351     14.61346        -0.000646     -0.000249      0.000583
      4.57737      1.14408      3.48174        -0.000442     -0.000134      0.000353
     -0.75717     -0.31659     11.15486         0.000340      0.000730     -0.000362
      1.36236      2.34083      7.29261         0.000319     -0.000561     -0.000382
      1.52579      4.83237     14.65754         0.000747      0.000096     -0.000437
      3.29076      5.37600      3.23907        -0.000026      0.000003      0.000518
     -1.86645      3.88323     11.33308         0.000498     -0.000265     -0.000832
      0.67078      2.16716      3.23334         0.000618     -0.000038      0.000176
      3.10286     -1.03056     11.37892        -0.000681     -0.000382      0.000104
     -1.16820     -0.51821      6.41295        -0.001048      0.000443      0.001608
      5.02557      1.31378      8.18655         0.001967     -0.000111     -0.000878
     -0.72799      6.89977      3.21175         0.000828      0.000426     -0.000387
      2.05802      2.54104     11.36646        -0.000895     -0.000437     -0.000427
     -2.30249      3.71337      6.41985        -0.001514      0.000422      0.001442
      3.74399      5.42991      8.17161        -0.000235      0.002349     -0.001381
 -----------------------------------------------------------------------------------
    total drift:                               -0.006279     -0.002363      0.003003
```

Strain 5 reversed is ε₅ = −1.5%.

```
point 1
DAV:  10    -0.844780294945E+03    0.41851E-06   -0.25183E-06  3360   0.153E-02
   1 F= -.84478029E+03 E0= -.84478029E+03  d E =-.375484E-23
  in kB      -1.86182    -2.72546    -2.61393     0.57774     0.43205     5.71144
  largest force 181.6 meV/Å
point 2
DAV:  12    -0.844801620537E+03   -0.36372E-06   -0.72651E-06  4256   0.172E-02
   1 F= -.84480162E+03 E0= -.84480162E+03  d E =-.758729E-39
  in kB      -1.69545    -2.31237    -1.38024     0.23142    -0.18935     1.00656
  largest force 26.3 meV/Å
point 3
DAV:   9    -0.844802070527E+03    0.70563E-06   -0.92382E-06  4552   0.315E-02
   1 F= -.84480207E+03 E0= -.84480207E+03  d E =-.260497E-32
  in kB      -1.66799    -2.12962    -1.19111     0.25656    -0.33368     0.80628
  largest force 11.3 meV/Å
point 4
DAV:   9    -0.844802235399E+03   -0.81316E-07   -0.63683E-06  3880   0.139E-02
   1 F= -.84480224E+03 E0= -.84480224E+03  d E =-.121864E-24
  in kB      -1.70162    -2.13207    -1.23375     0.24342    -0.29831     0.87605
  largest force 11.3 meV/Å
point 5
DAV:  14    -0.844802200479E+03    0.32021E-07   -0.13946E-07  2616   0.335E-03
   1 F= -.84480220E+03 E0= -.84480220E+03  d E =-.596904E-18
  in kB      -1.73484    -2.17592    -1.30091     0.24197    -0.27389     0.92508
  largest force 4.1 meV/Å
point 6
DAV:  14    -0.844802234939E+03   -0.74942E-07   -0.98470E-08  2592   0.269E-03
   1 F= -.84480223E+03 E0= -.84480223E+03  d E =-.475521E-16
  in kB      -1.72924    -2.13339    -1.26298     0.24176    -0.29811     0.89522
  largest force 2.4 meV/Å
point 7
DAV:  14    -0.844802235109E+03   -0.34008E-07   -0.42010E-09  2400   0.501E-04
   1 F= -.84480224E+03 E0= -.84480224E+03  d E =-.426058E-15
  in kB      -1.72842    -2.13289    -1.26207     0.24135    -0.29840     0.89469
  largest force 2.5 meV/Å
```

The last point's cell, positions and forces are:

```
  volume of cell :      958.18
      direct lattice vectors                 reciprocal lattice vectors
     7.821241200  0.007917100 -0.063871400     0.128139904  0.036714690  0.039200212
    -2.390498500  8.324662700  0.017368200     0.000097389  0.120097014  0.026812073
    -3.567723400 -3.288363000 14.742240800     0.000555057  0.000017579  0.067970542

 POSITION                                       TOTAL-FORCE (eV/Angst)
 -----------------------------------------------------------------------------------
      0.23325      2.47725     10.04180        -0.000186     -0.000441     -0.000083
      0.93745      6.69776      4.50080        -0.000149      0.000373     -0.000127
      1.79262      0.38158     12.52408         0.000979     -0.000892     -0.000472
      1.61853      0.33312      4.63843        -0.000140     -0.000083     -0.000128
     -0.79053      1.99956      4.94446         0.000159     -0.000201      0.000016
      4.41223     -1.20843      9.63622         0.001136      0.000164     -0.001145
      0.38901      2.67292     12.75821        -0.000650      0.000342     -0.000381
      1.50331      4.58341     11.17773        -0.000176     -0.000106     -0.000320
      0.76454      6.47199      1.84115        -0.000530      0.000240      0.000465
      1.83776      0.39483      2.03308        -0.000222     -0.000263      0.000478
     -3.21833     -1.32832     12.79425        -0.001264      0.000407      0.000398
     -1.01530      2.14190      1.79303         0.000069      0.000238      0.000217
      1.99437      0.46223      9.91326         0.000086      0.000244      0.000320
      2.08989      2.96937      4.50952        -0.000376      0.000063      0.000061
      1.58110     -2.11125     10.05159        -0.000491      0.000862      0.000429
     -0.12053      4.11138      3.40442        -0.000044     -0.000014      0.000083
     -1.95363      5.96767      4.90904        -0.000564     -0.000232      0.000352
      3.19152      3.15108      9.63298        -0.000333     -0.000044      0.000402
      1.88318     -2.23243     12.71100        -0.000290      0.000721     -0.000507
     -3.74746      0.98117     11.49917        -0.000492     -0.000368     -0.000225
     -2.01113      5.80151      1.78313         0.000574      0.000545      0.000201
      1.79244      3.07889      1.79060        -0.000057      0.000335      0.000094
     -4.56684      3.34939     12.88187         0.000153      0.001391     -0.001012
     -0.42178     -0.29979      3.10831         0.000107      0.000207      0.000213
      2.38737     -1.58391      7.26697         0.000080     -0.000260     -0.000047
     -3.75079      1.08677     14.69964        -0.000765      0.000534      0.000144
      4.47890      1.14045      3.38488         0.000081      0.000172      0.000233
     -0.87932     -0.31353     11.19387        -0.000241     -0.000517      0.000036
      1.25207      2.33923      7.28088         0.000130     -0.000063     -0.000233
      1.38788      4.84938     14.60905         0.000159      0.000736     -0.000415
      3.18821      5.37228      3.21121        -0.000317     -0.000017      0.000549
     -1.98237      3.88418     11.34329        -0.000026      0.000451     -0.000894
      0.57082      2.15428      3.25162        -0.000349     -0.000155     -0.000518
      2.98483     -1.02000     11.30340         0.000648      0.000452      0.000832
     -1.28122     -0.50875      6.43767         0.001058     -0.001539     -0.001597
      4.91556      1.31073      8.10782         0.000631     -0.001574      0.001624
     -0.83227      6.88354      3.24920        -0.000540     -0.000276     -0.000283
      1.94562      2.55615     11.31335         0.000674      0.000778      0.000632
     -2.41476      3.71427      6.46855         0.001105     -0.001450     -0.000911
      3.63379      5.43386      8.10400         0.000375     -0.000761      0.001520
 -----------------------------------------------------------------------------------
    total drift:                                0.002043     -0.003580     -0.003942
```

Strain 6 is ε₆ = 1.5%.

```
point 1
DAV:  10    -0.844788587338E+03    0.15836E-05   -0.21212E-06  3360   0.147E-02
   1 F= -.84478859E+03 E0= -.84478859E+03  d E =-.149428E-38
  in kB      -2.22677    -1.44202    -2.34516    -3.90294     0.78320    -0.58008
  largest force 162.5 meV/Å
point 2
DAV:  25    -0.844800618765E+03    0.13950E-05   -0.23170E-06  2992   0.152E-02
   1 F= -.84480062E+03 E0= -.84480062E+03  d E =-.172948E-21
  in kB      -2.21358    -1.96092    -1.72199    -1.30035     0.27146    -0.23811
  largest force 27.5 meV/Å
point 3
DAV:  10    -0.844800436983E+03   -0.13038E-05   -0.16587E-06  3312   0.105E-02
   1 F= -.84480044E+03 E0= -.84480044E+03  d E =-.119523E-19
  in kB      -2.29182    -2.31032    -1.78630    -0.93376     0.22695    -0.21633
  largest force 14.2 meV/Å
point 4
DAV:   9    -0.844800870577E+03    0.13602E-05   -0.27702E-06  3424   0.147E-02
   1 F= -.84480087E+03 E0= -.84480087E+03  d E =-.110640E-17
  in kB      -2.28953    -2.30905    -1.79989    -1.18892     0.27639    -0.27205
  largest force 6.7 meV/Å
point 5
DAV:  14    -0.844800768688E+03   -0.13242E-06   -0.27806E-07  2640   0.489E-03
   1 F= -.84480077E+03 E0= -.84480077E+03  d E =-.396865E-16
  in kB      -2.37281    -2.43647    -1.88374    -1.18501     0.26726    -0.25880
  largest force 8.8 meV/Å
point 6
DAV:  14    -0.844800859120E+03   -0.71355E-07   -0.10258E-07  2472   0.298E-03
   1 F= -.84480086E+03 E0= -.84480086E+03  d E =-.132081E-14
  in kB      -2.38438    -2.37619    -1.89987    -1.19529     0.26388    -0.24010
  largest force 3.6 meV/Å
point 7
DAV:  14    -0.844800886113E+03    0.22104E-07   -0.11513E-07  2592   0.219E-03
   1 F= -.84480089E+03 E0= -.84480089E+03  d E =-.143703E-13
  in kB      -2.38815    -2.35186    -1.90118    -1.22102     0.27141    -0.25085
  largest force 3.4 meV/Å
point 8
DAV:  14    -0.844800873937E+03    0.53900E-07   -0.72876E-08  2400   0.216E-03
   1 F= -.84480087E+03 E0= -.84480087E+03  d E =-.447479E-13
  in kB      -2.38464    -2.36683    -1.89641    -1.20910     0.26599    -0.24720
  largest force 1.6 meV/Å
point 9
DAV:  14    -0.844800874007E+03   -0.28958E-08   -0.45057E-09  2400   0.539E-04
   1 F= -.84480087E+03 E0= -.84480087E+03  d E =-.938593E-13
  in kB      -2.38384    -2.36630    -1.89655    -1.20940     0.26582    -0.24700
  largest force 1.4 meV/Å
```

The last point's cell, positions and forces are:

```
  volume of cell :      958.18
      direct lattice vectors                 reciprocal lattice vectors
     7.821261500  0.066576100 -0.005212400     0.127577719  0.035757857  0.038239162
    -2.328067700  8.306733900 -0.000560600    -0.001004485  0.120104548  0.026811342
    -3.482013800 -3.314293100 14.716310700     0.000045149  0.000017240  0.067966379

 POSITION                                       TOTAL-FORCE (eV/Angst)
 -----------------------------------------------------------------------------------
      0.30078      2.50882     10.05843         0.000367      0.000231     -0.000306
      1.05468      6.68554      4.49288        -0.000043      0.000216     -0.000396
      1.84147      0.40810     12.54896         0.000064     -0.000012     -0.000214
      1.67500      0.33370      4.63836         0.000117      0.000381     -0.000113
     -0.71974      1.98361      4.93643         0.000192     -0.000185     -0.000115
      4.45555     -1.16722      9.66552         0.000325      0.000460      0.000406
      0.45194      2.71319     12.77702        -0.000128     -0.000156     -0.000238
      1.58515      4.61316     11.19508        -0.000144      0.000261      0.000007
      0.88342      6.43750      1.83151        -0.000503      0.000123      0.000210
      1.90421      0.38919      2.03498        -0.000350      0.000328     -0.000019
     -3.16403     -1.36778     12.76057        -0.000369      0.000037     -0.000122
     -0.95326      2.15612      1.79930        -0.000394     -0.000022      0.000107
      2.05105      0.49056      9.94026        -0.000074      0.000222      0.000027
      2.15953      2.96594      4.51458        -0.000111      0.000235     -0.000236
      1.61742     -2.07661     10.07874        -0.000042      0.000010     -0.000405
     -0.04632      4.11407      3.41447        -0.000624      0.000007      0.000178
     -1.84340      5.95075      4.89150        -0.000053      0.000449      0.000373
      3.26274      3.17613      9.66211         0.000029     -0.000072     -0.000223
      1.92549     -2.20656     12.74412        -0.000261     -0.000099     -0.000066
     -3.69786      0.94534     11.47463        -0.000088     -0.000228     -0.000196
     -1.90004      5.79815      1.75737        -0.000333      0.000380     -0.000160
      1.86462      3.08482      1.79164        -0.000334      0.000686     -0.000171
     -4.49610      3.30570     12.84919        -0.000332     -0.000014      0.000036
     -0.36293     -0.29686      3.10383        -0.000491      0.000193      0.000071
      2.43693     -1.57129      7.28259         0.000617     -0.000554     -0.000287
     -3.58890      1.05328     14.64773        -0.000367      0.000420     -0.000143
      4.54543      1.14462      3.43778        -0.000164     -0.000018      0.000385
     -0.82872     -0.29245     11.16282         0.000034     -0.000317      0.000593
      1.31429      2.35053      7.29379         0.000659     -0.000658     -0.000054
      1.49677      4.86547     14.64091        -0.000831      0.000056     -0.000201
      3.30765      5.35740      3.22182        -0.000152      0.000149     -0.000019
     -1.91573      3.91225     11.34852        -0.000002      0.000087     -0.000497
      0.64222      2.15494      3.24835         0.000125     -0.000134      0.000067
      3.03106     -1.00017     11.33669         0.000109      0.000017     -0.000270
     -1.22122     -0.53001      6.42752         0.001019     -0.000339      0.000260
      4.97201      1.35553      8.14110         0.000852     -0.000702      0.000447
     -0.71425      6.86254      3.23224         0.000115     -0.000324      0.000141
      2.01221      2.57867     11.33721         0.000117     -0.000421     -0.000238
     -2.32811      3.69209      6.44008         0.000811     -0.000281      0.001151
      3.72734      5.46251      8.13845         0.000637     -0.000411      0.000230
 -----------------------------------------------------------------------------------
    total drift:                               -0.000129      0.000417     -0.007167
```

Strain 6 reversed is ε₆ = −1.5%.

```
point 1
DAV:   9    -0.844788148987E+03   -0.15963E-05   -0.69569E-06  4144   0.206E-02
   1 F= -.84478815E+03 E0= -.84478815E+03  d E =-.236911E-29
  in kB      -1.78185    -2.55219    -1.46501     3.94747    -0.72874     0.51623
  largest force 158.0 meV/Å
point 2
DAV:  13    -0.844799515752E+03   -0.24290E-06   -0.23378E-06  3248   0.117E-02
   1 F= -.84479952E+03 E0= -.84479952E+03  d E =-.457504E-36
  in kB      -1.51395    -1.82114    -1.93021     1.23904    -0.23484     0.10641
  largest force 24.3 meV/Å
point 3
DAV:  12    -0.844799398005E+03   -0.12681E-05   -0.87202E-06  5024   0.149E-02
   1 F= -.84479940E+03 E0= -.84479940E+03  d E =-.513481E-23
  in kB      -1.57531    -1.55640    -1.85571     1.27663    -0.28173     0.20880
  largest force 26.7 meV/Å
point 4
DAV:   8    -0.844800071400E+03   -0.48681E-06   -0.11574E-05  5272   0.254E-02
   1 F= -.84480007E+03 E0= -.84480007E+03  d E =-.548538E-20
  in kB      -1.63254    -1.65499    -1.93072     1.34496    -0.26729     0.19947
  largest force 8.3 meV/Å
point 5
DAV:  14    -0.844800044719E+03   -0.15301E-07   -0.15322E-07  2616   0.352E-03
   1 F= -.84480004E+03 E0= -.84480004E+03  d E =-.254196E-17
  in kB      -1.64924    -1.72512    -1.95066     1.31777    -0.26981     0.19169
  largest force 3.9 meV/Å
point 6
DAV:  14    -0.844800086335E+03   -0.11263E-07   -0.13251E-07  2520   0.234E-03
   1 F= -.84480009E+03 E0= -.84480009E+03  d E =-.141323E-16
  in kB      -1.65278    -1.70768    -1.94060     1.27982    -0.26582     0.18339
  largest force 2.4 meV/Å
point 7
DAV:  14    -0.844800104654E+03   -0.25168E-07   -0.81890E-08  2448   0.219E-03
   1 F= -.84480010E+03 E0= -.84480010E+03  d E =-.255325E-16
  in kB      -1.65853    -1.70575    -1.95500     1.28960    -0.26327     0.18840
  largest force 2.2 meV/Å
point 8
DAV:  14    -0.844800104635E+03   -0.11714E-08   -0.53128E-09  2400   0.551E-04
   1 F= -.84480010E+03 E0= -.84480010E+03  d E =-.326717E-16
  in kB      -1.65840    -1.70565    -1.95508     1.28965    -0.26348     0.18827
  largest force 1.4 meV/Å
```

The last point's cell, positions and forces are:

```
  volume of cell :      958.18
      direct lattice vectors                 reciprocal lattice vectors
     7.821142700 -0.050741900 -0.005212400     0.128128471  0.037675654  0.038239163
    -2.452937700  8.342591500 -0.000560600     0.000797071  0.120102991  0.026811343
    -3.432688400 -3.262432900 14.716310700     0.000045412  0.000017920  0.067966379

 POSITION                                       TOTAL-FORCE (eV/Angst)
 -----------------------------------------------------------------------------------
      0.29714      2.44357     10.05005         0.000352     -0.000339      0.000114
      0.91022      6.72258      4.49750        -0.000045      0.000066     -0.000009
      1.86213      0.34362     12.56481         0.000707      0.000072      0.000265
      1.65913      0.34503      4.63380        -0.000605     -0.000169      0.000085
     -0.75860      2.00679      4.93700        -0.000087      0.000488     -0.000291
      4.48607     -1.24735      9.67587         0.000194     -0.000646      0.000180
      0.42150      2.62980     12.77050        -0.000023     -0.000408     -0.000413
      1.54844      4.54485     11.20498         0.000597     -0.000309     -0.000006
      0.76046      6.50296      1.83636        -0.000227      0.000249      0.000263
      1.87705      0.40653      2.02550        -0.000291      0.000565      0.000104
     -3.14877     -1.30046     12.77763         0.000415     -0.000200      0.000260
     -0.98673      2.14522      1.77749         0.000112      0.000185     -0.000121
      2.05905      0.43033      9.95118        -0.000441     -0.000053     -0.000109
      2.11044      2.97926      4.50447        -0.000251      0.000049     -0.000283
      1.66447     -2.14349     10.08111         0.001220     -0.000593     -0.000445
     -0.10536      4.11390      3.39237         0.000279      0.000917      0.000180
     -1.96940      5.99095      4.88116        -0.000445      0.000093     -0.000425
      3.24572      3.11422      9.66760         0.000417     -0.000036      0.000028
      1.97349     -2.28013     12.74244         0.000012     -0.000386     -0.000078
     -3.67618      1.00785     11.47643         0.000335     -0.000106     -0.000151
     -2.01722      5.82660      1.76265        -0.000366     -0.000662      0.001106
      1.80707      3.09806      1.77788         0.000099     -0.000239      0.000544
     -4.52507      3.37607     12.85764         0.000096     -0.000058     -0.000584
     -0.38111     -0.28989      3.10238        -0.000346      0.000015     -0.000125
      2.44994     -1.60299      7.29104        -0.000360      0.000418      0.000065
     -3.62152      1.13328     14.66596         0.000862      0.000277     -0.000305
      4.50774      1.13804      3.43147        -0.000235      0.000490     -0.000837
     -0.80612     -0.33529     11.18317         0.000380      0.000015      0.000158
      1.30103      2.32514      7.28131        -0.000047      0.000240     -0.000216
      1.42805      4.82165     14.62607         0.000038     -0.000358     -0.000224
      3.16870      5.38793      3.22593        -0.001042      0.000412      0.000426
     -1.93067      3.85862     11.33099         0.000452     -0.000291     -0.000105
      0.59705      2.16389      3.23832         0.000189      0.000307     -0.000058
      3.05745     -1.04737     11.34368         0.000277     -0.000105      0.000297
     -1.22863     -0.50043      6.42215        -0.000838      0.000356     -0.000025
      4.97131      1.26699      8.15267        -0.001148      0.000518      0.000462
     -0.84794      6.91799      3.22967         0.000409     -0.000055     -0.000048
      1.99391      2.52246     11.34156         0.000546     -0.000958      0.000370
     -2.38959      3.73363      6.44822        -0.000357     -0.000551      0.000192
      3.65149      5.39972      8.13806        -0.000834      0.000789     -0.000243
 -----------------------------------------------------------------------------------
    total drift:                                0.004064     -0.002872     -0.002739
```

### From the stresses to their changes

With a finite basis, VASP's normal stresses carry an offset, which its energies don't, and which falls as one over the volume. It can be read from any strain that changes the volume, provided that both its cells settled and stayed in the same state. Between the two signs, Simpson's rule gives the work per volume as (σ₊ + 4σ₀ + σ₋)·ε/3, and the excess of that over the rise in energy per volume, divided by the change in relative volume, is the offset.

| strain | work (MPa) | rise in energy (MPa) | change in relative volume | offset (GPa) |
| --- | --- | --- | --- | --- |
| 1 | 4.08 | 0.10 | 0.020 | 0.199 |
| 2 | 4.20 | 0.17 | 0.020 | 0.202 |
| 3 | 3.94 | -0.23 | 0.020 | 0.209 |

Their median, 0.202 GPa, times the unstrained volume over the cell's own, is taken off every normal stress from here on. The values span 0.009 GPa. That leaves the unstrained cell with a stress of 0.007 0.008 -0.004 -0.001 0.003 -0.003 GPa.

Strain 1. Less the offset, the relaxed stress is 0.322 0.092 0.093 0.029 0.026 0.016 GPa, and the opposite strain's -0.332 -0.085 -0.105 -0.032 -0.019 -0.027. Half their difference is 0.327 0.089 0.099 0.031 0.023 0.021 GPa. From the first points, with the atoms clamped, it is 0.873 0.333 0.466 0.038 0.003 0.015 GPa. The atoms relaxed away from where the strain put them. Taking half the difference between the two signs, the root mean square and the largest shift of each element are, in mÅ: F 31.7 and 58.2; Cs 36.2 and 57.1; Po 14.6 and 18.1.

Strain 2. Less the offset, the relaxed stress is 0.093 0.205 0.100 -0.004 -0.002 0.017 GPa, and the opposite strain's -0.079 -0.188 -0.102 0.002 0.005 -0.026. Half their difference is 0.086 0.197 0.101 -0.003 -0.004 0.022 GPa. From the first points, with the atoms clamped, it is 0.334 0.937 0.371 -0.051 -0.047 -0.037 GPa. The atoms relaxed away from where the strain put them. Taking half the difference between the two signs, the root mean square and the largest shift of each element are, in mÅ: F 31.9 and 55.0; Cs 41.8 and 61.9; Po 21.7 and 36.5.

Strain 3. Less the offset, the relaxed stress is 0.106 0.117 0.251 0.016 0.043 -0.004 GPa, and the opposite strain's -0.081 -0.091 -0.261 -0.021 -0.046 0.000. Half their difference is 0.094 0.104 0.256 0.018 0.044 -0.002 GPa. From the first points, with the atoms clamped, it is 0.466 0.371 0.893 -0.017 -0.055 0.029 GPa. The atoms relaxed away from where the strain put them. Taking half the difference between the two signs, the root mean square and the largest shift of each element are, in mÅ: F 36.5 and 51.2; Cs 33.8 and 49.5; Po 25.7 and 37.8.

Strain 4. Less the offset, the relaxed stress is 0.048 -0.002 0.018 0.188 -0.025 -0.027 GPa, and the opposite strain's -0.043 0.010 -0.037 -0.188 0.034 0.025. Half their difference is 0.045 -0.006 0.028 0.188 -0.029 -0.026 GPa. From the first points, with the atoms clamped, it is 0.058 -0.077 -0.026 0.438 0.041 -0.076 GPa. The atoms relaxed away from where the strain put them. Taking half the difference between the two signs, the root mean square and the largest shift of each element are, in mÅ: F 18.2 and 37.3; Cs 21.1 and 31.1; Po 11.2 and 16.2.

Strain 5. Less the offset, the relaxed stress is 0.046 0.010 0.068 -0.032 0.089 0.019 GPa, and the opposite strain's -0.029 0.012 -0.075 0.030 -0.089 -0.024. Half their difference is 0.038 -0.001 0.072 -0.031 0.089 0.021 GPa. From the first points, with the atoms clamped, it is 0.005 -0.069 -0.082 0.041 0.574 0.055 GPa. The atoms relaxed away from where the strain put them. Taking half the difference between the two signs, the root mean square and the largest shift of each element are, in mÅ: F 31.7 and 52.7; Cs 29.6 and 44.3; Po 22.9 and 32.0.

Strain 6. Less the offset, the relaxed stress is 0.037 0.035 -0.012 -0.027 0.025 0.121 GPa, and the opposite strain's -0.036 -0.031 -0.006 0.026 -0.019 -0.129. Half their difference is 0.036 0.033 -0.003 -0.026 0.022 0.125 GPa. From the first points, with the atoms clamped, it is 0.022 -0.056 0.044 -0.076 0.055 0.393 GPa. The atoms relaxed away from where the strain put them. Taking half the difference between the two signs, the root mean square and the largest shift of each element are, in mÅ: F 22.9 and 41.1; Cs 30.4 and 49.2; Po 13.7 and 26.6.

### Checks

The energies give a second estimate of each strain's stiffness, ε·Cε/|ε|², which owes nothing to the stresses. It can be much noisier, since the number of plane waves changes in steps with the cell, and so is only a check against gross errors. The sag is the work done on a cell, by the trapezoid rule, less its rise in energy, as a mean over the two signs. It is near zero if the response is linear, and large if the atoms or electrons fell into another state.

| strain | stiffness from the stresses (GPa) | from the energies (GPa) | mean sag (meV/atom) | largest shift of an atom (mÅ) | largest stress that the fit misses (GPa) |
| --- | --- | --- | --- | --- | --- |
| 1 | 32.7 | 31.2 | 0.012 | 61.3 | 0.003 |
| 2 | 19.7 | 19.3 | 0.003 | 64.7 | 0.002 |
| 3 | 25.6 | 24.8 | 0.006 | 53.4 | 0.003 |
| 4 | 12.6 | 12.3 | 0.004 | 39.0 | 0.001 |
| 5 | 5.9 | 5.9 | 0.000 | 53.5 | 0.002 |
| 6 | 8.3 | 8.1 | 0.003 | 49.9 | 0.001 |

To test the k-mesh, strain 1's relaxed cells were calculated again on a 4×4×2 mesh, without relaxing further. Less the offset, the stress came out, in GPa, as:

```
strain 1          0.3209 0.0964 0.0905 0.0290 0.0264 0.0144
strain 1 reversed -0.3339 -0.0803 -0.1074 -0.0322 -0.0187 -0.0286
```

Divided by the strain's smallest component, 1%, the change in half their difference moves a constant by at most 0.03 GPa.

To test the strain's size, strain 6 was repeated at half of it.

For ε₆ = 0.75%, the points were:

```
point 1
DAV:  13    -0.844801670648E+03    0.88121E-06   -0.11878E-06  3232   0.803E-03
   1 F= -.84480167E+03 E0= -.84480167E+03  d E =-.105664E-26
  in kB      -2.17327    -1.79142    -2.17585    -1.93815     0.39252    -0.30405
  largest force 79.5 meV/Å
point 2
DAV:   8    -0.844804667089E+03    0.12108E-06   -0.19635E-05  5296   0.286E-02
   1 F= -.84480467E+03 E0= -.84480467E+03  d E =-.365900E-19
  in kB      -2.28915    -2.22308    -1.95042    -0.61253     0.11979    -0.16151
  largest force 11.7 meV/Å
point 3
DAV:   7    -0.844804604971E+03   -0.15284E-05   -0.18106E-05  5712   0.236E-02
   1 F= -.84480460E+03 E0= -.84480460E+03  d E =-.704019E-17
  in kB      -2.44219    -2.47951    -2.10772    -0.38281     0.09345    -0.14648
  largest force 13.6 meV/Å
point 4
DAV:  16    -0.844776349435E+03    0.56730E-06   -0.72228E-07  3000   0.764E-03
   1 F= -.84477635E+03 E0= -.84477635E+03  d E =-.120611E-14
  in kB      -1.92587    -2.54550    -1.85149     1.36323    -0.26128     0.08160
  largest force 108.5 meV/Å
point 5
DAV:  14    -0.844802879971E+03    0.19232E-05   -0.15406E-06  3256   0.115E-02
   1 F= -.84480288E+03 E0= -.84480288E+03  d E =-.115280E-13
  in kB      -2.00215    -2.09170    -1.79618    -0.13902     0.01089    -0.12920
  largest force 19.2 meV/Å
point 6
DAV:  14    -0.844804404050E+03   -0.10652E-07   -0.45342E-07  2640   0.616E-03
   1 F= -.84480440E+03 E0= -.84480440E+03  d E =-.417507E-13
  in kB      -2.12834    -2.17424    -1.88137    -0.39919     0.08715    -0.15185
  largest force 8.8 meV/Å
point 7
DAV:  14    -0.844804578284E+03   -0.13611E-06   -0.15705E-07  2632   0.314E-03
   1 F= -.84480458E+03 E0= -.84480458E+03  d E =-.115128E-12
  in kB      -2.14597    -2.18540    -1.87089    -0.42993     0.09724    -0.15476
  largest force 5.6 meV/Å
point 8
DAV:  14    -0.844804595594E+03   -0.25911E-06   -0.26787E-07  2632   0.473E-03
   1 F= -.84480460E+03 E0= -.84480460E+03  d E =-.607011E-13
  in kB      -2.16621    -2.19898    -1.92125    -0.47969     0.10071    -0.13904
  largest force 4.8 meV/Å
point 9
DAV:  14    -0.844804590060E+03   -0.58448E-07   -0.39732E-07  2640   0.477E-03
   1 F= -.84480459E+03 E0= -.84480459E+03  d E =-.312955E-13
  in kB      -2.20602    -2.19609    -1.97407    -0.49226     0.10738    -0.10047
  largest force 3.5 meV/Å
point 10
DAV:  14    -0.844804591211E+03   -0.15010E-07   -0.56854E-09  2400   0.658E-04
   1 F= -.84480459E+03 E0= -.84480459E+03  d E =-.356473E-13
  in kB      -2.21006    -2.19927    -1.97595    -0.49261     0.10748    -0.10005
  largest force 3.4 meV/Å
```

For ε₆ = −0.75%, the points were:

```
point 1
DAV:  12    -0.844801489504E+03    0.12127E-05   -0.13398E-06  3272   0.934E-03
   1 F= -.84480149E+03 E0= -.84480149E+03  d E =-.983958E-41
  in kB      -1.94907    -2.34677    -1.73642     1.98978    -0.36519     0.24416
  largest force 81.4 meV/Å
point 2
DAV:   9    -0.844804341621E+03    0.19234E-05   -0.15318E-05  5344   0.341E-02
   1 F= -.84480434E+03 E0= -.84480434E+03  d E =-.607389E-30
  in kB      -1.73298    -1.92408    -1.83180     0.66678    -0.13695     0.02675
  largest force 10.3 meV/Å
point 3
DAV:   7    -0.844804369798E+03   -0.16444E-05   -0.19424E-05  6304   0.318E-02
   1 F= -.84480437E+03 E0= -.84480437E+03  d E =-.122063E-25
  in kB      -1.86023    -1.87359    -1.96603     0.64218    -0.15117     0.08369
  largest force 10.9 meV/Å
point 4
DAV:   9    -0.844804435358E+03   -0.75619E-07   -0.21411E-06  3096   0.120E-02
   1 F= -.84480444E+03 E0= -.84480444E+03  d E =-.121981E-21
  in kB      -1.88007    -1.86573    -1.97460     0.66592    -0.14316     0.08834
  largest force 7.1 meV/Å
point 5
DAV:  14    -0.844804457288E+03   -0.25757E-08   -0.11931E-07  2640   0.296E-03
   1 F= -.84480446E+03 E0= -.84480446E+03  d E =-.850421E-16
  in kB      -1.84562    -1.93665    -1.96824     0.66938    -0.13446     0.06734
  largest force 3.0 meV/Å
point 6
DAV:  14    -0.844804469009E+03    0.25255E-07   -0.64691E-08  2496   0.196E-03
   1 F= -.84480447E+03 E0= -.84480447E+03  d E =-.737226E-15
  in kB      -1.84872    -1.92307    -1.94246     0.64445    -0.13427     0.06113
  largest force 1.5 meV/Å
point 7
DAV:  14    -0.844804469008E+03    0.73938E-07   -0.71137E-09  2400   0.959E-04
   1 F= -.84480447E+03 E0= -.84480447E+03  d E =-.901777E-15
  in kB      -1.84849    -1.92263    -1.94188     0.64428    -0.13417     0.06108
  largest force 1.2 meV/Å
```

Less the offset, the relaxed stress is 0.019 0.018 -0.004 -0.011 0.010 0.049 GPa, and the opposite strain's -0.017 -0.009 -0.007 0.013 -0.006 -0.064. Half their difference is 0.018 0.014 0.002 -0.012 0.008 0.057 GPa. Doubled, that is 0.036 0.028 0.003 -0.024 0.016 0.114 GPa, against the whole strain's 0.036 0.033 -0.003 -0.026 0.022 0.125. The difference has a part of 0.0003 GPa that is common to the three normal stresses, and at most 0.0113 GPa besides. The first is read as noise in the pressure, which any strain would have, and over a normal strain of 1% it is 0.03 GPa in a constant. The second holds noise as well as any curvature, and over the whole strain's smallest component, 1.5%, it is 0.75 GPa.

### The tensor

A least-squares fit of a tensor with the crystal's symmetry to all these stresses has 15 to spare. It leaves at most 0.25 GPa unexplained in a constant, and a standard deviation of 0.16 GPa. With the atoms relaxed it is, in GPa:

```
    32.7      8.7      9.6      3.0      2.4      2.3
     8.7     19.7     10.3     -0.4     -0.2      2.2
     9.6     10.3     25.6      1.8      4.7     -0.2
     3.0     -0.4      1.8     12.6     -2.0     -1.7
     2.4     -0.2      4.7     -2.0      5.9      1.4
     2.3      2.2     -0.2     -1.7      1.4      8.3
```

With the atoms clamped it is:

```
    87.3     33.3     46.6      3.8      0.3      1.5
    33.3     93.7     37.1     -5.1     -4.6     -3.7
    46.6     37.1     89.3     -1.8     -5.4      2.9
     3.8     -5.1     -1.8     29.2      2.8     -5.0
     0.3     -4.6     -5.4      2.8     38.3      3.7
     1.5     -3.7      2.9     -5.0      3.7     26.2
```

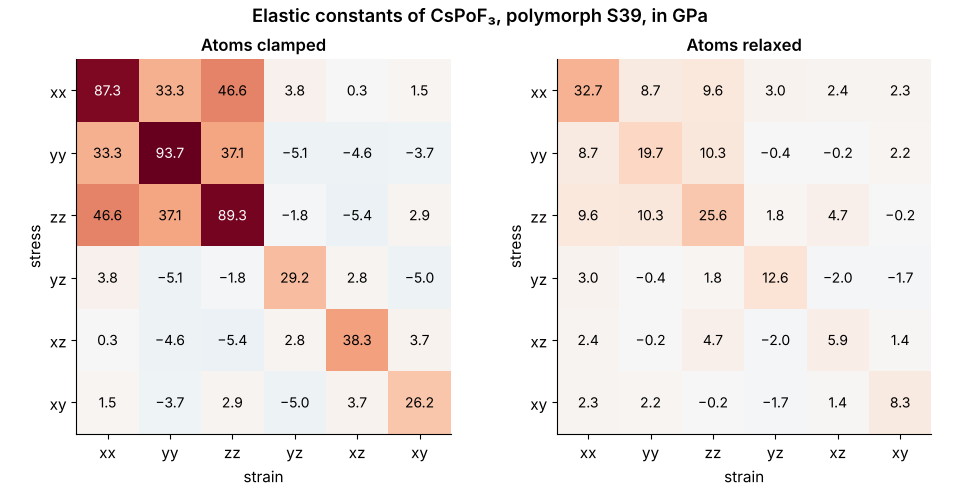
The elastic constants of polymorph S39 in GPa, with the atoms carried along by the strain (left) and after they relax (right). The atoms' own relaxation lowers the six diagonal constants by 57 to 85%.

The error bar of a constant is taken as the root of the summed squares of the fit's scatter, the change with the mesh and the change with the size of the strain, which is √(0.16² + 0.03² + 0.75²) = 0.77 GPa. A constant with an index of 1, 2 or 3 also has the noise in the pressure, which makes √(0.77² + 0.03²) = 0.77 GPa. It covers those alone, as far as the runs here test them. It leaves out the cutoff, the Fourier grids, the limit on forces, the stress left in the unstrained cell, the functional's error and the effect of temperature.

A crystal is mechanically stable if every strain costs energy, which needs all six eigenvalues to be positive in Kelvin's form, where each shear's row and column is multiplied by √2. They are 5.3, 13.9, 15.5, 20.8, 28.2 and 47.9 GPa. It is mechanically stable, since the tensor's least eigenvalue is 5.3 GPa, for a strain in the proportions ε₁ = −0.07, ε₂ = 0.42, ε₃ = −0.44, ε₄ = 0.26, ε₅ = 1, ε₆ = −0.32. This tests uniform strains only. The atoms relax within each strained cell's own size and symmetry, so an unstable vibration need not show.

### A polycrystal's moduli

The compliance is the tensor's inverse. In 1/TPa it is:

```
   38.56   -13.62    -5.69   -12.14   -13.96    -7.49
  -13.62    79.01   -36.41    15.22    47.05   -22.71
   -5.69   -36.41    68.82   -17.10   -63.56    20.09
  -12.14    15.22   -17.10    94.66    48.39    10.52
  -13.96    47.05   -63.56    48.39   252.53   -43.31
   -7.49   -22.71    20.09    10.52   -43.31   138.25
```

Voigt's bound gives every grain the same strain. With A = C₁₁ + C₂₂ + C₃₃ = 78.0, B = C₁₂ + C₁₃ + C₂₃ = 28.6 and D = C₄₄ + C₅₅ + C₆₆ = 26.8 GPa, the bulk modulus is (A + 2B)/9 = 15.0 GPa and the shear modulus (A − B + 3D)/15 = 8.7 GPa. Reuss's bound gives every grain the same stress. The same sums of the compliance are A′ = 186.40, B′ = -55.72 and D′ = 485.44 per TPa, so the bulk modulus is 1/(A′ + 2B′) = 13.3 GPa and the shear modulus 15/(4A′ − 4B′ + 3D′) = 6.2 GPa.

Hill's means of the two bounds are K = 14.2 GPa and G = 7.4 GPa. Young's modulus is then 9KG/(3K + G) = 19.0 GPa, and Poisson's ratio (3K − 2G)/(6K + 2G) = 0.277. The universal index of anisotropy comes from the ratios of the bounds, as 5 × 8.657/6.186 + 15.022/13.340 − 6 = 2.12, where an isotropic solid has 0. The bounds are so far apart that the means are only a rough guide.

Pugh's ratio K/G is 1.91. The larger it is, the more easily the crystal shears for its resistance to compression.

### How it depends on direction

Written with four indices, C_ijkl is the entry of Voigt's matrix, and S_ijkl is that of the compliance above, halved for each of its two pairs of indices that is a shear. Along a unit vector n, Young's modulus is 1/(S_ijkl n_i n_j n_k n_l), and the linear compressibility, by which a pressure shortens that direction, is S_ijkk n_i n_j. The shear modulus and Poisson's ratio also depend on a second direction at right angles, so the table has their ranges. The squares of the three sound speeds are the eigenvalues of C_ijkl n_j n_l over the density. The directions are those of the conventional cell.

| direction | Young's modulus (GPa) | linear compressibility (1/TPa) | shear modulus (GPa) | Poisson's ratio | sound speeds (km/s) |
| --- | --- | --- | --- | --- | --- |
| [1 0 0] | 25.9 | 19.27 | 3.7 to 8.1 | 0.06 to 0.44 | 0.97, 1.25, 2.45 |
| [0 1 0] | 11.5 | 30.93 | 7.3 to 14.1 | -0.02 to 0.66 | 1.15, 1.59, 1.82 |
| [0 0 1] | 9.5 | 35.28 | 5.2 to 12.1 | 0.21 to 0.46 | 1.01, 1.54, 2.00 |
| [1 1 0] | 20.4 | 21.48 | 4.3 to 9.0 | 0.19 to 0.37 | 1.10, 1.34, 2.25 |
| [1 −1 0] | 15.1 | 28.09 | 5.4 to 9.2 | 0.12 to 0.46 | 1.17, 1.38, 2.08 |
| [1 0 1] | 23.1 | 21.63 | 3.6 to 9.4 | 0.01 to 0.49 | 0.95, 1.41, 2.31 |
| [1 0 −1] | 7.1 | 39.23 | 10.0 to 13.2 | 0.32 to 0.41 | 1.35, 1.57, 1.70 |
| [0 1 1] | 12.9 | 32.81 | 4.0 to 9.1 | 0.13 to 0.45 | 0.91, 1.35, 2.22 |
| [0 1 −1] | 19.3 | 35.36 | 3.1 to 8.5 | -0.13 to 0.45 | 0.80, 1.26, 2.22 |
| [1 1 1] | 22.8 | 18.59 | 3.6 to 10.3 | 0.02 to 0.56 | 0.95, 1.42, 2.36 |
| [1 1 −1] | 10.9 | 38.46 | 4.3 to 9.9 | 0.19 to 0.40 | 1.01, 1.36, 2.05 |
| [1 −1 1] | 23.3 | 27.03 | 3.7 to 8.2 | 0.05 to 0.32 | 0.95, 1.29, 2.26 |
| [1 −1 −1] | 10.7 | 37.09 | 4.4 to 9.6 | 0.20 to 0.41 | 1.02, 1.34, 2.12 |

Over all directions, given as Cartesian unit vectors, Young's modulus runs from 7.1 GPa along (-0.58, -0.16, 0.80) to 29.5 GPa along (0.95, 0.28, 0.13), and the linear compressibility runs from 4.47 per TPa along (0.73, 0.32, 0.60) to 39.37 per TPa along (-0.53, -0.28, 0.80). The shear modulus runs from 2.9 to 14.1 GPa, and Poisson's ratio from -0.22 to 0.93. For some directions of pull it widens sideways, with a negative Poisson's ratio.

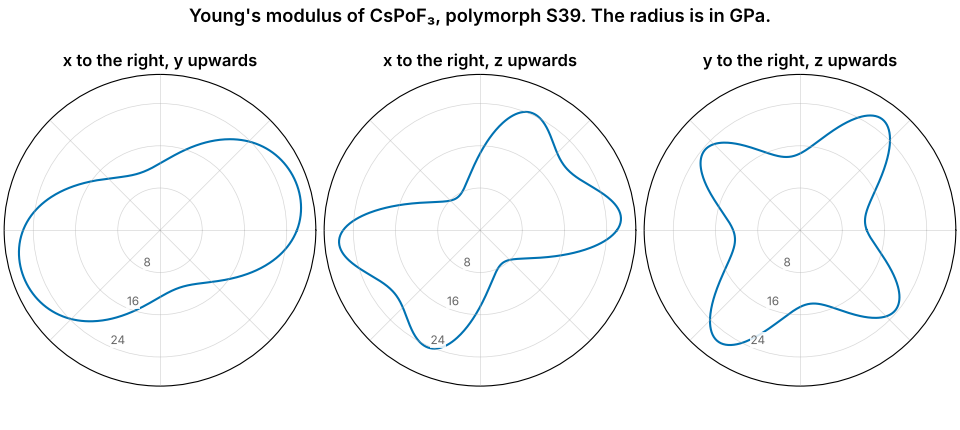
Young's modulus of polymorph S39 along each direction in the three Cartesian planes. An isotropic solid would give three equal circles. Over all directions, in these planes or not, it runs from 7.1 to 29.5 GPa.

### Sound and the Debye temperature

With the standard atomic masses, or that of one of its longest-lived isotopes for an element that has none, the cell's 3191.06 u in 958.24 Å³ make a density ρ of 5.530 g/cm³. In a polycrystal the longitudinal speed is √((K + 4G/3)/ρ) = 2.087 km/s and the transverse √(G/ρ) = 1.158 km/s. With these as v_l and v_t, Debye's mean speed is v = [(2/v_t³ + 1/v_l³)/3]^(−1/3) = 1.290 km/s. Averaging the single crystal's own 1/v³ over directions gives 1.258 km/s instead. With 40 atoms in the cell, Debye's wave number is k_D = (6π² N/V)^(1/3) = 1.3521 per Å, and the Debye temperature is ħ k_D v/k_B = 133 K. It governs the lattice's heat capacity at low temperatures, and ignores the optical branches.

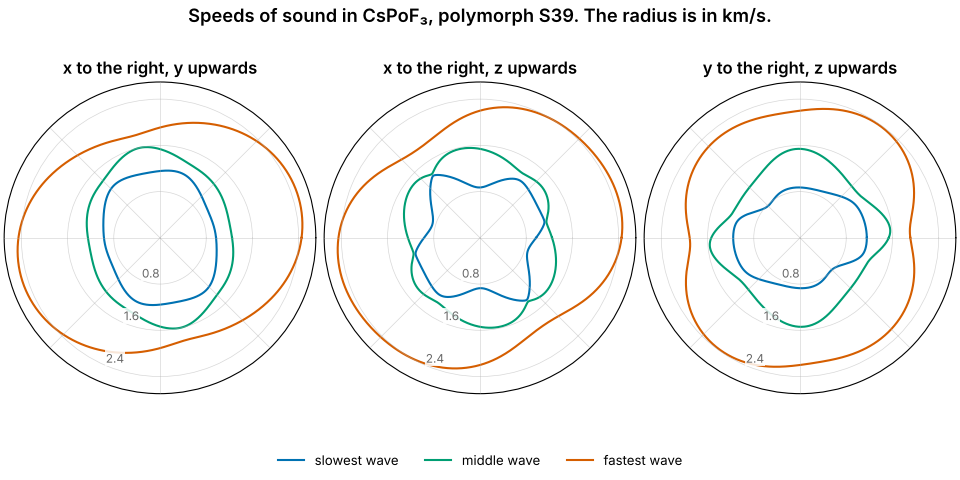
The phase speeds of the three sound waves of polymorph S39 along each direction in the three Cartesian planes. In these planes the slowest falls to 0.78 km/s, and the fastest reaches 2.50 km/s.

For error bars, the working above was repeated on 1,000 tensors. In each, every independent constant was shifted by a Gaussian draw with a standard deviation of 0.77 GPa. The noise in the pressure, 0.03 GPa, was drawn once for all the constants whose indices are both at most 3, and separately for each that has one such index. 1 of those tensors were unstable, and were left out. Half the range that holds the middle 68% of the results gives K = 14.2 ± 0.4 GPa, G = 7.4 ± 0.5 GPa, a Young's modulus of 19.0 ± 1.2 GPa, a Poisson's ratio of 0.277 ± 0.014, a longitudinal speed of 2.09 ± 0.04 km/s, a transverse speed of 1.16 ± 0.04 km/s and a Debye temperature of 133 ± 5 K. These leave out the uncertainty of Hill's mean itself, which the bounds put within ±0.8 GPa for K and ±1.2 GPa for G.

### Films

A film that is held to a substrate has an equal strain e in its plane and no stress on its faces. Its energy per volume is M e², where M is the plane's biaxial modulus, and its strain along the normal is proportional to e. The tensor gives these for the low-index planes:

| plane | biaxial modulus (GPa) | normal strain over e | energy at a misfit of 2% (meV/atom) |
| --- | --- | --- | --- |
| (1 0 0) | 22.0 | -0.57 | 1.3 |
| (0 1 0) | 26.9 | -0.93 | 1.6 |
| (0 0 1) | 27.0 | -0.82 | 1.6 |
| (1 1 0) | 20.7 | -0.74 | 1.2 |
| (1 0 1) | 19.1 | -0.69 | 1.1 |
| (1 0 −1) | 27.7 | -0.69 | 1.7 |
| (1 −1 0) | 25.6 | -0.88 | 1.5 |
| (0 1 1) | 27.2 | -0.64 | 1.6 |
| (0 1 −1) | 34.6 | -0.79 | 2.1 |
| (1 1 1) | 19.4 | -0.74 | 1.2 |
| (1 1 −1) | 25.6 | -0.63 | 1.5 |
| (1 −1 1) | 23.4 | -0.83 | 1.4 |
| (1 −1 −1) | 34.4 | -0.56 | 2.1 |

### How far to trust it

These are the constants of a perfect crystal at 0 K without vibrations. Warming usually softens a crystal, and pores soften a polycrystal much more. No error bar here covers the functional's own error. The cell has no centre of inversion, so a strain may polarise it. These constants are at zero electric field, and the sound speeds leave out the stiffening that such a polarisation would bring.

## Ideal strength of CsPoF3, polymorph S39

The ideal strength is the highest stress that a perfect crystal bears before it gives way. A real one fails at its flaws far sooner, but the ideal strength sets the limit, and shows which bonds go first and whether shear or tension is the easier way to fail.

The settings and the unstrained structure are those of the elastic constants: VASP with plane waves up to 600 eV and r²SCAN+rVV10, in a cell of 40 atoms with a 3×3×2 k-mesh. There is no spin polarisation or spin–orbit coupling. A load is applied in steps, each to the last one's relaxed cell. One strain is imposed, and the other five and the atoms relax until those stresses match the unstrained cell's, to forces under 10 meV/Å, or 20 after eight points. A relaxation starts from a guess in the open learned potential PET-MAD, where that stays near the start. That guess could break a bond too soon, so where the stress falls by over 3% straight after its highest, the step is done again without it. A load ends once its stress has fallen by about 2% from its highest, or after twelve steps, or at a step that doesn't settle. So only the first peak is found, which may be a slip or a change of structure rather than a fracture. The first pull is across the most widely spaced planes. The shear slides the most widely spaced planes along their shortest repeat, in one sense only. The cell keeps whatever symmetry the load leaves it, so a weaker way of failing that breaks that symmetry, or needs a larger cell, would be missed. The numbers of k-points and of points in the Fourier grids stay as they were, so along a stretch the k-mesh gets finer and the grids coarser.

For each point the listings have VASP's last cycle, its energy in eV and its stress, and then the largest force. The stress is in kbar, in the order xx, yy, zz, xy, yz, zx, and is positive in compression. In the tables it is multiplied by −0.1 and resolved on the load. It is the true stress, and the strain is the engineering one. Normal stresses first have the finite basis's offset taken off, which is 0.202 GPa, with tension positive, times the unstrained volume over the cell's own. The unstrained cell keeps a stress of 0.007 0.008 -0.004 -0.001 0.003 -0.003 GPa, with tension positive and in the order xx, yy, zz, yz, xz, xy. Indices are the conventional cell's, and Cartesian directions refer to the frame that has x along a and y in the plane of a and b. The unstrained cell's last point was:

```
DAV:  14    -0.844805954895E+03    0.64028E-09   -0.75891E-09  2400   0.678E-04
   1 F= -.84480595E+03 E0= -.84480595E+03  d E =-.248483E-13
  in kB      -2.08105    -2.09680    -1.97485     0.02663     0.00854    -0.02801
```

Gaps are followed on the k-mesh alone, whose points are in the calculated cell's reciprocal vectors, so the true one may be smaller.

The levels, in eV, are:

```
on the mesh  k = 0.3333 0.0000 0.0000  highest filled 1.9131  lowest empty 2.6071
```

The gap is 2.6071 − 1.9131 = 0.6940 eV.

### The pull across (0 0 1)

In Cartesian axes the pull is along (0.00, 0.00, 1.00). Each step adds a strain of 4% to the last cell. Step 4, where the stress falls, started without a guess.

Step 1:

```
point 1
DAV:  11    -0.844404951852E+03   -0.16954E-05   -0.17142E-06  3336   0.117E-02
   1 F= -.84440495E+03 E0= -.84440495E+03  d E =-.150496E-27
  in kB     -18.10490   -14.94293   -34.39056    -0.92376     0.59170     1.77735
  largest force 621.7 meV/Å
point 2
DAV:  14    -0.844695641330E+03    0.19960E-05   -0.22703E-06  3360   0.112E-02
   1 F= -.84469564E+03 E0= -.84469564E+03  d E =-.975175E-18
  in kB      -3.55805    -3.35467   -12.34778     0.03953    -0.13674    -0.38351
  largest force 105.6 meV/Å
point 3
DAV:  16    -0.844724451010E+03    0.31669E-06   -0.11523E-06  3320   0.862E-03
   1 F= -.84472445E+03 E0= -.84472445E+03  d E =-.243231E-14
  in kB      -1.21560    -0.57775    -9.21693    -0.20436    -0.06234    -0.21121
  largest force 106.9 meV/Å
point 4
DAV:  13    -0.844735482053E+03   -0.96508E-06   -0.39417E-06  3776   0.253E-02
   1 F= -.84473548E+03 E0= -.84473548E+03  d E =-.633904E-42
  in kB      -1.56897    -1.64143    -8.36505     0.01105     0.00449     0.01530
  largest force 35.8 meV/Å
point 5
DAV:  14    -0.844738692157E+03    0.12934E-06   -0.13263E-06  3200   0.101E-02
   1 F= -.84473869E+03 E0= -.84473869E+03  d E =-.383447E-38
  in kB      -2.14343    -2.44214    -7.84731     0.15570    -0.01150     0.00186
  largest force 41.7 meV/Å
point 6
DAV:   9    -0.844739411819E+03   -0.15440E-05   -0.25639E-06  3312   0.123E-02
   1 F= -.84473941E+03 E0= -.84473941E+03  d E =-.518556E-41
  in kB      -2.23377    -2.21903    -7.96651     0.01535     0.04043    -0.01704
  largest force 20.1 meV/Å
point 7
DAV:   9    -0.844739545889E+03   -0.79635E-06   -0.26674E-06  3440   0.137E-02
   1 F= -.84473955E+03 E0= -.84473955E+03  d E =-.962578E-40
  in kB      -2.06384    -2.10053    -8.04195     0.02530     0.01737     0.01530
  largest force 10.2 meV/Å
point 8
DAV:   8    -0.844739479730E+03    0.95915E-06   -0.33328E-06  3360   0.134E-02
   1 F= -.84473948E+03 E0= -.84473948E+03  d E =-.189674E-38
  in kB      -1.98176    -2.06691    -7.97995     0.04542     0.00869     0.02208
  largest force 13.7 meV/Å
point 9
DAV:   8    -0.844739519431E+03   -0.13256E-05   -0.93313E-06  4488   0.216E-02
   1 F= -.84473952E+03 E0= -.84473952E+03  d E =-.142384E-38
  in kB      -2.06581    -2.16965    -7.91018     0.05669     0.00835    -0.00980
  largest force 11.5 meV/Å
```

The last point's cell, positions and forces are:

```
  volume of cell :      971.76
      direct lattice vectors                 reciprocal lattice vectors
     7.775351394  0.049211791 -0.119799684     0.128975778  0.036863661  0.038782406
    -2.332351722  8.154727261  0.005254395    -0.000371639  0.122505081  0.026202639
    -3.678231561 -3.298080517 15.367331903     0.001005588  0.000245493  0.065366483

 POSITION                                       TOTAL-FORCE (eV/Angst)
 -----------------------------------------------------------------------------------
      0.29074      2.51673     10.39004        -0.000754     -0.000181     -0.000894
      0.84413      6.45894      4.69304        -0.000512      0.000205     -0.000603
      1.83896      0.38616     12.93204         0.001345     -0.001876     -0.001916
      1.52454      0.29783      4.76746         0.000223     -0.000596      0.000538
     -0.92881      1.92676      5.10819        -0.001370     -0.000333      0.003499
      4.42191     -1.17170     10.01477         0.004067      0.000283     -0.004730
      0.39087      2.62602     13.11228         0.000513     -0.000411      0.001248
      1.59407      4.58900     11.61418        -0.000983     -0.004593      0.000542
      0.72062      6.30614      2.01346        -0.002256     -0.001430     -0.000691
      1.66466      0.33201      2.18216        -0.000569     -0.000889      0.000175
     -3.21388     -1.30579     13.32980         0.000234     -0.000386      0.002244
     -1.10724      2.03012      1.88315         0.000933     -0.000737     -0.001545
      1.95745      0.43820     10.34119         0.002519     -0.001522      0.001188
      1.88430      2.93532      4.70096         0.001266      0.000800      0.000438
      1.62739     -2.13452     10.41075        -0.000941      0.000242      0.000008
     -0.33041      4.03598      3.50800         0.002020     -0.004473      0.000100
     -2.03754      5.78701      5.10289        -0.000670     -0.001442      0.001040
      3.20039      3.12386      9.99431        -0.000684     -0.000739     -0.000339
      1.83658     -2.21055     13.10132         0.002064      0.000315      0.001331
     -3.69917      0.94519     11.89999        -0.002719     -0.002110      0.000153
     -2.07464      5.67689      1.85072        -0.000405     -0.001261     -0.002891
      1.67604      2.99912      1.96647        -0.000466     -0.000875     -0.001177
     -4.52851      3.21166     13.39725         0.000219      0.000233      0.001065
     -0.55898     -0.33922      3.31890         0.001717     -0.000819      0.000287
      2.31043     -1.59112      7.54949         0.000037     -0.000431      0.000043
     -0.23392      4.26460     -0.00671         0.000292      0.001171      0.001801
      4.33772      1.06942      3.47472         0.001175      0.000063      0.000373
     -0.86403     -0.30374     11.66107        -0.001889     -0.001408      0.000686
      1.19544      2.31600      7.54986        -0.000265     -0.000324      0.000660
      1.36888      4.73033     15.11462        -0.000589      0.000866     -0.000408
      3.13138      5.23051      3.35372         0.000301      0.000623     -0.000190
     -1.98848      3.77259     11.73980        -0.001006      0.000337     -0.000462
      0.42524      2.06586      3.40841        -0.003270      0.007712     -0.001997
      3.00195     -1.05204     11.69589        -0.001958      0.003244      0.002510
     -1.36532     -0.53250      6.68963         0.000562     -0.000153     -0.000142
     -2.90266      1.23506      8.53137         0.000451     -0.000756     -0.000007
     -0.90268      6.64002      3.41209         0.000966      0.002617     -0.000340
      1.98061      2.51774     11.69518        -0.001936      0.011300     -0.000846
     -2.48728      3.57675      6.72834         0.001083     -0.000182      0.000378
      3.63516      5.35253      8.38988         0.001254     -0.002084     -0.001128
 -----------------------------------------------------------------------------------
    total drift:                               -0.001568     -0.002114      0.001426
```

The levels, in eV, are:

```
on the mesh  k = 0.3333 0.0000 0.0000  highest filled 1.8170  lowest empty 2.7029
```

The gap is 2.7029 − 1.8170 = 0.8859 eV.

Step 2:

```
point 1
DAV:  11    -0.844181159959E+03    0.16817E-06   -0.15553E-06  3344   0.123E-02
   1 F= -.84418116E+03 E0= -.84418116E+03  d E =-.141187E-23
  in kB     -17.50534   -14.54456   -40.46170    -0.81931     0.51141     1.67943
  largest force 589.1 meV/Å
point 2
DAV:  17    -0.844482625403E+03    0.12302E-06   -0.13191E-06  3016   0.785E-03
   1 F= -.84448263E+03 E0= -.84448263E+03  d E =-.332988E-12
  in kB      -3.26492    -2.39968   -17.18748    -0.14613    -0.07264    -0.21975
  largest force 109.0 meV/Å
point 3
DAV:  14    -0.844509300738E+03   -0.53240E-06   -0.22371E-06  3448   0.148E-02
   1 F= -.84450930E+03 E0= -.84450930E+03  d E =-.311218-114
  in kB      -1.50536    -0.49686   -15.22042    -0.32624     0.02510    -0.35415
  largest force 119.7 meV/Å
point 4
DAV:  13    -0.844520921357E+03   -0.12501E-05   -0.13284E-05  5008   0.293E-02
   1 F= -.84452092E+03 E0= -.84452092E+03  d E =-.554740E-12
  in kB      -1.60032    -2.75388   -14.61361     0.25171     0.12225    -0.09192
  largest force 60.6 meV/Å
point 5
DAV:  15    -0.844528864859E+03    0.78367E-06   -0.11000E-06  3328   0.987E-03
   1 F= -.84452886E+03 E0= -.84452886E+03  d E =-.464068E-13
  in kB      -2.10753    -2.20317   -13.83707     0.04301    -0.08967     0.11080
  largest force 68.4 meV/Å
point 6
DAV:  15    -0.844531241653E+03    0.82395E-06   -0.87257E-07  2896   0.849E-03
   1 F= -.84453124E+03 E0= -.84453124E+03  d E =-.249022E-11
  in kB      -2.21591    -2.12917   -13.79021    -0.01533     0.17706     0.08258
  largest force 40.2 meV/Å
point 7
DAV:  14    -0.844533209822E+03   -0.71466E-06   -0.11764E-06  3192   0.101E-02
   1 F= -.84453321E+03 E0= -.84453321E+03  d E =-.327579E-12
  in kB      -2.09063    -2.24892   -13.65212    -0.00294     0.13683     0.02960
  largest force 24.5 meV/Å
point 8
DAV:  11    -0.844534237867E+03    0.16167E-05   -0.45391E-06  3608   0.257E-02
   1 F= -.84453424E+03 E0= -.84453424E+03  d E =-.472013E-14
  in kB      -2.00853    -2.05716   -13.21848    -0.04187    -0.02260     0.08853
  largest force 31.5 meV/Å
point 9
DAV:  14    -0.844534811143E+03   -0.50024E-06   -0.11453E-06  3168   0.951E-03
   1 F= -.84453481E+03 E0= -.84453481E+03  d E =-.163747E-14
  in kB      -2.04865    -2.23953   -13.24282     0.03812    -0.00007     0.10388
  largest force 23.8 meV/Å
point 10
DAV:  16    -0.844531219179E+03   -0.16882E-06   -0.13876E-06  3200   0.969E-03
   1 F= -.84453122E+03 E0= -.84453122E+03  d E =-.671302E-18
  in kB      -2.14790    -2.21684   -13.06681     0.14967     0.05245     0.24374
  largest force 55.4 meV/Å
point 11
DAV:  12    -0.844534696639E+03    0.33794E-06   -0.15308E-05  5488   0.257E-02
   1 F= -.84453470E+03 E0= -.84453470E+03  d E =-.280218E-15
  in kB      -1.98163    -1.96377   -12.94442     0.05759     0.03604     0.03257
  largest force 17.5 meV/Å
point 12
DAV:  13    -0.844535384862E+03   -0.66402E-06   -0.15898E-06  3072   0.153E-02
   1 F= -.84453538E+03 E0= -.84453538E+03  d E =-.242222E-16
  in kB      -2.18371    -2.12414   -12.93322    -0.01176     0.03324     0.06865
  largest force 13.7 meV/Å
```

The last point's cell, positions and forces are:

```
  volume of cell :      986.64
      direct lattice vectors                 reciprocal lattice vectors
     7.705924320  0.091574010 -0.181948002     0.130236646  0.036579130  0.038161648
    -2.265692590  8.021765439  0.043158585    -0.000889473  0.124275772  0.024876422
    -3.781395558 -3.230018535 16.001078960     0.001483318  0.000080740  0.062862624

 POSITION                                       TOTAL-FORCE (eV/Angst)
 -----------------------------------------------------------------------------------
      0.36730      2.60123     10.86118         0.001910     -0.001120     -0.005584
      0.70252      6.25856      4.86958         0.001624      0.000780      0.001239
      1.98874      0.52455     13.41674        -0.003354     -0.003223      0.002768
      1.42417      0.30230      4.82562         0.001522      0.001575      0.004498
     -1.26276      1.88480      5.16235         0.002551     -0.002470     -0.003599
      4.61080     -1.06964     10.52997         0.006724     -0.001238     -0.002947
      0.42905      2.65041     13.55597         0.009867      0.000024     -0.005826
      1.71452      4.68104     12.20322         0.000149      0.005581      0.002820
      0.63496      6.20470      2.19679         0.001473      0.001494      0.001645
      1.36995      0.26093      2.26281        -0.001484      0.003423     -0.004342
     -3.18975     -1.17704     13.92196        -0.001256      0.001837     -0.002631
      6.51291      2.00116      1.75537         0.002188     -0.000214     -0.000703
      1.91127      0.46335     10.84503        -0.001823     -0.001517      0.000173
      1.47176      2.95192      5.01556         0.001698      0.000198      0.003806
     -0.34519      5.88223     10.70637         0.000288      0.009503      0.009406
     -0.57844      3.98364      3.53978        -0.002840      0.005056     -0.002295
     -2.12358      5.64963      5.33112        -0.001787      0.002878     -0.000898
      3.19523      3.19997     10.40509        -0.003626     -0.004568      0.010860
      1.71747     -2.05847     13.40561         0.000142      0.003216     -0.006446
     -3.59215      1.03173     12.27090        -0.006294     -0.001718      0.000849
      5.50582      5.70125      1.74917         0.001449      0.000666      0.002031
      1.61562      2.90071      2.24178        -0.001057     -0.000933      0.004017
     -4.40972      3.13967     13.99629         0.000550      0.001284     -0.004900
     -0.75760     -0.38509      3.57225        -0.001918      0.000108      0.002664
     -0.03765      6.46002      7.73378        -0.000166      0.000386     -0.001628
     -0.25740      4.17329      0.11483        -0.000744     -0.001399      0.005904
      4.12730      0.97301      3.36941        -0.000364     -0.000236     -0.003707
     -0.78811     -0.16496     12.34267        -0.003624     -0.000362      0.006523
      1.12193      2.37291      7.99247        -0.000844      0.000460      0.004582
      1.31731      4.72933     15.60921        -0.001622     -0.001268      0.002569
      3.01322      5.08337      3.60569        -0.000362      0.000759      0.000208
     -1.93728      3.79958     12.10702        -0.002223     -0.000550     -0.002359
      0.22425      1.98252      3.58894         0.003347     -0.007903      0.001885
      3.07796     -1.00553     12.08272        -0.009939     -0.008803     -0.003335
     -1.48242     -0.49181      6.93688         0.002934      0.001306     -0.007902
     -2.87110      1.22158      8.93613         0.002003      0.001755      0.003404
     -1.03120      6.44188      3.56714         0.003336     -0.005060      0.003614
      2.06481      2.54776     12.17567         0.001954     -0.000481     -0.013476
     -2.59619      3.48561      7.01608        -0.004252      0.000048      0.001832
     -4.03969      5.27829      8.90559         0.003869      0.000728     -0.004716
 -----------------------------------------------------------------------------------
    total drift:                                0.002829     -0.006129      0.010812
```

The levels, in eV, are:

```
on the mesh  k = 0.3333 0.0000 0.0000  highest filled 1.6714  lowest empty 2.7591
on the mesh  k = 0.3333 0.0000 0.5000  highest filled 1.6713  lowest empty 2.7587
```

The gap is 2.7587 − 1.6714 = 1.0873 eV.

Step 3:

```
point 1
DAV:  14    -0.843835943535E+03    0.13063E-05   -0.12024E-06  3008   0.972E-03
   1 F= -.84383594E+03 E0= -.84383594E+03  d E =-.235682E-46
  in kB     -16.77217   -14.08756   -45.73169    -0.80498     0.27081     1.20829
  largest force 570.7 meV/Å
point 2
DAV:  21    -0.844164252178E+03    0.77988E-06   -0.54634E-07  3352   0.617E-03
   1 F= -.84416425E+03 E0= -.84416425E+03  d E =-.136493E-31
  in kB      -2.63556    -2.21636   -19.49289     0.35917     0.15647    -0.28162
  largest force 127.4 meV/Å
point 3
DAV:  14    -0.844198037642E+03    0.19502E-05   -0.14453E-06  3160   0.101E-02
   1 F= -.84419804E+03 E0= -.84419804E+03  d E =-.126552E-13
  in kB      -0.56981    -0.26559   -17.75334     0.13595     0.24096    -0.29678
  largest force 191.1 meV/Å
point 4
DAV:  17    -0.844219761204E+03    0.33512E-06   -0.85094E-07  3288   0.744E-03
   1 F= -.84421976E+03 E0= -.84421976E+03  d E =0.000000E+00
  in kB      -0.61986    -0.28147   -17.05897     0.04323     0.04326     0.16786
  largest force 176.7 meV/Å
point 5
DAV:  16    -0.844223400963E+03    0.15746E-05   -0.26974E-06  3160   0.142E-02
   1 F= -.84422340E+03 E0= -.84422340E+03  d E =-.222825E-19
  in kB      -2.14894    -0.05461   -18.93367    -0.92899    -0.30053     0.60854
  largest force 155.9 meV/Å
point 6
DAV:  19    -0.844215506413E+03   -0.36355E-06   -0.73473E-07  3312   0.646E-03
   1 F= -.84421551E+03 E0= -.84421551E+03  d E =-.142213E-14
  in kB      -4.60943    -6.60911   -18.57696     0.60029    -0.08066     0.24537
  largest force 448.5 meV/Å
point 7
DAV:  15    -0.844197436826E+03   -0.13506E-05   -0.14298E-06  3160   0.112E-02
   1 F= -.84419744E+03 E0= -.84419744E+03  d E =-.550711-150
  in kB      -0.39023     1.79489   -10.71039    -0.20398    -0.16869    -0.83273
  largest force 526.6 meV/Å
point 8
DAV:  10    -0.844243771018E+03   -0.23746E-06   -0.14978E-05  5584   0.208E-02
   1 F= -.84424377E+03 E0= -.84424377E+03  d E =-.789121E-11
  in kB      -2.26493    -3.39288   -16.74351     0.27964    -0.05192     0.09067
  largest force 113.9 meV/Å
point 9
DAV:  16    -0.844243612991E+03    0.84940E-07   -0.77804E-07  2904   0.692E-03
   1 F= -.84424361E+03 E0= -.84424361E+03  d E =0.000000E+00
  in kB      -1.27469     0.61004   -15.21950    -0.55050    -0.31977     0.02251
  largest force 259.8 meV/Å
point 10
DAV:  12    -0.844249330714E+03   -0.10836E-05   -0.19573E-05  5736   0.285E-02
   1 F= -.84424933E+03 E0= -.84424933E+03  d E =0.000000E+00
  in kB      -1.94107    -2.08905   -16.05455     0.09518    -0.01294    -0.05585
  largest force 62.4 meV/Å
point 11
DAV:  10    -0.844250893541E+03   -0.89044E-06   -0.31203E-06  3688   0.160E-02
   1 F= -.84425089E+03 E0= -.84425089E+03  d E =0.000000E+00
  in kB      -1.97871    -1.28146   -15.82634    -0.10877    -0.09540    -0.03554
  largest force 50.6 meV/Å
point 12
DAV:  11    -0.844251195862E+03    0.11858E-05   -0.11457E-06  2936   0.144E-02
   1 F= -.84425120E+03 E0= -.84425120E+03  d E =0.000000E+00
  in kB      -1.87990    -1.66804   -15.87586    -0.05757    -0.05820    -0.06966
  largest force 24.4 meV/Å
point 13
DAV:  14    -0.844251377746E+03   -0.10070E-05   -0.91380E-07  3072   0.714E-03
   1 F= -.84425138E+03 E0= -.84425138E+03  d E =-.138827-175
  in kB      -1.98539    -2.24821   -16.05481     0.08658    -0.10407    -0.15657
  largest force 24.6 meV/Å
point 14
DAV:  11    -0.844251282106E+03   -0.12932E-05   -0.14154E-06  2912   0.102E-02
   1 F= -.84425128E+03 E0= -.84425128E+03  d E =-.432356-171
  in kB      -1.98866    -2.23342   -16.05161     0.09672    -0.06210    -0.14197
  largest force 17.3 meV/Å
```

The last point's cell, positions and forces are:

```
  volume of cell :     1006.63
      direct lattice vectors                 reciprocal lattice vectors
     7.565227493  0.205561213 -0.100880558     0.131719762  0.034126793  0.034745118
    -2.102696310  7.985914640  0.127586330    -0.003073713  0.124055210  0.022279820
    -3.573500635 -3.061645808 16.554406467     0.000826374 -0.000748140  0.060446897

 POSITION                                       TOTAL-FORCE (eV/Angst)
 -----------------------------------------------------------------------------------
      0.54982      2.85830     11.56102         0.002571     -0.001184     -0.009875
      0.82431      6.22233      4.93488         0.000204      0.000721     -0.017292
      2.27872      0.88900     14.06195         0.000603      0.002868      0.000816
      1.40733      0.29628      4.85235         0.000244     -0.003368      0.001692
     -1.57851      1.91664      5.10948        -0.006656     -0.000351      0.004884
     -2.49261     -1.02763     11.36007        -0.009012     -0.002917      0.003874
      0.70390      2.95372     14.20442        -0.000990     -0.000696      0.000799
      2.00197      5.09968     12.88692        -0.001563      0.010468     -0.004749
      0.67501      6.12534      2.28960         0.003163      0.003288      0.003161
      1.20613      0.20670      2.29904        -0.001199     -0.003880     -0.000959
     -2.91429     -1.00396     14.46565         0.003094      0.000168      0.002277
      6.38933      2.10052      1.89587        -0.002438      0.000725     -0.002503
      2.06780      0.79949     11.51488        -0.001658     -0.006978     -0.010178
      1.16171      2.92731      5.32581         0.002232      0.002817      0.006729
      2.33040     -1.82864     11.02211         0.000716     -0.000445      0.000969
     -0.62732      3.98013      3.60433        -0.001714     -0.002754     -0.004897
     -1.97306      5.62013      5.54936        -0.004085     -0.002682      0.004102
      3.34602      3.46047     10.93676         0.001564     -0.000965     -0.006634
      1.84450     -1.73489     13.82104        -0.002427      0.001956      0.005061
     -3.24266      1.33052     12.71676        -0.007492      0.000157     -0.000532
      5.39468      5.82189      1.93506         0.001061      0.001371      0.001070
      1.63229      2.83242      2.52882         0.004380      0.004111     -0.003127
     -4.01497      3.26026     14.55268        -0.000599     -0.002431      0.001611
     -0.84118     -0.43949      3.73973        -0.001667     -0.002234     -0.000379
      0.19024      6.54133      7.69910        -0.003010      0.001298      0.014763
     -0.19527      4.12988      0.22710        -0.001330      0.000042      0.000744
      4.00719      0.84287      3.21021        -0.004179     -0.001297      0.000643
     -0.52795      0.25827     13.16659         0.001573      0.000551      0.001725
      1.18058      2.53575      8.77552        -0.000893      0.001700      0.017176
      1.57278      4.95532     16.26236         0.000381     -0.001269     -0.000486
      3.09405      4.91951      3.89556        -0.000652     -0.000001      0.001078
     -1.72034      4.16702     12.58624         0.000583     -0.004418      0.000302
      0.11333      1.95683      3.77134         0.005290     -0.001399     -0.000446
      3.36815     -0.86024     12.58552         0.009649     -0.000569      0.000731
     -1.43661     -0.39612      7.16443         0.001695      0.001724     -0.000269
     -2.65732      1.28381      9.30506         0.007799      0.000386     -0.001078
     -0.97318      6.38019      3.68295         0.002519      0.003922     -0.008265
      2.34894      2.70158     12.80727         0.001342     -0.000046      0.005076
     -2.49848      3.49783      7.30885        -0.000619      0.000984     -0.004735
     -3.70135      5.37426      9.28657         0.001525      0.000627     -0.002880
 -----------------------------------------------------------------------------------
    total drift:                                0.000189     -0.003671     -0.030726
```

The levels, in eV, are:

```
on the mesh  k = 0.3333 0.0000 0.0000  highest filled 1.4404  lowest empty 2.6565
on the mesh  k = 0.3333 0.0000 0.5000  highest filled 1.4404  lowest empty 2.6563
```

The gap is 2.6563 − 1.4404 = 1.2159 eV.

Step 4:

```
point 1
DAV:  12    -0.843471113854E+03   -0.16374E-05   -0.33004E-06  3432   0.124E-02
   1 F= -.84347111E+03 E0= -.84347111E+03  d E =-.340437E-29
  in kB     -15.47266   -13.68668   -48.05302    -0.74143    -0.34257     0.11177
  largest force 711.4 meV/Å
point 2
DAV:  16    -0.843807285518E+03   -0.43178E-06   -0.15133E-06  3264   0.883E-03
   1 F= -.84380729E+03 E0= -.84380729E+03  d E =-.508854E-22
  in kB      -3.25942    -2.85080   -24.52843     0.10327     0.30904     0.25399
  largest force 136.7 meV/Å
point 3
DAV:  14    -0.843837199854E+03   -0.90142E-07   -0.12110E-06  3360   0.135E-02
   1 F= -.84383720E+03 E0= -.84383720E+03  d E =0.000000E+00
  in kB      -2.17459    -2.01193   -20.61819     0.23334     0.24391     0.04167
  largest force 103.8 meV/Å
point 4
DAV:  17    -0.843837988785E+03   -0.14065E-05   -0.34243E-06  3672   0.138E-02
   1 F= -.84383799E+03 E0= -.84383799E+03  d E =-.128233E-17
  in kB      -1.55177    -1.16107   -17.57979     0.48347     0.18616    -0.06488
  largest force 212.9 meV/Å
point 5
DAV:  16    -0.843802326395E+03    0.15523E-05   -0.39234E-06  3616   0.156E-02
   1 F= -.84380233E+03 E0= -.84380233E+03  d E =-.138752E-40
  in kB      -1.46013     0.20186   -16.86398    -0.20564    -0.22933    -0.64821
  largest force 202.5 meV/Å
point 6
DAV:  18    -0.843862541592E+03    0.83511E-06   -0.12263E-06  3240   0.887E-03
   1 F= -.84386254E+03 E0= -.84386254E+03  d E =-.685038E-16
  in kB      -2.41559    -3.13336   -18.89601     0.44602     0.25897    -0.22316
  largest force 40.0 meV/Å
point 7
DAV:  15    -0.843866852934E+03    0.12812E-05   -0.23186E-06  3408   0.895E-03
   1 F= -.84386685E+03 E0= -.84386685E+03  d E =-.132618E-17
  in kB      -1.99868    -1.86798   -18.20736     0.05877     0.01078    -0.00662
  largest force 35.8 meV/Å
point 8
DAV:  13    -0.843867588274E+03   -0.19586E-05   -0.12517E-06  3320   0.127E-02
   1 F= -.84386759E+03 E0= -.84386759E+03  d E =-.161520E-18
  in kB      -1.64329    -1.19435   -17.80838    -0.19543    -0.17994     0.09627
  largest force 60.4 meV/Å
point 9
DAV:  18    -0.843871244084E+03    0.82948E-06   -0.35316E-07  3112   0.491E-03
   1 F= -.84387124E+03 E0= -.84387124E+03  d E =-.399089E-16
  in kB      -1.83305    -1.60380   -17.90290    -0.15051    -0.14674    -0.03381
  largest force 30.0 meV/Å
point 10
DAV:  13    -0.843873434592E+03    0.25853E-06   -0.12241E-06  3192   0.903E-03
   1 F= -.84387343E+03 E0= -.84387343E+03  d E =-.436413E-14
  in kB      -2.16052    -2.12297   -17.98996     0.09310    -0.03627    -0.08744
  largest force 18.7 meV/Å
point 11
DAV:  13    -0.843875893478E+03    0.17785E-05   -0.25815E-06  3448   0.186E-02
   1 F= -.84387589E+03 E0= -.84387589E+03  d E =-.331386E-13
  in kB      -2.30101    -2.27940   -17.93874     0.15173    -0.00719    -0.01042
  largest force 30.6 meV/Å
point 12
DAV:  17    -0.843878869975E+03    0.86757E-06   -0.63214E-07  3360   0.680E-03
   1 F= -.84387887E+03 E0= -.84387887E+03  d E =-.446057E-15
  in kB      -2.09714    -2.00973   -17.41332     0.10783    -0.04303     0.02958
  largest force 27.2 meV/Å
point 13
DAV:  15    -0.843885910766E+03   -0.83647E-06   -0.25137E-06  3384   0.141E-02
   1 F= -.84388591E+03 E0= -.84388591E+03  d E =-.469907E-20
  in kB      -1.96658    -1.46283   -16.41471    -0.05731    -0.14135     0.13394
  largest force 48.1 meV/Å
point 14
DAV:  19    -0.843885840664E+03    0.56942E-06   -0.94974E-07  3328   0.817E-03
   1 F= -.84388584E+03 E0= -.84388584E+03  d E =-.527287E-24
  in kB      -1.86043    -1.28758   -15.01865    -0.25164    -0.27992     0.11479
  largest force 100.1 meV/Å
point 15
DAV:  15    -0.843889530022E+03    0.86197E-06   -0.24438E-06  3376   0.116E-02
   1 F= -.84388953E+03 E0= -.84388953E+03  d E =-.221983E-19
  in kB      -1.55610    -1.64497   -15.35965     0.11296    -0.00955    -0.26366
  largest force 52.9 meV/Å
point 16
DAV:  14    -0.843897563372E+03    0.88238E-06   -0.12498E-06  3352   0.956E-03
   1 F= -.84389756E+03 E0= -.84389756E+03  d E =-.715057E-19
  in kB      -1.98732    -1.95756   -15.03232     0.20869     0.03923    -0.10529
  largest force 43.3 meV/Å
point 17
DAV:  17    -0.843897657783E+03   -0.18839E-05   -0.82746E-07  3328   0.739E-03
   1 F= -.84389766E+03 E0= -.84389766E+03  d E =-.200147E-22
  in kB      -1.88046    -1.91589   -14.44294     0.03955    -0.01333     0.11275
  largest force 61.4 meV/Å
point 18
DAV:  10    -0.843902368526E+03    0.19103E-05   -0.86633E-06  4640   0.178E-02
   1 F= -.84390237E+03 E0= -.84390237E+03  d E =-.259764E-18
  in kB      -1.96497    -1.92961   -14.60234     0.04972    -0.16775    -0.07265
  largest force 30.2 meV/Å
```

The last point's cell, positions and forces are:

```
  volume of cell :     1019.95
      direct lattice vectors                 reciprocal lattice vectors
     7.327454770  0.481057771  0.058995828     0.134367434  0.028391506  0.030014844
    -1.741274564  7.982400600  0.244486378    -0.008222698  0.122894059  0.019192952
    -3.206448140 -2.882084989 17.080513527    -0.000346405 -0.001857140  0.058167855

 POSITION                                       TOTAL-FORCE (eV/Angst)
 -----------------------------------------------------------------------------------
      0.83761      3.40390     12.48653        -0.003911     -0.007751     -0.024612
      1.19004      6.14593      4.87000        -0.003483      0.007031      0.014845
      2.72930      1.33694     14.79415        -0.000354     -0.005601     -0.012157
      1.50889      0.30870      4.83351         0.004567      0.002306     -0.018111
      5.57688      2.52198      5.09691         0.016433     -0.006993      0.010425
     -1.81273     -0.95455     12.00457        -0.014699      0.001761     -0.011309
      1.25804      3.43873     15.09790        -0.010556      0.019106      0.008745
      2.60695      5.51851     13.74117         0.000530      0.004841     -0.010035
      0.76908      6.10850      2.25789        -0.007074     -0.007045     -0.005841
      1.03904      0.22810      2.32495         0.001963      0.011483      0.005694
     -2.37233     -0.85544     14.97552         0.013531     -0.002932      0.004419
      6.14309      2.41968      2.12665        -0.009005     -0.004814      0.001298
      2.25338      1.25010     12.27924         0.000231      0.004930      0.006115
      1.02716      2.92851      5.47901        -0.000517     -0.002219     -0.001608
      2.74248     -1.36524     11.62767        -0.002789      0.004070      0.001558
     -0.58253      4.02448      3.61226        -0.002005      0.003913      0.010260
     -1.59151      5.60499      5.74463        -0.001605     -0.003761      0.002828
      3.61821      3.94403     11.61609         0.003234      0.000017     -0.006513
      2.10909     -1.23521     14.41739         0.004636      0.005962     -0.005427
     -2.72083      1.43923     13.04398        -0.000529     -0.005192      0.002639
      5.23932      6.25393      2.27847        -0.005644      0.001011      0.010641
      1.65785      2.80154      2.68805        -0.012273     -0.012079     -0.001255
     -3.21118      3.29745     15.07334         0.005726     -0.000025     -0.005479
      6.48580      0.11959      4.06415        -0.005234      0.010260      0.003810
      0.65222      6.63910      7.60256         0.001889     -0.002292     -0.001434
     -0.14183      4.10166      0.35228         0.005105      0.004971      0.004290
      3.93990      0.67125      2.96939         0.010611      0.000724     -0.000914
     -0.17309      0.89202     14.13649        -0.005968      0.004008      0.005979
      1.37454      2.90848      9.74707        -0.000440      0.001954      0.014791
      2.16429      5.45453     17.00218        -0.000142     -0.005373      0.001179
      3.44048      4.57805      4.15493        -0.003038      0.003405     -0.011005
     -1.41566      4.97188     13.19727         0.003948     -0.002854      0.012649
      0.07294      1.96352      3.88455         0.014057     -0.006088     -0.004336
      3.69306     -0.39574     13.22203        -0.021352      0.004392      0.001251
     -1.29626     -0.30177      7.40220        -0.009357      0.007562      0.008156
     -2.26191      1.38789      9.66237         0.012445     -0.006161     -0.010072
     -0.71947      6.38617      3.80317        -0.006565     -0.010727     -0.004527
      2.74304      3.16397     13.55524         0.027231     -0.012936      0.001643
     -2.14608      3.57565      7.62975         0.005203     -0.006436      0.011986
     -3.15784      5.48648      9.67079        -0.004799      0.007572     -0.010570
 -----------------------------------------------------------------------------------
    total drift:                                0.005590     -0.000223     -0.024180
```

The levels, in eV, are:

```
on the mesh  k = 0.0000 0.0000 0.5000  highest filled 1.3047  lowest empty 2.5538
on the mesh  k = 0.3333 0.0000 0.0000  highest filled 1.2418  lowest empty 2.5441
```

The gap is 2.5441 − 1.3047 = 1.2394 eV.

The table follows the longest of each kind of bond that the unstrained crystal has, which are the contacts within 1.2 times an atom's nearest distance and under 1 Å longer than the sum of the covalent radii, or else under 1.1 times that sum, counting only a cation's distances to anions, and leaving out any over 1.4 times the shortest of its kind. Together, the steps are:

| strain (%) | stress (GPa) | energy (meV/atom) | volume (Å³/atom) | space group | gap on the mesh (eV) | longest Cs–F (Å) | longest Po–F (Å) |
| --- | --- | --- | --- | --- | --- | --- | --- |
| 0.00 | -0.004 | 0.00 | 23.956 | P1 | 0.694 | 3.608 | 2.802 |
| 4.00 | 0.592 | 1.66 | 24.294 | P1 | 0.886 | 3.523 | 2.789 |
| 8.17 | 1.098 | 6.76 | 24.666 | P1 | 1.087 | 3.872 | 2.789 |
| 12.47 | 1.413 | 13.87 | 25.166 | P1 | 1.216 | 4.660 | 2.861 |
| 16.97 | 1.271 | 22.59 | 25.499 | P1 | 1.239 | 5.718 | 3.038 |

In the relaxed steps the other five stresses stay within 0.023 GPa of the unstrained cell's. The first step's rise in stress over its strain is 14.9 GPa, where the elastic tensor, calculated separately, gives 14.6 for a very small one. The work of a step is the mean of stress times volume at its two ends, times its logarithmic strain, summed over the components. Up to step 3 that comes to 14.3 meV per atom, against a rise in energy of 13.9.

The highest stress is 1.41 GPa, at step 3, so the peak lies at a strain between 8.2 and 17.0%. If the curve bends downwards, no step rises by more than the one before it, so the peak is at most 2 × 1.413 − 1.098 = 1.73 GPa. The strength is then 1.41 to 1.73 GPa. At step 4 the bond that has stretched most in proportion, which need not be the longest, is Cs–F, from 3.14 Å at rest to 5.72. By the last relaxed step a new bond has formed, Po–F, from 2.87 Å at rest to 2.19, so the structure is rearranging and not only stretching. A contact that was no bond at rest counts as a new one once it comes from beyond 1.25 to within 1.15 times its atom's nearest distance at rest, or from beyond 1.5 to within 1.2, if it is then under 1 Å longer than the sum of the covalent radii.

### The shear on (0 0 −1) along [1 0 0]

In Cartesian axes the plane's normal is (0.00, 0.00, -1.00), and the side that it faces slides along (1.00, 0.00, 0.00). Each step adds a strain of 5.3% to the last cell.

Step 1:

```
point 1
DAV:  10    -0.844479566723E+03    0.76919E-06   -0.28510E-06  3360   0.150E-02
   1 F= -.84447957E+03 E0= -.84447957E+03  d E =-.759465E-38
  in kB      -0.70867    -3.78865    -2.19893     1.94778     1.69553    20.50763
  largest force 695.3 meV/Å
point 2
DAV:  16    -0.844752374629E+03    0.31855E-06   -0.15086E-06  3400   0.945E-03
   1 F= -.84475237E+03 E0= -.84475237E+03  d E =-.130641E-23
  in kB      -0.21926    -1.37192     0.08261     0.15674    -0.10499     3.40618
  largest force 128.3 meV/Å
point 3
DAV:  13    -0.844742445540E+03    0.15992E-06   -0.10268E-05  4888   0.176E-02
   1 F= -.84474245E+03 E0= -.84474245E+03  d E =-.324458E-27
  in kB      -1.84768    -2.07796    -0.96382     0.13274    -0.19115     2.11758
  largest force 225.3 meV/Å
point 4
DAV:  15    -0.844764204826E+03   -0.16986E-05   -0.31446E-06  3672   0.146E-02
   1 F= -.84476420E+03 E0= -.84476420E+03  d E =-.360034E-23
  in kB      -2.04387    -2.18599    -1.75850     0.09187    -0.11753     3.31567
  largest force 40.6 meV/Å
point 5
DAV:  12    -0.844769625657E+03    0.17837E-05   -0.12883E-05  5032   0.170E-02
   1 F= -.84476963E+03 E0= -.84476963E+03  d E =-.248603E-16
  in kB      -2.56955    -2.24314    -2.35517    -0.08749    -0.03583     2.50685
  largest force 39.8 meV/Å
point 6
DAV:  15    -0.844768507208E+03    0.90553E-06   -0.11197E-06  3176   0.788E-03
   1 F= -.84476851E+03 E0= -.84476851E+03  d E =-.148342E-15
  in kB      -2.18289    -1.94639    -1.82553    -0.10547     0.04659     1.87297
  largest force 45.4 meV/Å
point 7
DAV:  11    -0.844771073675E+03   -0.14529E-05   -0.66399E-06  4312   0.229E-02
   1 F= -.84477107E+03 E0= -.84477107E+03  d E =-.472165E-16
  in kB      -2.05781    -2.08704    -1.89518     0.00243     0.00204     2.51482
  largest force 16.4 meV/Å
point 8
DAV:   9    -0.844771425303E+03   -0.15434E-05   -0.32613E-06  3576   0.148E-02
   1 F= -.84477143E+03 E0= -.84477143E+03  d E =-.252689E-15
  in kB      -2.05078    -2.05968    -1.95579     0.03476     0.02658     2.53437
  largest force 13.5 meV/Å
point 9
DAV:  14    -0.844771109108E+03    0.12325E-05   -0.11607E-06  3256   0.760E-03
   1 F= -.84477111E+03 E0= -.84477111E+03  d E =-.195839E-13
  in kB      -2.25645    -2.14397    -2.19433     0.03103     0.04890     2.25763
  largest force 41.6 meV/Å
point 10
DAV:   9    -0.844771661817E+03    0.66055E-06   -0.17728E-05  6352   0.282E-02
   1 F= -.84477166E+03 E0= -.84477166E+03  d E =-.772179E-15
  in kB      -2.13338    -2.12988    -2.07135     0.02621     0.03480     2.42894
  largest force 10.7 meV/Å
point 11
DAV:   9    -0.844771569201E+03    0.77535E-06   -0.53119E-06  3720   0.257E-02
   1 F= -.84477157E+03 E0= -.84477157E+03  d E =-.374875E-14
  in kB      -2.05711    -2.04616    -1.83840    -0.00688    -0.01350     2.23219
  largest force 14.3 meV/Å
```

The last point's cell, positions and forces are:

```
  volume of cell :      962.87
      direct lattice vectors                 reciprocal lattice vectors
     7.840774004  0.045156042 -0.005235070     0.127357000  0.036679811  0.044654334
    -2.356776198  8.228724132 -0.037535078    -0.000681434  0.121453552  0.027008370
    -4.268183981 -3.341293434 14.917726142     0.000042979  0.000318466  0.067117972

 POSITION                                       TOTAL-FORCE (eV/Angst)
 -----------------------------------------------------------------------------------
     -0.15264      2.45219     10.11922         0.002545     -0.002470      0.001320
      0.72530      6.57178      4.57813        -0.002559      0.001331     -0.000291
      1.32627      0.35610     12.60015         0.001056     -0.000803     -0.001055
      1.35242      0.28910      4.74589        -0.002026      0.000721      0.003743
     -1.06671      1.95204      4.99273        -0.007951      0.001281      0.011846
      4.03286     -1.21519      9.78999         0.001406      0.000490     -0.003717
     -0.03679      2.63630     12.83596        -0.000145      0.002702     -0.001143
      1.10725      4.56280     11.27525         0.002719     -0.001101     -0.000634
      0.59150      6.35923      1.91337        -0.000388     -0.002788     -0.000733
      1.64405      0.35403      2.16434        -0.000226      0.004965     -0.001557
     -3.72075     -1.35666     12.93585        -0.002300     -0.001434     -0.000970
     -1.20204      2.07645      1.81930         0.002978      0.002275     -0.001498
      1.61113      0.43124     10.01289         0.001774     -0.000478     -0.001259
      1.82378      2.93193      4.60880        -0.002294     -0.001449     -0.001590
      1.17321     -2.13917     10.15706         0.002558     -0.000106     -0.001107
     -0.37540      4.06368      3.45514         0.000177     -0.003698     -0.001368
     -2.20228      5.84871      4.95585         0.003423      0.005239     -0.005553
      2.81924      3.12055      9.75242         0.000238     -0.001006     -0.000737
      1.40126     -2.23269     12.82623         0.003722      0.006065     -0.001824
     -4.20670      0.92367     11.59213        -0.000385      0.000402     -0.002620
     -2.17896      5.69927      1.77977         0.001795      0.000838      0.001561
      1.58945      3.01321      1.88605        -0.004964     -0.005721      0.005312
     -5.03788      3.26928     12.96938        -0.003915     -0.003145     -0.003935
     -0.64232     -0.33213      3.16950        -0.000976      0.000206      0.003395
      2.05447     -1.60041      7.38518         0.000084      0.000446      0.000459
     -4.55234      0.96013     14.88968        -0.001254     -0.000089     -0.000613
      4.26612      1.10050      3.45081         0.001569      0.000401      0.001308
     -1.32922     -0.34374     11.35029        -0.000939     -0.000285     -0.001962
      0.93153      2.29817      7.37115        -0.000623     -0.000457      0.001826
      0.85619      4.77037     14.75075         0.001842      0.000301     -0.000495
      3.01369      5.29099      3.27983         0.001793      0.001494      0.000937
     -2.41935      3.78858     11.42118        -0.001917      0.000129     -0.000137
      0.33344      2.09515      3.33252         0.005818      0.002752     -0.010516
      2.56317     -1.05896     11.42502         0.001115      0.000863      0.005887
     -1.59862     -0.54088      6.51895         0.004386      0.002082     -0.005499
      4.58132      1.28052      8.23711        -0.003584     -0.000859      0.005792
     -1.02892      6.73184      3.30688        -0.009263     -0.004134      0.000242
      1.54302      2.51998     11.41213         0.000431      0.004998      0.006594
     -2.72818      3.62231      6.53009         0.008658     -0.009873     -0.004925
      3.32524      5.37099      8.20039        -0.004377     -0.000087      0.005518
 -----------------------------------------------------------------------------------
    total drift:                                0.002391     -0.008702      0.003741
```

The levels, in eV, are:

```
on the mesh  k = 0.3333 0.0000 0.0000  highest filled 1.8926  lowest empty 2.6560
on the mesh  k = 0.3333 0.0000 0.5000  highest filled 1.8924  lowest empty 2.6559
```

The gap is 2.6559 − 1.8926 = 0.7633 eV.

Step 2:

```
point 1
DAV:  10    -0.844372103079E+03   -0.76810E-06   -0.21971E-06  3360   0.134E-02
   1 F= -.84437210E+03 E0= -.84437210E+03  d E =-.684405E-46
  in kB      -0.89632    -3.73876    -1.17701     2.00453     1.82621    22.70940
  largest force 699.9 meV/Å
point 2
DAV:  16    -0.844644484034E+03    0.11118E-05   -0.21057E-06  3408   0.115E-02
   1 F= -.84464448E+03 E0= -.84464448E+03  d E =-.225361E-22
  in kB      -0.23321    -1.22341    -0.11099     0.13952    -0.09962     5.27496
  largest force 134.9 meV/Å
point 3
DAV:  14    -0.844646773752E+03   -0.14315E-05   -0.18558E-06  3344   0.120E-02
   1 F= -.84464677E+03 E0= -.84464677E+03  d E =-.291357E-24
  in kB      -1.76942    -2.05698    -0.87029     0.08332    -0.04679     4.66500
  largest force 166.7 meV/Å
point 4
DAV:  15    -0.844649223088E+03    0.10262E-05   -0.25174E-06  3344   0.112E-02
   1 F= -.84464922E+03 E0= -.84464922E+03  d E =-.330891E-16
  in kB      -2.57129    -2.24741    -2.27301    -0.15213     0.11487     4.72990
  largest force 116.3 meV/Å
point 5
DAV:  13    -0.844652735476E+03    0.90157E-06   -0.17593E-06  3336   0.116E-02
   1 F= -.84465274E+03 E0= -.84465274E+03  d E =-.202464E-11
  in kB      -2.26021    -2.26376    -2.84432    -0.11093     0.08750     5.05241
  largest force 117.6 meV/Å
point 6
DAV:  11    -0.844660745138E+03   -0.12872E-05   -0.26771E-06  3328   0.158E-02
   1 F= -.84466075E+03 E0= -.84466075E+03  d E =-.398867E-13
  in kB      -2.02349    -2.08972    -1.64854     0.00329     0.00720     4.71185
  largest force 26.2 meV/Å
point 7
DAV:  14    -0.844659302868E+03    0.93148E-06   -0.10895E-06  3112   0.813E-03
   1 F= -.84465930E+03 E0= -.84465930E+03  d E =-.324110E-14
  in kB      -2.14373    -2.11569    -1.94723     0.09466     0.03406     4.60667
  largest force 73.9 meV/Å
point 8
DAV:  13    -0.844661761875E+03    0.15130E-05   -0.11817E-06  3344   0.135E-02
   1 F= -.84466176E+03 E0= -.84466176E+03  d E =-.258963E-13
  in kB      -2.13188    -2.15639    -2.03504     0.02198     0.02009     4.72819
  largest force 12.7 meV/Å
point 9
DAV:   9    -0.844662027873E+03    0.25915E-06   -0.40636E-06  3504   0.158E-02
   1 F= -.84466203E+03 E0= -.84466203E+03  d E =-.141642E-12
  in kB      -2.11545    -2.07823    -1.99480     0.00291     0.03275     4.60958
  largest force 9.9 meV/Å
```

The last point's cell, positions and forces are:

```
  volume of cell :      966.00
      direct lattice vectors                 reciprocal lattice vectors
     7.846995449  0.080554898 -0.005377401     0.127096640  0.036590208  0.051005119
    -2.319076000  8.148014905 -0.066479478    -0.001239977  0.122597474  0.027100747
    -5.082589528 -3.388400650 15.095785551     0.000039814  0.000552934  0.066381171

 POSITION                                       TOTAL-FORCE (eV/Angst)
 -----------------------------------------------------------------------------------
     -0.61610      2.44280     10.18025         0.001717     -0.000504      0.002524
      0.45399      6.44064      4.65998         0.001191      0.003073     -0.001880
      0.79847      0.35034     12.63240        -0.000410      0.003513      0.000548
      1.03787      0.24712      4.84859         0.001226     -0.001496     -0.002138
     -1.39680      1.92733      5.04326         0.006242     -0.000457     -0.007671
      3.58009     -1.22685      9.89817        -0.005842      0.000605      0.006586
     -0.53686      2.59437     12.89505         0.004934     -0.000831     -0.005045
      0.63649      4.55470     11.38209         0.001483     -0.000102      0.000193
      0.36813      6.29075      1.98659        -0.004603      0.002467      0.004643
      1.38247      0.33512      2.29142        -0.001610     -0.006877      0.002274
     -4.31357     -1.36197     13.10657        -0.002574      0.000097     -0.006823
      6.45265      2.08310      1.80676         0.001355     -0.002146      0.006009
      1.14329      0.40225     10.07046         0.000875      0.000879      0.000190
      1.50971      2.90076      4.70416        -0.002834     -0.001614     -0.000349
      0.70659     -2.17502     10.21410         0.003418      0.000812      0.001518
     -0.67256      4.02336      3.47424        -0.000857     -0.001097     -0.001141
     -2.48968      5.73479      5.00406        -0.003621     -0.001961      0.002862
      2.35921      3.11091      9.83945         0.002140      0.001647     -0.001976
      0.81813     -2.20522     12.88497        -0.000428     -0.001865      0.000353
     -4.72362      0.87987     11.67041         0.000264      0.000433     -0.001735
      5.45347      5.70633      1.77750         0.000564      0.004019     -0.001585
      1.36255      2.94144      1.99340         0.000361      0.001686      0.001074
     -5.57313      3.17687     13.09838        -0.001914     -0.002029     -0.001061
     -0.92361     -0.36055      3.24830         0.001839     -0.000686     -0.000023
      1.65794     -1.61466      7.46954        -0.000255     -0.000567     -0.000334
     -0.39891      4.24110      0.01471        -0.000773      0.000490      0.002697
      4.01586      1.06824      3.44166         0.000594      0.001445      0.000097
     -1.85971     -0.37837     11.53042         0.001545     -0.000813     -0.001795
      0.54918      2.26491      7.45196         0.000423      0.000599     -0.001351
      0.21893      4.71003     14.84246         0.000677      0.000947     -0.001083
      2.77798      5.22201      3.33931         0.000094     -0.000528      0.001189
     -2.92215      3.70831     11.49355        -0.000287     -0.000249     -0.000394
      0.05408      2.03651      3.41165        -0.006982      0.004676      0.000210
      2.06489     -1.08862     11.49675         0.005485     -0.000476      0.000232
     -1.97530     -0.56121      6.59971        -0.004535     -0.001583      0.002209
     -3.66559      1.17136      8.32965         0.002040     -0.000119     -0.001741
     -1.28048      6.59945      3.37437         0.004684     -0.003787      0.001372
      1.06709      2.48991     11.48701        -0.003282      0.000792      0.001590
     -3.09319      3.53473      6.61021        -0.002818      0.002710     -0.000325
      2.95438      5.32271      8.25339         0.000476     -0.001102      0.000079
 -----------------------------------------------------------------------------------
    total drift:                                0.001469     -0.002157      0.005540
```

The levels, in eV, are:

```
on the mesh  k = 0.3333 0.0000 0.0000  highest filled 1.8779  lowest empty 2.7035
on the mesh  k = 0.3333 0.0000 0.5000  highest filled 1.8778  lowest empty 2.7028
```

The gap is 2.7028 − 1.8779 = 0.8249 eV.

Step 3:

```
point 1
DAV:  10    -0.844188195324E+03   -0.76635E-06   -0.20073E-06  3360   0.138E-02
   1 F= -.84418820E+03 E0= -.84418820E+03  d E =-.197627E-31
  in kB      -1.10372    -3.68995    -0.22993     2.00828     2.02251    24.74973
  largest force 702.8 meV/Å
point 2
DAV:  18    -0.844467577987E+03    0.12187E-05   -0.11139E-06  3264   0.821E-03
   1 F= -.84446758E+03 E0= -.84446758E+03  d E =-.159744E-16
  in kB      -0.22008    -1.05355    -0.10319     0.07155    -0.07981     7.10500
  largest force 141.5 meV/Å
point 3
DAV:  14    -0.844468856357E+03    0.99507E-06   -0.19863E-06  3424   0.989E-03
   1 F= -.84446886E+03 E0= -.84446886E+03  d E =-.327551E-27
  in kB      -1.99952    -2.09697    -1.10739     0.07066     0.01718     5.84682
  largest force 212.6 meV/Å
point 4
DAV:  14    -0.844483199235E+03    0.10106E-05   -0.18802E-06  3208   0.113E-02
   1 F= -.84448320E+03 E0= -.84448320E+03  d E =-.143547E-21
  in kB      -2.70799    -2.71338    -2.41473    -0.06760     0.02778     6.34714
  largest force 91.4 meV/Å
point 5
DAV:  19    -0.844480138538E+03    0.10090E-05   -0.65987E-07  3152   0.690E-03
   1 F= -.84448014E+03 E0= -.84448014E+03  d E =-.110584E-10
  in kB      -2.47172    -2.10877    -3.16527    -0.17748     0.01682     6.51390
  largest force 141.7 meV/Å
point 6
DAV:  13    -0.844491950167E+03   -0.19276E-05   -0.45590E-06  3848   0.158E-02
   1 F= -.84449195E+03 E0= -.84449195E+03  d E =-.182247E-16
  in kB      -2.17173    -2.20790    -1.79303    -0.00911     0.09462     6.45484
  largest force 21.6 meV/Å
point 7
DAV:  15    -0.844493789571E+03   -0.13236E-05   -0.11911E-06  3296   0.872E-03
   1 F= -.84449379E+03 E0= -.84449379E+03  d E =-.390123E-13
  in kB      -2.17464    -2.08593    -2.09579    -0.00222     0.02873     6.02568
  largest force 44.9 meV/Å
point 8
DAV:  11    -0.844493064511E+03   -0.47981E-06   -0.49167E-06  3672   0.208E-02
   1 F= -.84449306E+03 E0= -.84449306E+03  d E =-.237944E-11
  in kB      -2.26801    -2.13939    -2.56619     0.00138    -0.07143     5.64725
  largest force 44.0 meV/Å
point 9
DAV:  10    -0.844495374917E+03   -0.12377E-05   -0.35351E-06  3112   0.157E-02
   1 F= -.84449537E+03 E0= -.84449537E+03  d E =-.313666E-12
  in kB      -2.10889    -2.05662    -1.95671    -0.01319     0.03756     6.07017
  largest force 8.8 meV/Å
```

The last point's cell, positions and forces are:

```
  volume of cell :      971.19
      direct lattice vectors                 reciprocal lattice vectors
     7.839571286  0.100465996 -0.005510559     0.127130088  0.036529471  0.057227960
    -2.292270712  8.105988511 -0.081968517    -0.001559844  0.123197209  0.026970669
    -5.890352155 -3.416687664 15.266152678     0.000037514  0.000674668  0.065669860

 POSITION                                       TOTAL-FORCE (eV/Angst)
 -----------------------------------------------------------------------------------
     -1.05411      2.47285     10.26230        -0.000062      0.000552      0.000762
      0.14138      6.34037      4.73346        -0.001782     -0.000486      0.001422
      0.31644      0.36391     12.68125        -0.000778      0.003437      0.004359
      0.72933      0.22631      4.92928        -0.000006     -0.000725     -0.000158
     -1.75107      1.92312      5.08787         0.003514      0.000077     -0.005526
      3.14244     -1.24395     10.01037        -0.003850      0.000289      0.005760
     -1.01059      2.56115     12.97686         0.000463      0.000494      0.000774
      0.21045      4.56300     11.55147         0.000009     -0.001295      0.003190
      0.09267      6.26830      2.06214        -0.000780      0.002022     -0.002046
      1.06030      0.31081      2.39481        -0.002519      0.001046     -0.003062
     -4.88475     -1.31722     13.26858         0.005644     -0.004866     -0.004695
      6.22028      2.01812      1.80228         0.000170     -0.001492      0.000744
      0.65684      0.36442     10.13648        -0.001854     -0.000564      0.003154
      1.12927      2.91056      4.80554        -0.000242     -0.001073      0.001161
      0.30907     -2.24168     10.25791         0.004618     -0.005017     -0.001050
     -1.02147      3.98924      3.45779        -0.001053     -0.001369     -0.001548
     -2.80864      5.65684      5.06490         0.002589      0.002439     -0.003484
      1.90557      3.13011      9.93584         0.002123     -0.000217     -0.000882
      0.24600     -2.16829     12.92523        -0.002086      0.000306      0.004354
     -5.19688      0.86543     11.69281        -0.000648      0.001140      0.001249
      5.18275      5.74157      1.76926         0.001896      0.002325     -0.001399
      1.10677      2.88421      2.10072        -0.001801     -0.001680     -0.002031
     -6.06782      3.07255     13.25922        -0.000212     -0.001199      0.002863
     -1.24614     -0.38111      3.37407        -0.002010     -0.000307      0.001669
      1.26386     -1.62092      7.53851         0.000190      0.000379      0.000458
     -0.59736      4.20161      0.09694        -0.001172      0.000889      0.001474
      3.72262      1.03805      3.43370        -0.003077     -0.001051     -0.001258
     -2.36717     -0.39242     11.71679         0.002545     -0.000001      0.000773
      0.15385      2.24887      7.54316         0.000859     -0.000201      0.000456
     -0.38068      4.70559     14.90691         0.002847      0.000670     -0.002986
      2.48784      5.17854      3.40502        -0.001958     -0.000065     -0.000584
     -3.39200      3.66084     11.57115         0.000879      0.000699      0.000045
     -0.26291      1.99416      3.48612        -0.006145     -0.000625      0.002168
      1.58497     -1.10189     11.56285         0.002988      0.002981      0.000825
     -2.36744     -0.57302      6.67539         0.000351     -0.001598     -0.003683
     -4.05554      1.13718      8.42261        -0.000475      0.001544      0.002246
     -1.58108      6.52127      3.44270        -0.001490      0.002633     -0.000563
      0.61675      2.47672     11.58293         0.002608      0.001031     -0.003768
     -3.47199      3.48578      6.69162        -0.000931     -0.000324     -0.001332
      2.57057      5.30198      8.32317         0.000639     -0.000797      0.000149
 -----------------------------------------------------------------------------------
    total drift:                               -0.005085      0.007047      0.005574
```

The levels, in eV, are:

```
on the mesh  k = 0.3333 0.0000 0.0000  highest filled 1.8532  lowest empty 2.7095
on the mesh  k = 0.3333 0.0000 0.5000  highest filled 1.8531  lowest empty 2.7085
```

The gap is 2.7085 − 1.8532 = 0.8553 eV.

Step 4:

```
point 1
DAV:  15    -0.843981841486E+03    0.89468E-06   -0.75907E-07  3032   0.669E-03
   1 F= -.84398184E+03 E0= -.84398184E+03  d E =-.891361E-34
  in kB      -1.25018    -3.57436     0.52108     1.86826     2.09780    25.46708
  largest force 710.3 meV/Å
point 2
DAV:  30    -0.844265565207E+03   -0.10943E-05   -0.55282E-07  3072   0.585E-03
   1 F= -.84426557E+03 E0= -.84426557E+03  d E =-.482061E-17
  in kB      -0.41935    -1.26079     0.08063     0.15553     0.10440     8.18437
  largest force 137.8 meV/Å
point 3
DAV:  21    -0.844265363155E+03    0.96663E-06   -0.30416E-07  2952   0.423E-03
   1 F= -.84426536E+03 E0= -.84426536E+03  d E =-.545073E-20
  in kB      -1.79793    -1.83453    -1.29611    -0.07125     0.07053     6.48470
  largest force 221.4 meV/Å
point 4
DAV:  14    -0.844279084964E+03    0.17919E-05   -0.33877E-06  3528   0.165E-02
   1 F= -.84427908E+03 E0= -.84427908E+03  d E =-.143947E-16
  in kB      -2.29651    -2.09680    -2.02792     0.07843    -0.00488     8.22265
  largest force 44.9 meV/Å
point 5
DAV:  15    -0.844290408611E+03    0.14708E-05   -0.54504E-07  2992   0.615E-03
   1 F= -.84429041E+03 E0= -.84429041E+03  d E =-.320408E-13
  in kB      -2.35388    -2.05288    -2.12452    -0.09200     0.06228     7.48782
  largest force 24.8 meV/Å
point 6
DAV:  14    -0.844305362004E+03   -0.13872E-05   -0.11549E-06  3320   0.120E-02
   1 F= -.84430536E+03 E0= -.84430536E+03  d E =-.119410E-10
  in kB      -2.13811    -1.75202    -1.93471    -0.22760     0.18058     6.30682
  largest force 46.5 meV/Å
point 7
DAV:  17    -0.844328451849E+03    0.45272E-06   -0.81155E-07  3296   0.705E-03
   1 F= -.84432845E+03 E0= -.84432845E+03  d E =-.176329E-19
  in kB      -2.03030    -1.47829    -2.11861    -0.31715     0.18762     5.23328
  largest force 74.0 meV/Å
point 8
DAV:  12    -0.844353805756E+03    0.91222E-06   -0.19730E-05  5432   0.332E-02
   1 F= -.84435381E+03 E0= -.84435381E+03  d E =-.203887E-18
  in kB      -2.05990    -1.37829    -2.58778    -0.19222     0.02424     4.78329
  largest force 95.8 meV/Å
point 9
DAV:  15    -0.844374506012E+03    0.35603E-06   -0.11299E-06  3320   0.994E-03
   1 F= -.84437451E+03 E0= -.84437451E+03  d E =-.174488E-11
  in kB      -2.02266    -1.89368    -2.51872     0.11248    -0.13209     4.21872
  largest force 109.1 meV/Å
point 10
DAV:  18    -0.844398969284E+03    0.10427E-05   -0.53273E-07  2896   0.630E-03
   1 F= -.84439897E+03 E0= -.84439897E+03  d E =-.514057E-11
  in kB      -1.83243    -2.85806    -2.23917     0.34350    -0.33510     4.03701
  largest force 111.3 meV/Å
point 11
DAV:  15    -0.844423551696E+03   -0.12583E-05   -0.64558E-07  3032   0.734E-03
   1 F= -.84442355E+03 E0= -.84442355E+03  d E =-.902917E-18
  in kB      -2.34841    -2.24975    -2.50841    -0.00182    -0.23949     2.95294
  largest force 169.1 meV/Å
point 12
DAV:  14    -0.844453012423E+03    0.16953E-05   -0.15609E-06  3360   0.144E-02
   1 F= -.84445301E+03 E0= -.84445301E+03  d E =-.182623E-15
  in kB      -2.81149    -2.16165    -2.42698    -0.48417    -0.30497     1.87618
  largest force 109.4 meV/Å
point 13
DAV:  15    -0.844478418996E+03    0.46493E-06   -0.13038E-06  3040   0.913E-03
   1 F= -.84447842E+03 E0= -.84447842E+03  d E =-.768766E-17
  in kB      -3.29063    -2.16699    -3.09999    -0.35340    -0.35239     0.86929
  largest force 129.2 meV/Å
point 14
DAV:  14    -0.844496023272E+03    0.15720E-05   -0.47093E-06  3792   0.117E-02
   1 F= -.84449602E+03 E0= -.84449602E+03  d E =-.570154E-18
  in kB      -1.04162    -0.74272    -1.69322     0.04818    -0.04605     1.12680
  largest force 151.0 meV/Å
point 15
DAV:  19    -0.844511618389E+03    0.17971E-05   -0.79512E-07  3024   0.718E-03
   1 F= -.84451162E+03 E0= -.84451162E+03  d E =-.792845E-27
  in kB      -2.61090    -2.88404    -2.69897     0.10087    -0.04796     0.20097
  largest force 124.9 meV/Å
point 16
DAV:  20    -0.844513039213E+03   -0.39202E-06   -0.44060E-07  3152   0.512E-03
   1 F= -.84451304E+03 E0= -.84451304E+03  d E =-.590105E-25
  in kB      -3.37870    -3.65001    -3.38301    -0.26230    -0.42306    -0.00777
  largest force 258.1 meV/Å
point 17
DAV:  15    -0.844523209096E+03    0.42649E-06   -0.13568E-06  3336   0.106E-02
   1 F= -.84452321E+03 E0= -.84452321E+03  d E =-.111386E-21
  in kB      -1.62581    -1.50672    -2.00616     0.04360    -0.15089     0.60330
  largest force 141.9 meV/Å
point 18
DAV:  11    -0.844527828083E+03    0.10785E-05   -0.13111E-05  5072   0.315E-02
   1 F= -.84452783E+03 E0= -.84452783E+03  d E =-.124796E-19
  in kB      -1.87263    -2.10057    -1.74818     0.09243    -0.24809     0.28959
  largest force 82.6 meV/Å
```

The last point's cell, positions and forces are:

```
  volume of cell :     1002.71
      direct lattice vectors                 reciprocal lattice vectors
     7.877988402 -0.018166258 -0.005952468     0.127071408  0.037612984  0.064476027
    -2.425615112  8.401863627 -0.120864081     0.000296420  0.119503743  0.027594254
    -6.685296767 -3.496781582 15.215491831     0.000052066  0.000963991  0.065966908

 POSITION                                       TOTAL-FORCE (eV/Angst)
 -----------------------------------------------------------------------------------
     -1.30246      2.30797     10.31725         0.027961      0.019046      0.009910
     -0.63899      6.66771      4.58292         0.016080     -0.001262      0.007458
      0.10918      0.31376     12.61293         0.008730      0.013666     -0.006265
     -0.00711      0.17045      4.97774        -0.001250      0.001565      0.010957
     -2.30469      1.91659      5.19410        -0.010583     -0.008774      0.015698
      2.85739     -1.31636      9.84282         0.011017      0.003077     -0.017367
     -0.98088      2.71334     13.08557         0.031261      0.015692     -0.022800
     -0.05372      4.49298     11.26772         0.010843     -0.063740      0.009652
     -0.94187      6.38583      1.85428         0.003698      0.002475     -0.009678
      0.44146      0.33573      2.41708        -0.002329     -0.009633     -0.009445
     -4.63136     -1.42950     12.76457        -0.002026     -0.007611      0.020561
      5.19245      2.05611      2.13760        -0.047336     -0.007536     -0.025142
      0.56954      0.37225     10.04180         0.005009      0.004087      0.003263
      0.62529      2.80002      4.62092         0.011581      0.006744      0.009648
      0.06565     -2.20426     10.36811        -0.005040     -0.001754     -0.001180
     -1.57704      4.01221      3.65213        -0.004936      0.022390     -0.000116
     -3.52360      5.92224      5.05390        -0.003051     -0.006439     -0.006693
      1.71928      3.07255      9.82585        -0.022501     -0.008746      0.012534
      0.50691     -2.24176     13.07246        -0.007372     -0.019869      0.028889
     -5.36853      0.95828     11.69575        -0.008964     -0.020289      0.000290
      4.23768      5.59577      2.07555        -0.034053     -0.028198     -0.007080
      0.09861      2.91780      1.85937         0.018076      0.004219     -0.027536
     -6.07293      3.41684     12.92708        -0.065680     -0.003980     -0.014274
      5.94522     -0.42362      3.30975         0.001068     -0.006098      0.002972
      0.87163     -1.70074      7.52824        -0.003179     -0.001147     -0.004862
      5.90441      4.16887      0.17903        -0.007369     -0.018038      0.004044
      2.98055      0.97842      3.87323         0.006253     -0.002397     -0.001090
     -2.40939     -0.38503     11.13922         0.005883     -0.016042     -0.004484
     -0.28802      2.24642      7.48263        -0.001154     -0.000541      0.001357
     -5.36428     -3.35050     14.83903         0.016573     -0.007428     -0.005838
      1.54738      5.27846      3.29587         0.000691      0.000848     -0.002832
     -3.43259      3.85124     11.59473         0.009009      0.004675     -0.005684
     -1.00304      2.03408      3.45070         0.017955     -0.030485      0.015592
      1.50346     -1.06167     11.53510        -0.012495      0.064629     -0.007492
     -2.81056     -0.63868      6.71251         0.009585      0.003843     -0.012209
     -4.50169      1.25005      8.31316         0.002837      0.002806     -0.003530
     -2.46294      6.84834      3.39290         0.005145      0.015162      0.019526
      0.48143      2.50245     11.51668         0.010521      0.078317      0.024023
     -3.95856      3.66541      6.62323         0.006245      0.003955     -0.006839
     -5.78721      5.35712      8.28366         0.003297      0.002811      0.006060
 -----------------------------------------------------------------------------------
    total drift:                                0.001501      0.007386     -0.014344
```

The levels, in eV, are:

```
on the mesh  k = 0.3333 0.0000 0.0000  highest filled 1.6333  lowest empty 2.2479
```

The gap is 2.2479 − 1.6333 = 0.6146 eV.

The table follows the longest of each kind of bond that the unstrained crystal has, which are the contacts within 1.2 times an atom's nearest distance and under 1 Å longer than the sum of the covalent radii, or else under 1.1 times that sum, counting only a cation's distances to anions, and leaving out any over 1.4 times the shortest of its kind. Together, the steps are:

| strain (%) | stress (GPa) | energy (meV/atom) | volume (Å³/atom) | space group | gap on the mesh (eV) | longest Cs–F (Å) | longest Po–F (Å) |
| --- | --- | --- | --- | --- | --- | --- | --- |
| 0.00 | -0.003 | 0.00 | 23.956 | P1 | 0.694 | 3.608 | 2.802 |
| 5.35 | 0.223 | 0.86 | 24.072 | P1 | 0.763 | 3.572 | 2.813 |
| 10.76 | 0.461 | 3.60 | 24.150 | P1 | 0.825 | 3.528 | 2.814 |
| 16.21 | 0.607 | 7.76 | 24.280 | P1 | 0.855 | 3.891 | 2.824 |
| 21.82 | 0.029 | 6.95 | 25.068 | P1 | 0.615 | 5.259 | 2.809 |

At step 4 the atoms were still moving when the relaxation stopped, with a force of 83 meV/Å, so that row is no relaxed state. In the relaxed steps the other five stresses stay within 0.013 GPa of the unstrained cell's. The first step's rise in stress over its strain is 4.2 GPa, where the elastic tensor, calculated separately, gives 4.0 for a very small one. The work of a step is the mean of stress times volume at its two ends, times its logarithmic strain, summed over the components. Up to step 3 that comes to 7.8 meV per atom, against a rise in energy of 7.8.

The stress was at its highest in the last relaxed step, and the next step did not settle, so that stress, 0.61 GPa at a strain of 16.2%, is only a lower bound on this path's strength.

### All the loads

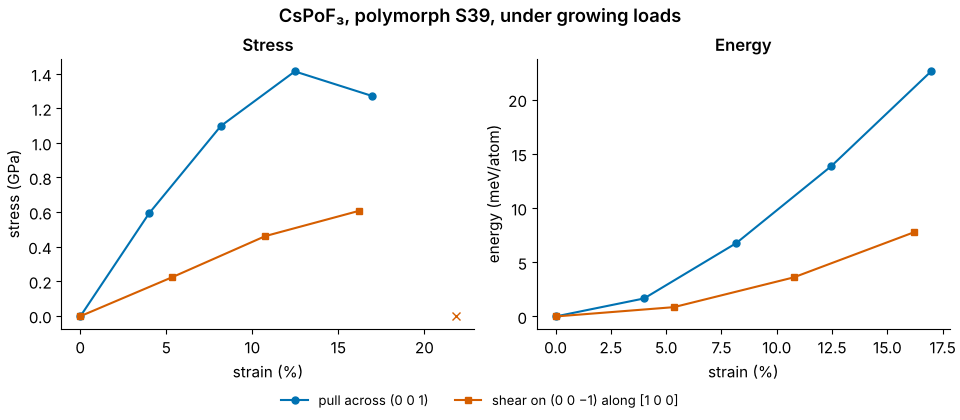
The stress (left) and the energy (right) of polymorph S39 along each load, with the other strains and the atoms relaxed at every step. A curve's peak, which lies near its highest point, is its ideal strength. A curve that ends without a peak gives only a lower bound on its strength. A cross at zero stress marks the strain of a further step, which isn't drawn since its atoms didn't settle.

In the pull across (0 0 1), step 4 stopped short of the limits, with a force of 30 meV/Å. In the shear on (0 0 −1) along [1 0 0], the atoms were still moving when the last step stopped, with a force of 83 meV/Å. By then the volume had changed by +3.2% in that step and one Cs–F contact had come from 4.50 Å at rest to a bond's 3.09, so the structure may have been changing into another. These strengths are for a perfect crystal at 0 K, with its symmetry kept, and along these loads alone. The weakest direction may be another, and vibrations and flaws would lower them all. Their ranges come from the steps' size alone, and leave out the k-mesh and the functional's error.

## Vibrations at the zone centre, in DFT: polymorph S39 of CsPoF3

### The relaxed cell

Frequencies are curvatures of the energy at its minimum, and a low one moves a lot with a small error in the structure. So the cell and the atoms were relaxed again with the settings that give the forces: r²SCAN+rVV10 in our DFT code, with projector-augmented waves up to 500 eV and a mesh of 5×5×3 k-points through Γ. All the runs here are without spin polarisation or spin–orbit coupling. Our DFT code's steps follow, between which the energy can also shift slightly as the basis follows the cell. The aim was forces under 0.004 eV/Å and stresses under 0.01 GPa.

| Step | Energy above the lowest (meV/atom) | Largest force component (eV/Å) | Pressure (GPa) |
| --- | --- | --- | --- |
| 1 | 0.278 | 0.0588 | -0.182 |
| 2 | 0.000 | 0.0126 | 0.017 |
| 3 | 0.030 | 0.0098 | -0.001 |
| 4 | 0.024 | 0.0022 | 0.000 |
| 5 | 0.210 | 0.0022 | -0.013 |
| 6 | 0.153 | 0.0079 | 0.000 |
| 7 | 0.152 | 0.0036 | -0.001 |
| 8 | 0.211 | 0.0036 | -0.003 |
| 9 | 0.196 | 0.0024 | 0.001 |
| 10 | 0.207 | 0.0024 | 0.001 |

The volume went from 23.982 to 23.900 Å³ per atom. The total energy at rest is -5003.4211 eV per atom, which compares only with runs of the same build and settings. The space group is P1 and the point group 1. The gap on this mesh is 0.65 eV. The primitive cell that it returned, averaged over that symmetry, has these vectors, as rows in Å. They fix the Cartesian axes x, y and z of every tensor below:

```
 7.8128   0.0087  -0.0085
-2.3871   8.3184   0.0004
-3.4603  -3.2865  14.7096
```

| Atom | Fractional coordinates in the primitive cell |
| --- | --- |
| F1 | 0.51416 0.56721 0.68325 |
| F2 | 0.54357 0.92565 0.30563 |
| F3 | 0.73109 0.38127 0.85350 |
| F4 | 0.40265 0.16464 0.31515 |
| F5 | 0.16744 0.37216 0.33540 |
| F6 | 0.89748 0.11393 0.65754 |
| F7 | 0.64250 0.66319 0.86799 |
| F8 | 0.79679 0.84989 0.76137 |
| F9 | 0.41243 0.82608 0.12493 |
| F10 | 0.33349 0.10158 0.13811 |
| F11 | 0.03592 0.18251 0.86786 |
| F12 | 0.02301 0.30662 0.12164 |
| F13 | 0.66011 0.32152 0.67608 |
| F14 | 0.55403 0.47772 0.30666 |
| F15 | 0.51815 0.01664 0.68500 |
| F16 | 0.27124 0.58522 0.23143 |
| F17 | 0.16234 0.84843 0.33222 |
| F18 | 0.90124 0.63673 0.65721 |
| F19 | 0.65409 0.07193 0.86591 |
| F20 | 0.00378 0.42511 0.77984 |
| F21 | 0.03002 0.74546 0.11961 |
| F22 | 0.41608 0.41904 0.12160 |
| F23 | 0.03768 0.74656 0.87333 |
| F24 | 0.05972 0.04757 0.21084 |
| Cs1 | 0.53296 0.00456 0.49528 |
| Cs2 | 0.13943 0.52479 0.99603 |
| Cs3 | 0.75162 0.22837 0.23368 |
| Cs4 | 0.31157 0.26212 0.75961 |
| Cs5 | 0.53178 0.47591 0.49537 |
| Cs6 | 0.92426 0.97395 0.99471 |
| Cs7 | 0.73453 0.73143 0.21948 |
| Cs8 | 0.33048 0.77086 0.77041 |
| Po1 | 0.28222 0.34649 0.22052 |
| Po2 | 0.78549 0.18082 0.77083 |
| Po3 | 0.07031 0.11059 0.43661 |
| Po4 | 0.99553 0.37547 0.55410 |
| Po5 | 0.27638 0.91424 0.21970 |
| Po6 | 0.78359 0.61036 0.77078 |
| Po7 | 0.08122 0.61903 0.43796 |
| Po8 | 0.98245 0.87026 0.55351 |

### Displaced cells and force constants

Each atom that symmetry doesn't relate to an earlier one was moved by 0.015 Å, in as many directions as its site's symmetry needs, and in both senses unless symmetry turns one into the other. That takes 240 cells, where there would be 240 without symmetry. Our DFT code returned these energies in eV (at zero smearing) and forces along x, y and z in eV/Å, with the shifts in Å:

```
at rest; energy -200136.842958
F1 -0.00087 0.00002 -0.00077
F2 0.00057 -0.00010 0.00062
F3 0.00036 0.00038 -0.00038
F4 0.00018 0.00028 0.00106
F5 -0.00098 0.00003 0.00127
F6 0.00096 0.00010 -0.00116
F7 -0.00044 -0.00003 -0.00012
F8 0.00020 -0.00022 -0.00035
F9 0.00064 -0.00016 -0.00001
F10 -0.00053 0.00000 0.00034
F11 0.00046 0.00042 -0.00008
F12 -0.00044 -0.00040 -0.00025
F13 -0.00033 0.00008 -0.00090
F14 0.00047 0.00066 0.00067
F15 -0.00048 -0.00049 -0.00046
F16 -0.00009 -0.00028 0.00024
F17 -0.00084 -0.00017 0.00101
F18 0.00056 0.00068 -0.00107
F19 -0.00040 -0.00031 -0.00030
F20 0.00031 -0.00017 -0.00027
F21 -0.00030 0.00005 -0.00010
F22 0.00013 0.00011 0.00045
F23 0.00031 0.00002 0.00020
F24 -0.00001 0.00002 0.00026
Cs1 -0.00014 -0.00033 0.00022
Cs2 0.00017 0.00032 -0.00044
Cs3 -0.00051 -0.00006 -0.00022
Cs4 0.00062 0.00014 0.00014
Cs5 0.00007 0.00053 -0.00007
Cs6 -0.00018 -0.00005 0.00039
Cs7 0.00029 -0.00030 0.00017
Cs8 0.00006 -0.00014 0.00009
Po1 0.00095 0.00016 -0.00229
Po2 -0.00037 -0.00024 0.00243
Po3 -0.00011 -0.00023 -0.00010
Po4 0.00013 0.00000 0.00005
Po5 0.00026 -0.00015 -0.00217
Po6 -0.00063 -0.00006 0.00200
Po7 0.00022 -0.00007 -0.00031
Po8 -0.00026 -0.00001 0.00020

F1 moved by 0.01500 0.00002 -0.00002; energy -200136.842024
F1 -0.12473 0.00967 -0.06214
F2 0.00103 -0.00009 0.00134
F3 -0.00104 -0.00885 0.00088
F4 0.00033 0.00046 0.00184
F5 -0.00155 0.00010 0.00208
F6 0.00300 0.00018 -0.00357
F7 -0.01129 -0.00021 -0.00339
F8 -0.00126 0.00626 0.00109
F9 0.00041 0.00013 0.00101
F10 -0.00052 -0.00009 0.00107
F11 0.00144 0.00080 -0.00018
F12 -0.00010 -0.00045 0.00088
F13 0.00461 -0.00962 -0.00150
F14 0.00103 0.00090 0.00132
F15 -0.00328 -0.00315 -0.00213
F16 -0.00010 -0.00028 0.00067
F17 -0.00149 -0.00074 0.00227
F18 0.00637 0.00319 -0.00732
F19 -0.00233 -0.00183 -0.00031
F20 0.00784 -0.00763 -0.00143
F21 -0.00003 0.00038 0.00127
F22 0.00013 -0.00025 0.00128
F23 0.01983 0.01754 0.02235
F24 -0.00004 0.00001 0.00089
Cs1 -0.00002 0.00003 0.00031
Cs2 -0.00087 0.00144 -0.00233
Cs3 -0.00049 -0.00012 -0.00102
Cs4 0.00013 -0.00188 0.00225
Cs5 0.00385 0.00007 -0.00729
Cs6 0.00100 -0.00115 -0.00129
Cs7 0.00022 -0.00027 -0.00050
Cs8 0.00323 -0.00373 -0.00092
Po1 0.00069 0.00024 -0.00513
Po2 0.00089 0.00715 0.00630
Po3 0.00060 -0.00023 -0.00082
Po4 0.00104 0.00103 0.00344
Po5 0.00027 -0.00037 -0.00581
Po6 0.09180 -0.00807 0.05341
Po7 0.00075 0.00060 -0.00096
Po8 -0.00136 -0.00119 0.00206

F1 moved by -0.01500 -0.00002 0.00002; energy -200136.842077
F1 0.11749 -0.00983 0.05533
F2 0.00011 -0.00011 -0.00008
F3 0.00174 0.00953 -0.00163
F4 0.00003 0.00010 0.00030
F5 -0.00040 -0.00004 0.00047
F6 -0.00108 0.00000 0.00124
F7 0.01028 0.00014 0.00297
F8 0.00157 -0.00670 -0.00182
F9 0.00087 -0.00045 -0.00103
F10 -0.00054 0.00009 -0.00038
F11 -0.00053 0.00004 0.00002
F12 -0.00077 -0.00035 -0.00137
F13 -0.00522 0.00961 -0.00032
F14 -0.00010 0.00042 0.00005
F15 0.00232 0.00217 0.00119
F16 -0.00007 -0.00029 -0.00019
F17 -0.00019 0.00040 -0.00024
F18 -0.00519 -0.00184 0.00526
F19 0.00155 0.00123 -0.00031
F20 -0.00721 0.00724 0.00086
F21 -0.00058 -0.00029 -0.00146
F22 0.00013 0.00046 -0.00037
F23 -0.01893 -0.01723 -0.02165
F24 0.00002 0.00003 -0.00037
Cs1 -0.00026 -0.00069 0.00012
Cs2 0.00120 -0.00079 0.00143
Cs3 -0.00054 -0.00001 0.00056
Cs4 0.00106 0.00211 -0.00195
Cs5 -0.00372 0.00099 0.00696
Cs6 -0.00135 0.00105 0.00207
Cs7 0.00036 -0.00033 0.00083
Cs8 -0.00351 0.00372 0.00136
Po1 0.00119 0.00008 0.00050
Po2 -0.00161 -0.00764 -0.00136
Po3 -0.00083 -0.00023 0.00061
Po4 -0.00081 -0.00105 -0.00337
Po5 0.00026 0.00007 0.00143
Po6 -0.08730 0.00798 -0.04436
Po7 -0.00031 -0.00075 0.00034
Po8 0.00084 0.00117 -0.00166

F1 moved by -0.00414 0.01442 0.00000; energy -200136.842601
F1 0.04194 -0.03778 0.00458
F2 0.00048 -0.00009 0.00047
F3 0.00006 0.00063 -0.00026
F4 0.00016 0.00019 0.00083
F5 -0.00079 0.00004 0.00098
F6 0.00060 0.00080 -0.00036
F7 0.00282 -0.00271 0.00213
F8 0.01241 0.00475 0.00947
F9 0.00065 -0.00025 -0.00024
F10 -0.00052 0.00002 0.00019
F11 0.00045 0.00094 -0.00069
F12 -0.00051 -0.00034 -0.00052
F13 -0.01434 0.01260 -0.00462
F14 0.00028 0.00061 0.00063
F15 0.00014 0.00281 0.00043
F16 -0.00008 -0.00027 0.00012
F17 -0.00074 -0.00008 0.00081
F18 0.00002 -0.00120 0.00239
F19 0.00074 0.00144 -0.00066
F20 -0.00098 0.00102 -0.00038
F21 -0.00033 -0.00007 -0.00043
F22 0.00015 0.00023 0.00017
F23 -0.00823 -0.00650 -0.00934
F24 0.00002 0.00001 0.00015
Cs1 -0.00006 -0.00132 0.00031
Cs2 0.00038 0.00013 0.00014
Cs3 -0.00050 -0.00004 -0.00008
Cs4 0.00007 0.00188 -0.00031
Cs5 -0.00129 0.00146 0.00272
Cs6 -0.00070 0.00011 0.00028
Cs7 0.00032 -0.00030 0.00033
Cs8 -0.00499 0.00451 0.00300
Po1 0.00090 0.00005 -0.00152
Po2 0.00096 -0.00918 0.00527
Po3 -0.00018 -0.00036 -0.00013
Po4 0.00085 0.00019 -0.00027
Po5 0.00026 -0.00004 -0.00136
Po6 -0.03004 0.02650 -0.01412
Po7 0.00003 -0.00020 -0.00026
Po8 -0.00040 -0.00017 0.00016

F1 moved by 0.00414 -0.01442 0.00000; energy -200136.842594
F1 -0.04368 0.03767 -0.00634
F2 0.00065 -0.00011 0.00077
F3 0.00068 0.00027 -0.00051
F4 0.00020 0.00036 0.00130
F5 -0.00115 0.00002 0.00155
F6 0.00132 -0.00061 -0.00196
F7 -0.00369 0.00261 -0.00245
F8 -0.01178 -0.00500 -0.01000
F9 0.00063 -0.00007 0.00021
F10 -0.00054 -0.00002 0.00050
F11 0.00047 -0.00010 0.00057
F12 -0.00037 -0.00045 0.00001
F13 0.01426 -0.01294 0.00286
F14 0.00065 0.00070 0.00071
F15 -0.00109 -0.00378 -0.00132
F16 -0.00010 -0.00029 0.00035
F17 -0.00094 -0.00025 0.00121
F18 0.00106 0.00252 -0.00447
F19 -0.00154 -0.00206 0.00007
F20 0.00152 -0.00124 -0.00014
F21 -0.00028 0.00016 0.00023
F22 0.00010 -0.00001 0.00072
F23 0.00872 0.00636 0.00959
F24 -0.00004 0.00003 0.00037
Cs1 -0.00023 0.00065 0.00015
Cs2 -0.00004 0.00049 -0.00101
Cs3 -0.00052 -0.00008 -0.00037
Cs4 0.00111 -0.00177 0.00064
Cs5 0.00140 -0.00036 -0.00281
Cs6 0.00033 -0.00019 0.00051
Cs7 0.00027 -0.00030 0.00002
Cs8 0.00483 -0.00465 -0.00266
Po1 0.00099 0.00027 -0.00305
Po2 -0.00176 0.00862 -0.00056
Po3 -0.00004 -0.00010 -0.00007
Po4 -0.00058 -0.00020 0.00036
Po5 0.00027 -0.00026 -0.00296
Po6 0.02861 -0.02612 0.01807
Po7 0.00041 0.00005 -0.00037
Po8 -0.00013 0.00017 0.00024

F1 moved by -0.00336 -0.00319 0.01427; energy -200136.842490
F1 -0.03242 -0.00520 -0.07386
F2 0.00107 -0.00010 0.00151
F3 0.00089 -0.00183 -0.00148
F4 0.00033 0.00141 0.00295
F5 -0.00078 0.00016 0.00291
F6 0.00216 -0.00019 -0.00423
F7 0.00740 0.00198 0.01304
F8 -0.00032 0.00282 -0.00468
F9 0.00009 0.00014 0.00140
F10 -0.00061 0.00006 0.00145
F11 -0.00077 0.00047 -0.00064
F12 0.00037 -0.00043 0.00155
F13 -0.00225 0.00198 -0.00674
F14 0.00097 0.00073 0.00400
F15 -0.00092 -0.00130 -0.00293
F16 0.00004 -0.00045 0.00090
F17 -0.00127 -0.00056 0.00217
F18 -0.00041 0.00348 -0.01351
F19 0.00024 0.00046 -0.00089
F20 0.00318 -0.00506 -0.00135
F21 0.00027 0.00054 0.00172
F22 -0.00019 -0.00051 0.00199
F23 0.00542 0.00582 0.01091
F24 0.00008 0.00025 0.00104
Cs1 -0.00012 -0.00007 0.00046
Cs2 -0.00017 0.00104 -0.00243
Cs3 -0.00035 -0.00021 -0.00121
Cs4 0.00010 -0.00175 0.00328
Cs5 -0.00317 0.00098 0.00829
Cs6 -0.00006 -0.00131 -0.00165
Cs7 0.00040 -0.00008 -0.00084
Cs8 -0.00692 0.00350 0.00649
Po1 -0.00032 -0.00014 -0.00839
Po2 0.00081 0.00195 0.00985
Po3 -0.00025 -0.00043 -0.00095
Po4 0.00045 0.00012 0.00172
Po5 0.00009 -0.00105 -0.00697
Po6 0.02724 -0.00742 0.05471
Po7 0.00019 0.00031 -0.00100
Po8 -0.00050 -0.00011 0.00142

F1 moved by 0.00336 0.00319 -0.01427; energy -200136.842504
F1 0.02932 0.00496 0.07224
F2 0.00006 -0.00010 -0.00027
F3 -0.00015 0.00270 0.00069
F4 0.00003 -0.00088 -0.00085
F5 -0.00119 -0.00011 -0.00040
F6 -0.00028 0.00039 0.00196
F7 -0.00804 -0.00192 -0.01263
F8 0.00065 -0.00335 0.00391
F9 0.00120 -0.00047 -0.00145
F10 -0.00045 -0.00006 -0.00078
F11 0.00167 0.00037 0.00048
F12 -0.00126 -0.00036 -0.00208
F13 0.00149 -0.00172 0.00497
F14 -0.00005 0.00059 -0.00273
F15 -0.00003 0.00032 0.00204
F16 -0.00022 -0.00011 -0.00044
F17 -0.00041 0.00022 -0.00015
F18 0.00160 -0.00210 0.01141
F19 -0.00103 -0.00108 0.00027
F20 -0.00262 0.00477 0.00083
F21 -0.00088 -0.00046 -0.00193
F22 0.00045 0.00073 -0.00111
F23 -0.00496 -0.00593 -0.01067
F24 -0.00010 -0.00021 -0.00053
Cs1 -0.00017 -0.00060 -0.00004
Cs2 0.00051 -0.00042 0.00159
Cs3 -0.00068 0.00009 0.00077
Cs4 0.00108 0.00190 -0.00298
Cs5 0.00361 0.00002 -0.00919
Cs6 -0.00031 0.00121 0.00247
Cs7 0.00019 -0.00053 0.00119
Cs8 0.00688 -0.00363 -0.00630
Po1 0.00224 0.00047 0.00391
Po2 -0.00153 -0.00249 -0.00503
Po3 0.00003 -0.00003 0.00077
Po4 -0.00018 -0.00012 -0.00163
Po5 0.00044 0.00078 0.00268
Po6 -0.02717 0.00754 -0.05033
Po7 0.00026 -0.00046 0.00038
Po8 -0.00002 0.00009 -0.00104

F2 moved by 0.01500 0.00002 -0.00002; energy -200136.842190
F1 -0.00041 0.00007 -0.00012
F2 -0.10222 0.02378 -0.03853
F3 0.00031 0.00051 0.00023
F4 0.00720 -0.01308 -0.00053
F5 0.00100 -0.00015 -0.00092
F6 0.00041 0.00026 -0.00042
F7 -0.00066 0.00021 0.00078
F8 0.00018 -0.00022 0.00009
F9 -0.00980 0.00044 -0.00270
F10 -0.00482 -0.01296 0.00401
F11 0.00078 0.00023 0.00097
F12 0.00054 -0.00065 -0.00046
F13 -0.00011 0.00001 -0.00019
F14 -0.00231 -0.00209 -0.00089
F15 0.00002 -0.00026 0.00015
F16 -0.00100 0.00022 -0.00028
F17 0.00544 0.00297 -0.00503
F18 -0.00006 0.00024 0.00004
F19 -0.00035 -0.00071 0.00052
F20 0.00028 -0.00016 0.00027
F21 0.01437 0.01762 0.01732
F22 -0.00160 -0.00175 0.00047
F23 0.00060 0.00031 0.00146
F24 0.01750 -0.01188 -0.00144
Cs1 0.00344 -0.00056 -0.00651
Cs2 0.00120 -0.00063 -0.00177
Cs3 -0.00070 -0.00174 0.00187
Cs4 0.00066 0.00010 -0.00059
Cs5 0.00017 0.00098 0.00017
Cs6 -0.00123 0.00074 -0.00165
Cs7 0.00375 -0.00475 -0.00143
Cs8 0.00000 -0.00013 -0.00054
Po1 0.00170 0.01059 0.00122
Po2 -0.00060 -0.00011 -0.00031
Po3 0.00059 0.00072 0.00352
Po4 0.00080 -0.00001 -0.00069
Po5 0.06615 -0.00721 0.03212
Po6 -0.00066 -0.00032 -0.00115
Po7 -0.00079 -0.00127 0.00142
Po8 0.00023 0.00061 -0.00048

F2 moved by -0.01500 -0.00002 0.00002; energy -200136.842150
F1 -0.00133 -0.00002 -0.00142
F2 0.10813 -0.02478 0.04398
F3 0.00042 0.00024 -0.00100
F4 -0.00693 0.01392 0.00268
F5 -0.00296 0.00021 0.00347
F6 0.00150 -0.00007 -0.00192
F7 -0.00021 -0.00026 -0.00102
F8 0.00022 -0.00022 -0.00079
F9 0.01121 -0.00075 0.00291
F10 0.00384 0.01314 -0.00335
F11 0.00013 0.00061 -0.00114
F12 -0.00140 -0.00013 -0.00003
F13 -0.00054 0.00014 -0.00163
F14 0.00323 0.00341 0.00225
F15 -0.00098 -0.00073 -0.00111
F16 0.00083 -0.00070 0.00078
F17 -0.00723 -0.00330 0.00700
F18 0.00117 0.00111 -0.00218
F19 -0.00045 0.00010 -0.00113
F20 0.00033 -0.00019 -0.00081
F21 -0.01513 -0.01780 -0.01770
F22 0.00183 0.00196 0.00044
F23 0.00002 -0.00028 -0.00107
F24 -0.01765 0.01203 0.00202
Cs1 -0.00371 -0.00010 0.00713
Cs2 -0.00088 0.00126 0.00090
Cs3 -0.00028 0.00166 -0.00235
Cs4 0.00058 0.00018 0.00087
Cs5 -0.00003 0.00008 -0.00031
Cs6 0.00088 -0.00086 0.00246
Cs7 -0.00271 0.00386 0.00148
Cs8 0.00013 -0.00016 0.00072
Po1 0.00022 -0.01036 -0.00587
Po2 -0.00012 -0.00037 0.00522
Po3 -0.00079 -0.00117 -0.00370
Po4 -0.00053 0.00001 0.00080
Po5 -0.07068 0.00761 -0.04057
Po6 -0.00061 0.00021 0.00518
Po7 0.00122 0.00113 -0.00205
Po8 -0.00075 -0.00062 0.00087

F2 moved by -0.00414 0.01442 0.00000; energy -200136.842578
F1 -0.00099 0.00002 -0.00094
F2 0.05325 -0.03725 0.00900
F3 0.00041 0.00031 -0.00060
F4 -0.01943 0.01627 -0.00252
F5 -0.00115 0.00093 0.00174
F6 0.00109 0.00005 -0.00152
F7 -0.00041 -0.00010 -0.00038
F8 0.00020 -0.00021 -0.00049
F9 0.00475 -0.00316 0.00279
F10 -0.00086 -0.00017 0.00095
F11 0.00035 0.00050 -0.00043
F12 0.00023 0.00024 -0.00030
F13 -0.00038 0.00000 -0.00122
F14 0.00086 0.00378 0.00138
F15 -0.00067 -0.00053 -0.00075
F16 0.00154 0.00764 0.00351
F17 -0.00142 -0.00242 0.00558
F18 0.00069 0.00076 -0.00130
F19 -0.00039 -0.00015 -0.00065
F20 0.00031 -0.00021 -0.00042
F21 -0.00857 -0.00771 -0.01002
F22 0.00094 0.00153 0.00039
F23 0.00025 -0.00008 -0.00021
F24 -0.00288 0.00233 0.00026
Cs1 -0.00142 0.00057 0.00293
Cs2 -0.00050 0.00063 -0.00027
Cs3 -0.00078 0.00240 -0.00092
Cs4 0.00061 0.00017 0.00033
Cs5 0.00018 -0.00050 -0.00016
Cs6 0.00006 -0.00032 0.00107
Cs7 -0.00369 0.00420 0.00253
Cs8 0.00008 -0.00017 0.00029
Po1 0.00245 -0.01209 -0.00121
Po2 -0.00031 -0.00027 0.00355
Po3 0.00063 -0.00008 -0.00062
Po4 0.00007 -0.00011 0.00009
Po5 -0.02412 0.02346 -0.01432
Po6 -0.00060 0.00007 0.00295
Po7 0.00007 -0.00016 -0.00047
Po8 -0.00043 -0.00017 0.00034

F2 moved by 0.00414 -0.01442 0.00000; energy -200136.842588
F1 -0.00075 0.00002 -0.00059
F2 -0.05151 0.03679 -0.00731
F3 0.00032 0.00045 -0.00016
F4 0.01901 -0.01507 0.00464
F5 -0.00082 -0.00088 0.00080
F6 0.00082 0.00014 -0.00080
F7 -0.00046 0.00005 0.00015
F8 0.00020 -0.00024 -0.00021
F9 -0.00346 0.00290 -0.00272
F10 -0.00024 -0.00002 -0.00023
F11 0.00057 0.00034 0.00028
F12 -0.00111 -0.00105 -0.00023
F13 -0.00027 0.00015 -0.00057
F14 0.00006 -0.00248 -0.00006
F15 -0.00029 -0.00045 -0.00018
F16 -0.00177 -0.00836 -0.00310
F17 -0.00023 0.00213 -0.00358
F18 0.00043 0.00060 -0.00083
F19 -0.00041 -0.00047 0.00004
F20 0.00030 -0.00014 -0.00012
F21 0.00804 0.00793 0.00989
F22 -0.00068 -0.00132 0.00049
F23 0.00038 0.00012 0.00062
F24 0.00306 -0.00246 0.00024
Cs1 0.00118 -0.00127 -0.00255
Cs2 0.00084 -0.00002 -0.00061
Cs3 -0.00017 -0.00232 0.00040
Cs4 0.00063 0.00011 -0.00006
Cs5 -0.00004 0.00158 -0.00001
Cs6 -0.00043 0.00022 -0.00030
Cs7 0.00455 -0.00494 -0.00236
Cs8 0.00005 -0.00012 -0.00011
Po1 -0.00052 0.01254 -0.00325
Po2 -0.00043 -0.00021 0.00131
Po3 -0.00087 -0.00038 0.00042
Po4 0.00019 0.00011 0.00001
Po5 0.02423 -0.02397 0.00972
Po6 -0.00068 -0.00019 0.00104
Po7 0.00037 0.00001 -0.00015
Po8 -0.00009 0.00015 0.00006

F2 moved by -0.00336 -0.00319 0.01427; energy -200136.842511
F1 -0.00030 0.00006 0.00015
F2 -0.01975 -0.00190 -0.06829
F3 0.00011 0.00082 0.00083
F4 -0.00199 0.00178 -0.00628
F5 0.00015 -0.00023 -0.00183
F6 0.00118 0.00038 0.00054
F7 -0.00101 0.00021 0.00129
F8 0.00028 -0.00040 0.00028
F9 0.00843 0.00217 0.01536
F10 -0.00054 -0.00198 -0.00062
F11 0.00128 0.00019 0.00176
F12 -0.00168 -0.00076 -0.00080
F13 -0.00006 0.00070 0.00092
F14 0.00003 -0.00020 -0.00177
F15 -0.00011 -0.00023 0.00325
F16 -0.00009 -0.00041 -0.00185
F17 -0.00289 0.00333 -0.01065
F18 0.00007 0.00039 0.00010
F19 -0.00061 -0.00103 0.00129
F20 0.00049 0.00027 0.00052
F21 0.00370 0.00577 0.00826
F22 0.00093 0.00070 -0.00023
F23 0.00093 0.00042 0.00202
F24 0.00799 -0.00761 -0.00075
Cs1 -0.00341 -0.00028 0.00913
Cs2 0.00022 -0.00100 -0.00258
Cs3 -0.00126 -0.00199 0.00314
Cs4 0.00079 0.00000 -0.00086
Cs5 0.00012 0.00072 0.00024
Cs6 -0.00051 0.00060 -0.00176
Cs7 -0.00685 0.00311 0.00678
Cs8 0.00019 0.00012 -0.00097
Po1 0.00140 0.00360 0.00436
Po2 -0.00168 -0.00094 -0.00409
Po3 0.00020 -0.00016 0.00171
Po4 -0.00004 -0.00020 -0.00083
Po5 0.01542 -0.00548 0.04447
Po6 -0.00080 -0.00075 -0.00248
Po7 0.00009 -0.00012 0.00080
Po8 -0.00037 0.00036 -0.00055

F2 moved by 0.00336 0.00319 -0.01427; energy -200136.842497
F1 -0.00144 -0.00001 -0.00167
F2 0.02206 0.00197 0.06977
F3 0.00062 -0.00005 -0.00157
F4 0.00249 -0.00137 0.00836
F5 -0.00207 0.00029 0.00431
F6 0.00075 -0.00018 -0.00284
F7 0.00013 -0.00026 -0.00150
F8 0.00012 -0.00005 -0.00098
F9 -0.00738 -0.00263 -0.01614
F10 -0.00057 0.00182 0.00138
F11 -0.00035 0.00064 -0.00188
F12 0.00082 -0.00003 0.00031
F13 -0.00059 -0.00052 -0.00269
F14 0.00088 0.00151 0.00308
F15 -0.00085 -0.00075 -0.00410
F16 -0.00007 -0.00011 0.00232
F17 0.00113 -0.00369 0.01264
F18 0.00105 0.00096 -0.00223
F19 -0.00019 0.00039 -0.00187
F20 0.00012 -0.00060 -0.00106
F21 -0.00419 -0.00553 -0.00832
F22 -0.00067 -0.00049 0.00113
F23 -0.00030 -0.00037 -0.00159
F24 -0.00790 0.00758 0.00124
Cs1 0.00285 -0.00034 -0.00790
Cs2 0.00013 0.00163 0.00167
Cs3 0.00030 0.00202 -0.00361
Cs4 0.00045 0.00028 0.00112
Cs5 0.00003 0.00035 -0.00036
Cs6 0.00014 -0.00070 0.00251
Cs7 0.00763 -0.00387 -0.00645
Cs8 -0.00006 -0.00040 0.00114
Po1 0.00046 -0.00322 -0.00890
Po2 0.00092 0.00044 0.00885
Po3 -0.00044 -0.00030 -0.00189
Po4 0.00029 0.00019 0.00092
Po5 -0.01602 0.00516 -0.04918
Po6 -0.00047 0.00063 0.00643
Po7 0.00035 -0.00002 -0.00140
Po8 -0.00016 -0.00037 0.00094

F3 moved by 0.01500 0.00002 -0.00002; energy -200136.842440
F1 -0.00222 -0.00069 -0.00070
F2 0.00051 -0.00007 0.00035
F3 -0.06960 0.02028 0.04426
F4 0.00018 0.00029 0.00086
F5 -0.00063 -0.00014 0.00082
F6 0.01292 0.00210 -0.01265
F7 0.00082 -0.01181 0.00230
F8 0.00162 -0.00567 0.00039
F9 0.00084 0.00020 0.00013
F10 -0.00048 0.00014 0.00005
F11 0.00358 0.00055 0.00268
F12 -0.00072 -0.00060 -0.00037
F13 -0.00540 0.00169 0.00167
F14 0.00042 0.00062 0.00055
F15 -0.01118 -0.00344 -0.00471
F16 -0.00002 -0.00040 0.00022
F17 -0.00070 0.00007 0.00053
F18 -0.00167 -0.00026 0.00219
F19 -0.00658 0.00181 0.00250
F20 0.01851 0.00455 -0.01310
F21 -0.00082 -0.00008 -0.00045
F22 0.00078 0.00009 0.00017
F23 -0.00134 -0.00024 -0.00143
F24 -0.00008 0.00005 0.00007
Cs1 0.00009 -0.00047 0.00118
Cs2 0.00305 0.00063 0.00046
Cs3 -0.00047 -0.00012 0.00013
Cs4 0.00113 0.00031 0.00053
Cs5 0.00006 0.00060 -0.00041
Cs6 0.00017 0.00106 0.00055
Cs7 0.00018 -0.00022 0.00058
Cs8 -0.00045 0.00028 -0.00079
Po1 0.00056 0.00031 -0.00154
Po2 0.04171 -0.02730 -0.01576
Po3 -0.00015 -0.00030 -0.00005
Po4 0.00011 -0.00108 0.00088
Po5 0.00053 -0.00040 -0.00129
Po6 0.01558 0.01640 -0.01138
Po7 0.00039 -0.00006 -0.00021
Po8 -0.00124 0.00129 0.00080

F3 moved by -0.01500 -0.00002 0.00002; energy -200136.842434
F1 0.00059 0.00077 -0.00081
F2 0.00062 -0.00013 0.00090
F3 0.06927 -0.01846 -0.04340
F4 0.00018 0.00026 0.00127
F5 -0.00133 0.00020 0.00172
F6 -0.01104 -0.00191 0.01037
F7 -0.00169 0.01202 -0.00251
F8 -0.00116 0.00504 -0.00110
F9 0.00044 -0.00052 -0.00015
F10 -0.00058 -0.00014 0.00064
F11 -0.00273 0.00025 -0.00293
F12 -0.00015 -0.00020 -0.00013
F13 0.00472 -0.00151 -0.00330
F14 0.00051 0.00069 0.00080
F15 0.01015 0.00241 0.00373
F16 -0.00016 -0.00016 0.00026
F17 -0.00099 -0.00040 0.00150
F18 0.00268 0.00158 -0.00421
F19 0.00578 -0.00231 -0.00308
F20 -0.01718 -0.00466 0.01204
F21 0.00022 0.00017 0.00026
F22 -0.00053 0.00012 0.00074
F23 0.00192 0.00028 0.00178
F24 0.00006 -0.00001 0.00046
Cs1 -0.00037 -0.00019 -0.00074
Cs2 -0.00257 0.00004 -0.00120
Cs3 -0.00056 -0.00001 -0.00058
Cs4 -0.00020 -0.00011 -0.00043
Cs5 0.00008 0.00046 0.00026
Cs6 -0.00053 -0.00116 0.00025
Cs7 0.00040 -0.00038 -0.00025
Cs8 0.00058 -0.00057 0.00097
Po1 0.00134 0.00001 -0.00306
Po2 -0.04151 0.02532 0.01941
Po3 -0.00007 -0.00016 -0.00015
Po4 0.00016 0.00107 -0.00078
Po5 0.00001 0.00010 -0.00306
Po6 -0.01712 -0.01640 0.01538
Po7 0.00005 -0.00009 -0.00042
Po8 0.00072 -0.00129 -0.00041

F3 moved by -0.00414 0.01442 0.00000; energy -200136.842285
F1 -0.00939 -0.00217 -0.00570
F2 0.00071 -0.00014 0.00116
F3 0.03713 -0.08246 -0.02273
F4 0.00023 0.00034 0.00129
F5 -0.00158 0.00051 0.00174
F6 -0.01990 -0.00185 0.02383
F7 -0.00734 0.01493 -0.00120
F8 -0.00739 0.02660 0.00008
F9 0.00044 0.00002 0.00042
F10 -0.00053 0.00007 0.00040
F11 -0.00562 -0.00044 -0.00859
F12 -0.00057 -0.00052 -0.00025
F13 0.00301 -0.00874 -0.00275
F14 0.00054 0.00067 0.00066
F15 0.01101 0.00339 0.00486
F16 -0.00013 -0.00035 0.00043
F17 -0.00091 -0.00069 0.00165
F18 0.01306 0.00577 -0.01781
F19 -0.00232 0.02165 -0.00029
F20 0.00308 -0.00883 -0.00165
F21 0.00011 0.00056 0.00081
F22 0.00002 -0.00034 0.00091
F23 0.00424 0.00205 0.00561
F24 -0.00002 0.00011 0.00035
Cs1 -0.00057 -0.00025 -0.00174
Cs2 -0.00104 0.00236 -0.00120
Cs3 -0.00055 -0.00012 -0.00029
Cs4 0.00299 0.00302 0.00112
Cs5 0.00025 0.00075 0.00141
Cs6 0.00079 -0.00354 0.00039
Cs7 0.00034 -0.00031 -0.00031
Cs8 -0.00053 -0.00346 0.00036
Po1 0.00141 0.00044 -0.00291
Po2 -0.01640 0.04666 0.00731
Po3 0.00006 0.00000 -0.00049
Po4 -0.00059 0.00265 -0.00014
Po5 0.00003 -0.00056 -0.00386
Po6 -0.00546 -0.01378 0.01742
Po7 0.00015 -0.00002 -0.00027
Po8 0.00122 -0.00402 0.00000

F3 moved by 0.00414 -0.01442 0.00000; energy -200136.842263
F1 0.00752 0.00214 0.00412
F2 0.00042 -0.00006 0.00008
F3 -0.03860 0.08557 0.02499
F4 0.00013 0.00020 0.00083
F5 -0.00035 -0.00045 0.00077
F6 0.02208 0.00209 -0.02643
F7 0.00611 -0.01440 0.00099
F8 0.00768 -0.02667 -0.00075
F9 0.00085 -0.00036 -0.00046
F10 -0.00052 -0.00007 0.00029
F11 0.00654 0.00132 0.00845
F12 -0.00032 -0.00026 -0.00027
F13 -0.00374 0.00885 0.00123
F14 0.00038 0.00064 0.00067
F15 -0.01204 -0.00434 -0.00577
F16 -0.00004 -0.00021 0.00003
F17 -0.00077 0.00036 0.00036
F18 -0.01168 -0.00435 0.01535
F19 0.00157 -0.02319 -0.00031
F20 -0.00269 0.00842 0.00128
F21 -0.00072 -0.00049 -0.00102
F22 0.00024 0.00057 -0.00005
F23 -0.00357 -0.00200 -0.00512
F24 0.00000 -0.00007 0.00017
Cs1 0.00029 -0.00042 0.00219
Cs2 0.00140 -0.00169 0.00036
Cs3 -0.00047 -0.00001 -0.00015
Cs4 -0.00179 -0.00273 -0.00089
Cs5 -0.00010 0.00032 -0.00153
Cs6 -0.00116 0.00341 0.00036
Cs7 0.00025 -0.00029 0.00067
Cs8 0.00068 0.00317 -0.00018
Po1 0.00048 -0.00015 -0.00161
Po2 0.01828 -0.05045 -0.00510
Po3 -0.00028 -0.00046 0.00029
Po4 0.00084 -0.00265 0.00025
Po5 0.00049 0.00028 -0.00044
Po6 0.00413 0.01457 -0.01372
Po7 0.00029 -0.00013 -0.00035
Po8 -0.00177 0.00399 0.00044

F3 moved by -0.00336 -0.00319 0.01427; energy -200136.842215
F1 0.00258 0.00116 -0.00040
F2 0.00114 -0.00015 0.00191
F3 0.05252 0.00194 -0.09041
F4 0.00022 0.00045 0.00243
F5 -0.00226 -0.00001 0.00352
F6 -0.00488 -0.00169 0.00641
F7 0.00051 0.00593 -0.00616
F8 0.00294 -0.00730 -0.00171
F9 0.00005 0.00072 0.00156
F10 -0.00074 -0.00036 0.00106
F11 -0.00308 -0.00161 -0.00922
F12 0.00086 -0.00103 0.00180
F13 -0.00482 0.00115 0.01634
F14 0.00109 0.00099 0.00203
F15 0.00408 0.00018 -0.00011
F16 -0.00016 -0.00031 0.00110
F17 -0.00182 -0.00090 0.00319
F18 -0.00348 -0.00086 0.00410
F19 0.00554 -0.01194 -0.00871
F20 -0.01112 -0.00144 0.00222
F21 0.00040 0.00143 0.00194
F22 -0.00054 -0.00100 0.00251
F23 -0.00247 0.00027 -0.00665
F24 -0.00016 -0.00003 0.00099
Cs1 -0.00026 -0.00059 -0.00140
Cs2 -0.00153 -0.00069 -0.00115
Cs3 -0.00058 0.00017 -0.00159
Cs4 0.00504 0.00107 0.00472
Cs5 -0.00012 0.00073 -0.00158
Cs6 -0.00105 0.00011 0.00108
Cs7 0.00027 -0.00061 -0.00122
Cs8 0.00043 0.00018 0.00181
Po1 0.00098 0.00129 -0.00808
Po2 -0.03364 0.02852 0.05689
Po3 0.00016 -0.00022 -0.00053
Po4 0.00103 0.00042 -0.00065
Po5 0.00056 -0.00094 -0.00755
Po6 -0.00890 -0.01516 0.03128
Po7 0.00047 0.00008 -0.00091
Po8 0.00074 0.00004 -0.00084

F3 moved by 0.00336 0.00319 -0.01427; energy -200136.842218
F1 -0.00433 -0.00114 -0.00113
F2 0.00000 -0.00005 -0.00065
F3 -0.05350 -0.00083 0.09202
F4 0.00014 0.00010 -0.00029
F5 0.00029 0.00007 -0.00096
F6 0.00667 0.00189 -0.00858
F7 -0.00136 -0.00608 0.00589
F8 -0.00259 0.00700 0.00100
F9 0.00123 -0.00104 -0.00158
F10 -0.00032 0.00036 -0.00036
F11 0.00401 0.00246 0.00904
F12 -0.00171 0.00023 -0.00228
F13 0.00427 -0.00102 -0.01915
F14 -0.00015 0.00033 -0.00067
F15 -0.00497 -0.00113 -0.00076
F16 -0.00002 -0.00025 -0.00062
F17 0.00012 0.00056 -0.00114
F18 0.00462 0.00222 -0.00626
F19 -0.00638 0.01132 0.00802
F20 0.01208 0.00113 -0.00280
F21 -0.00099 -0.00132 -0.00212
F22 0.00078 0.00121 -0.00159
F23 0.00312 -0.00024 0.00707
F24 0.00014 0.00006 -0.00046
Cs1 -0.00003 -0.00007 0.00183
Cs2 0.00186 0.00132 0.00030
Cs3 -0.00044 -0.00029 0.00112
Cs4 -0.00381 -0.00079 -0.00440
Cs5 0.00027 0.00033 0.00144
Cs6 0.00068 -0.00021 -0.00028
Cs7 0.00031 0.00001 0.00155
Cs8 -0.00031 -0.00048 -0.00162
Po1 0.00092 -0.00097 0.00344
Po2 0.03414 -0.03070 -0.05290
Po3 -0.00037 -0.00024 0.00033
Po4 -0.00077 -0.00041 0.00074
Po5 -0.00003 0.00064 0.00316
Po6 0.00772 0.01628 -0.02785
Po7 -0.00002 -0.00022 0.00028
Po8 -0.00126 -0.00006 0.00123

F4 moved by 0.01500 0.00002 -0.00002; energy -200136.842594
F1 -0.00072 0.00004 -0.00057
F2 0.00773 -0.01830 -0.00409
F3 0.00037 0.00044 -0.00032
F4 -0.04867 0.00610 -0.01400
F5 0.00327 -0.00300 0.00121
F6 0.00124 0.00006 -0.00118
F7 -0.00037 -0.00002 -0.00012
F8 0.00026 -0.00023 -0.00036
F9 -0.00159 -0.00052 0.00108
F10 -0.00489 0.00036 -0.00458
F11 0.00054 0.00040 0.00011
F12 0.00499 0.00020 0.00256
F13 -0.00025 0.00020 -0.00069
F14 -0.00327 0.00545 -0.00148
F15 -0.00047 -0.00041 0.00006
F16 0.00167 -0.00684 -0.00127
F17 -0.00170 0.00167 0.00263
F18 0.00076 0.00092 -0.00156
F19 -0.00035 -0.00031 -0.00023
F20 0.00032 -0.00010 -0.00024
F21 -0.00236 -0.00146 -0.00316
F22 -0.00456 -0.00234 0.00393
F23 0.00031 0.00002 0.00027
F24 0.01063 0.00695 0.01385
Cs1 0.00089 0.00028 -0.00169
Cs2 -0.00013 0.00077 -0.00076
Cs3 -0.00167 -0.00066 0.00009
Cs4 0.00067 0.00015 0.00009
Cs5 0.00129 0.00027 -0.00058
Cs6 -0.00009 -0.00030 0.00001
Cs7 -0.00054 -0.00013 0.00086
Cs8 0.00012 -0.00011 0.00004
Po1 0.01271 0.00388 -0.00146
Po2 -0.00074 -0.00040 0.00186
Po3 -0.00159 -0.00092 -0.00001
Po4 0.00092 0.00023 0.00029
Po5 0.02587 0.00766 0.00669
Po6 -0.00100 -0.00026 0.00201
Po7 -0.00021 0.00017 0.00031
Po8 0.00061 0.00010 0.00036

F4 moved by -0.01500 -0.00002 0.00002; energy -200136.842588
F1 -0.00102 0.00000 -0.00096
F2 -0.00641 0.01758 0.00529
F3 0.00036 0.00033 -0.00043
F4 0.04915 -0.00547 0.01648
F5 -0.00533 0.00321 0.00129
F6 0.00066 0.00013 -0.00113
F7 -0.00051 -0.00003 -0.00011
F8 0.00014 -0.00022 -0.00034
F9 0.00272 0.00019 -0.00103
F10 0.00381 -0.00037 0.00537
F11 0.00038 0.00044 -0.00025
F12 -0.00583 -0.00098 -0.00306
F13 -0.00041 -0.00004 -0.00110
F14 0.00416 -0.00416 0.00284
F15 -0.00049 -0.00057 -0.00098
F16 -0.00187 0.00634 0.00174
F17 0.00007 -0.00202 -0.00068
F18 0.00035 0.00043 -0.00055
F19 -0.00045 -0.00032 -0.00037
F20 0.00029 -0.00025 -0.00030
F21 0.00194 0.00162 0.00313
F22 0.00485 0.00258 -0.00307
F23 0.00032 0.00003 0.00015
F24 -0.01105 -0.00712 -0.01382
Cs1 -0.00116 -0.00094 0.00214
Cs2 0.00047 -0.00016 -0.00014
Cs3 0.00086 0.00060 -0.00062
Cs4 0.00057 0.00013 0.00017
Cs5 -0.00114 0.00080 0.00044
Cs6 -0.00028 0.00021 0.00077
Cs7 0.00111 -0.00047 -0.00050
Cs8 0.00001 -0.00017 0.00013
Po1 -0.01095 -0.00341 -0.00319
Po2 0.00001 -0.00008 0.00297
Po3 0.00135 0.00047 -0.00017
Po4 -0.00066 -0.00024 -0.00020
Po5 -0.02525 -0.00776 -0.01096
Po6 -0.00027 0.00015 0.00196
Po7 0.00065 -0.00034 -0.00093
Po8 -0.00114 -0.00012 0.00003

F4 moved by -0.00414 0.01442 0.00000; energy -200136.842341
F1 -0.00074 -0.00002 0.00036
F2 -0.01407 0.01649 0.00307
F3 0.00038 0.00044 -0.00020
F4 0.01920 -0.07999 -0.01616
F5 -0.00797 0.00245 0.00416
F6 0.00044 0.00038 -0.00105
F7 -0.00068 0.00003 0.00051
F8 0.00019 -0.00021 -0.00014
F9 -0.01266 -0.00022 0.00878
F10 0.00126 -0.00930 -0.00087
F11 0.00039 0.00041 0.00004
F12 -0.01366 -0.00138 -0.01173
F13 -0.00016 -0.00021 -0.00065
F14 0.00250 0.01861 -0.00248
F15 -0.00035 -0.00049 -0.00093
F16 -0.00648 0.02100 0.00252
F17 0.00448 0.00503 -0.00456
F18 0.00072 0.00030 -0.00034
F19 -0.00037 -0.00051 -0.00021
F20 0.00034 -0.00019 -0.00014
F21 0.01609 0.00988 0.01747
F22 0.00871 0.00569 -0.00707
F23 0.00059 0.00023 0.00092
F24 0.00265 -0.00844 -0.00083
Cs1 -0.00030 0.00041 0.00269
Cs2 0.00115 -0.00288 -0.00090
Cs3 -0.00041 0.00301 0.00010
Cs4 0.00063 0.00013 0.00004
Cs5 0.00001 0.00062 -0.00346
Cs6 -0.00074 0.00217 -0.00003
Cs7 -0.00064 -0.00362 0.00095
Cs8 0.00008 -0.00015 -0.00023
Po1 0.01100 -0.00983 0.01481
Po2 -0.00020 -0.00007 0.00232
Po3 -0.00027 0.00165 -0.00005
Po4 0.00042 0.00026 -0.00020
Po5 -0.01092 0.03094 -0.00632
Po6 -0.00099 -0.00012 -0.00023
Po7 0.00087 -0.00235 -0.00010
Po8 -0.00054 -0.00016 0.00015

F4 moved by 0.00414 -0.01442 0.00000; energy -200136.842325
F1 -0.00101 0.00006 -0.00190
F2 0.01582 -0.01730 -0.00193
F3 0.00035 0.00032 -0.00057
F4 -0.01904 0.08255 0.02092
F5 0.00582 -0.00234 -0.00159
F6 0.00148 -0.00019 -0.00129
F7 -0.00019 -0.00009 -0.00075
F8 0.00021 -0.00024 -0.00057
F9 0.01406 -0.00006 -0.00886
F10 -0.00228 0.00931 0.00184
F11 0.00051 0.00042 -0.00020
F12 0.01251 0.00052 0.01103
F13 -0.00050 0.00037 -0.00116
F14 -0.00140 -0.01663 0.00375
F15 -0.00062 -0.00050 -0.00001
F16 0.00624 -0.02133 -0.00198
F17 -0.00623 -0.00546 0.00658
F18 0.00041 0.00106 -0.00181
F19 -0.00043 -0.00011 -0.00041
F20 0.00027 -0.00015 -0.00042
F21 -0.01692 -0.00989 -0.01786
F22 -0.00829 -0.00542 0.00786
F23 0.00002 -0.00019 -0.00053
F24 -0.00251 0.00855 0.00154
Cs1 0.00005 -0.00116 -0.00215
Cs2 -0.00082 0.00351 0.00007
Cs3 -0.00055 -0.00309 -0.00059
Cs4 0.00060 0.00014 0.00025
Cs5 0.00012 0.00053 0.00337
Cs6 0.00037 -0.00226 0.00083
Cs7 0.00120 0.00299 -0.00062
Cs8 0.00005 -0.00014 0.00042
Po1 -0.00942 0.01094 -0.01975
Po2 -0.00053 -0.00042 0.00260
Po3 0.00001 -0.00212 -0.00016
Po4 -0.00016 -0.00026 0.00030
Po5 0.01145 -0.03428 -0.00024
Po6 -0.00028 0.00000 0.00428
Po7 -0.00041 0.00220 -0.00056
Po8 0.00002 0.00015 0.00026

F4 moved by -0.00336 -0.00319 0.01427; energy -200136.842501
F1 -0.00020 0.00001 0.00101
F2 0.00027 -0.00262 -0.00718
F3 0.00016 0.00052 0.00092
F4 -0.00438 -0.00578 -0.06702
F5 -0.00068 0.00324 -0.00677
F6 0.00045 0.00026 0.00061
F7 -0.00116 0.00033 0.00160
F8 0.00018 -0.00019 0.00046
F9 -0.00246 -0.00082 0.00109
F10 0.00151 0.00398 0.01994
F11 0.00128 0.00016 0.00193
F12 0.00439 0.00027 0.00447
F13 -0.00001 -0.00016 0.00087
F14 -0.00125 -0.00165 -0.00469
F15 -0.00006 -0.00008 0.00139
F16 0.00176 -0.00700 -0.00232
F17 0.00151 -0.00353 -0.00889
F18 -0.00016 0.00020 0.00133
F19 -0.00066 -0.00105 0.00140
F20 0.00040 -0.00014 0.00071
F21 0.00517 0.00189 0.00643
F22 -0.00280 -0.00152 0.00196
F23 0.00102 0.00057 0.00232
F24 0.00493 0.00260 -0.00062
Cs1 -0.00115 0.00142 -0.00155
Cs2 0.00024 0.00024 -0.00294
Cs3 -0.00241 -0.00090 0.00408
Cs4 0.00071 0.00018 -0.00110
Cs5 0.00016 -0.00160 -0.00118
Cs6 -0.00087 -0.00018 -0.00212
Cs7 0.00054 0.00000 0.00203
Cs8 0.00009 -0.00016 -0.00107
Po1 0.00063 -0.00297 0.02179
Po2 -0.00092 0.00000 -0.00364
Po3 0.00193 0.00038 0.00222
Po4 -0.00059 -0.00022 -0.00074
Po5 -0.00490 0.01528 0.03738
Po6 -0.00074 -0.00043 -0.00414
Po7 -0.00060 -0.00043 0.00095
Po8 -0.00131 -0.00010 -0.00091

F4 moved by 0.00336 0.00319 -0.01427; energy -200136.842466
F1 -0.00153 0.00004 -0.00252
F2 0.00075 0.00259 0.00839
F3 0.00056 0.00024 -0.00166
F4 0.00533 0.00663 0.07098
F5 -0.00125 -0.00321 0.00929
F6 0.00147 -0.00006 -0.00292
F7 0.00027 -0.00038 -0.00181
F8 0.00022 -0.00026 -0.00116
F9 0.00362 0.00050 -0.00102
F10 -0.00259 -0.00406 -0.02034
F11 -0.00036 0.00068 -0.00206
F12 -0.00528 -0.00107 -0.00499
F13 -0.00064 0.00031 -0.00264
F14 0.00218 0.00288 0.00605
F15 -0.00091 -0.00091 -0.00228
F16 -0.00195 0.00656 0.00280
F17 -0.00322 0.00316 0.01085
F18 0.00127 0.00115 -0.00344
F19 -0.00015 0.00042 -0.00199
F20 0.00021 -0.00020 -0.00124
F21 -0.00566 -0.00172 -0.00652
F22 0.00305 0.00173 -0.00104
F23 -0.00039 -0.00052 -0.00189
F24 -0.00492 -0.00257 0.00124
Cs1 0.00087 -0.00213 0.00207
Cs2 0.00009 0.00038 0.00203
Cs3 0.00155 0.00082 -0.00457
Cs4 0.00053 0.00010 0.00136
Cs5 -0.00003 0.00268 0.00109
Cs6 0.00051 0.00009 0.00288
Cs7 0.00005 -0.00061 -0.00167
Cs8 0.00004 -0.00013 0.00124
Po1 0.00082 0.00396 -0.02689
Po2 0.00017 -0.00049 0.00844
Po3 -0.00213 -0.00083 -0.00236
Po4 0.00083 0.00022 0.00082
Po5 0.00534 -0.01665 -0.04232
Po6 -0.00053 0.00032 0.00808
Po7 0.00103 0.00028 -0.00156
Po8 0.00076 0.00008 0.00129

F5 moved by 0.01500 0.00002 -0.00002; energy -200136.842422
F1 -0.00145 0.00004 -0.00069
F2 0.00255 0.00029 0.00235
F3 0.00071 -0.00016 -0.00176
F4 0.00454 -0.00572 0.00102
F5 -0.07077 0.00195 0.06034
F6 0.00469 -0.00189 -0.00500
F7 0.00026 -0.00027 -0.00159
F8 0.00039 0.00018 -0.00113
F9 0.00104 0.00012 0.00038
F10 0.00558 -0.01184 -0.00166
F11 -0.00035 0.00053 -0.00206
F12 -0.01324 -0.00007 -0.00293
F13 -0.00010 -0.00011 -0.00140
F14 0.00600 0.00272 0.00278
F15 -0.00106 -0.00086 -0.00118
F16 -0.00386 0.00402 -0.00003
F17 -0.00354 -0.00189 0.00571
F18 0.00245 0.00232 -0.00307
F19 -0.00001 0.00055 -0.00196
F20 0.00041 -0.00037 -0.00144
F21 -0.00082 0.00021 -0.00055
F22 0.01507 0.01610 -0.01451
F23 -0.00019 -0.00017 -0.00151
F24 -0.00300 -0.00233 0.00159
Cs1 -0.00050 -0.00005 -0.00132
Cs2 0.00130 -0.00068 0.00238
Cs3 -0.00040 0.00083 -0.00091
Cs4 0.00092 0.00052 0.00149
Cs5 0.00285 0.00066 0.00007
Cs6 0.00045 0.00053 0.00247
Cs7 -0.00136 -0.00223 -0.00162
Cs8 0.00038 -0.00032 0.00126
Po1 0.04792 -0.00521 -0.04107
Po2 -0.00175 -0.00005 0.00850
Po3 0.00306 -0.00154 0.00008
Po4 -0.00016 -0.00005 0.00073
Po5 0.00213 0.00582 -0.00809
Po6 -0.00171 -0.00048 0.00621
Po7 0.00431 0.00001 -0.00060
Po8 -0.00274 -0.00113 -0.00129

F5 moved by -0.01500 -0.00002 0.00002; energy -200136.842459
F1 -0.00029 0.00000 -0.00085
F2 -0.00143 -0.00051 -0.00111
F3 0.00001 0.00092 0.00100
F4 -0.00407 0.00617 0.00102
F5 0.06717 -0.00206 -0.05471
F6 -0.00280 0.00209 0.00268
F7 -0.00113 0.00021 0.00135
F8 0.00001 -0.00063 0.00043
F9 0.00023 -0.00045 -0.00040
F10 -0.00666 0.01184 0.00235
F11 0.00126 0.00031 0.00192
F12 0.01224 -0.00071 0.00239
F13 -0.00056 0.00027 -0.00040
F14 -0.00500 -0.00141 -0.00162
F15 0.00010 -0.00013 0.00026
F16 0.00360 -0.00465 0.00060
F17 0.00186 0.00155 -0.00368
F18 -0.00133 -0.00094 0.00091
F19 -0.00079 -0.00117 0.00136
F20 0.00020 0.00003 0.00090
F21 0.00021 -0.00012 0.00035
F22 -0.01469 -0.01580 0.01539
F23 0.00081 0.00021 0.00191
F24 0.00294 0.00243 -0.00101
Cs1 0.00022 -0.00061 0.00176
Cs2 -0.00097 0.00131 -0.00327
Cs3 -0.00093 -0.00106 0.00027
Cs4 0.00032 -0.00025 -0.00121
Cs5 -0.00255 0.00044 -0.00002
Cs6 -0.00082 -0.00062 -0.00169
Cs7 0.00194 0.00162 0.00196
Cs8 -0.00025 0.00004 -0.00108
Po1 -0.04413 0.00570 0.03341
Po2 0.00102 -0.00044 -0.00364
Po3 -0.00335 0.00105 -0.00025
Po4 0.00041 0.00004 -0.00062
Po5 -0.00154 -0.00609 0.00376
Po6 0.00043 0.00036 -0.00219
Po7 -0.00398 -0.00012 -0.00001
Po8 0.00225 0.00117 0.00176

F5 moved by -0.00414 0.01442 0.00000; energy -200136.842646
F1 -0.00064 0.00004 -0.00063
F2 -0.00016 0.00064 0.00002
F3 0.00010 0.00096 0.00003
F4 -0.00390 0.00343 0.00391
F5 0.02014 -0.03794 -0.01226
F6 -0.00175 0.00229 0.00161
F7 -0.00035 -0.00001 0.00003
F8 0.00026 -0.00054 -0.00019
F9 0.00034 0.00026 0.00013
F10 -0.00098 0.00134 0.00049
F11 0.00075 0.00033 0.00050
F12 0.00284 -0.00096 0.00006
F13 -0.00045 0.00037 -0.00078
F14 0.00022 -0.00102 -0.00235
F15 -0.00044 -0.00046 -0.00031
F16 0.00822 0.00634 -0.01218
F17 -0.00041 0.00082 -0.00013
F18 0.00089 0.00264 -0.00237
F19 -0.00067 -0.00082 0.00035
F20 0.00025 0.00018 -0.00002
F21 -0.00029 0.00083 0.00029
F22 -0.00546 -0.00521 0.00667
F23 0.00034 0.00006 0.00053
F24 -0.00276 0.00413 0.00376
Cs1 0.00002 -0.00076 0.00077
Cs2 -0.00017 0.00052 -0.00068
Cs3 0.00004 0.00091 0.00036
Cs4 0.00044 -0.00002 -0.00020
Cs5 -0.00048 0.00153 -0.00018
Cs6 -0.00029 -0.00009 -0.00033
Cs7 0.00022 -0.00043 0.00076
Cs8 0.00010 -0.00003 -0.00020
Po1 -0.01370 0.02055 0.01013
Po2 0.00080 -0.00036 -0.00005
Po3 -0.00148 0.00254 0.00001
Po4 0.00008 -0.00016 0.00007
Po5 0.00306 -0.00654 -0.00243
Po6 -0.00120 -0.00031 0.00188
Po7 -0.00298 0.00486 0.00200
Po8 -0.00056 0.00008 0.00094

F5 moved by 0.00414 -0.01442 0.00000; energy -200136.842639
F1 -0.00109 0.00000 -0.00090
F2 0.00128 -0.00084 0.00120
F3 0.00062 -0.00020 -0.00076
F4 0.00445 -0.00292 -0.00190
F5 -0.02182 0.03770 0.01450
F6 0.00361 -0.00206 -0.00387
F7 -0.00054 -0.00004 -0.00024
F8 0.00013 0.00009 -0.00050
F9 0.00096 -0.00057 -0.00017
F10 -0.00015 -0.00111 0.00023
F11 0.00018 0.00050 -0.00062
F12 -0.00362 0.00015 -0.00052
F13 -0.00021 -0.00021 -0.00101
F14 0.00066 0.00227 0.00360
F15 -0.00051 -0.00052 -0.00060
F16 -0.00821 -0.00664 0.01234
F17 -0.00123 -0.00114 0.00209
F18 0.00019 -0.00133 0.00029
F19 -0.00014 0.00018 -0.00092
F20 0.00036 -0.00052 -0.00051
F21 -0.00031 -0.00075 -0.00049
F22 0.00557 0.00518 -0.00558
F23 0.00029 -0.00002 -0.00009
F24 0.00279 -0.00419 -0.00341
Cs1 -0.00030 0.00009 -0.00030
Cs2 0.00049 0.00013 -0.00024
Cs3 -0.00103 -0.00104 -0.00076
Cs4 0.00080 0.00029 0.00045
Cs5 0.00062 -0.00045 0.00007
Cs6 -0.00007 -0.00003 0.00108
Cs7 0.00038 -0.00014 -0.00039
Cs8 0.00002 -0.00025 0.00036
Po1 0.01539 -0.01987 -0.01451
Po2 -0.00152 -0.00013 0.00481
Po3 0.00123 -0.00314 -0.00012
Po4 0.00016 0.00015 0.00003
Po5 -0.00259 0.00614 -0.00176
Po6 -0.00005 0.00021 0.00204
Po7 0.00327 -0.00487 -0.00246
Po8 -0.00005 -0.00009 -0.00045

F5 moved by -0.00336 -0.00319 0.01427; energy -200136.842124
F1 0.00001 -0.00005 0.00099
F2 -0.00193 -0.00050 -0.00333
F3 -0.00011 0.00076 0.00214
F4 -0.00020 0.00412 -0.00693
F5 0.06599 0.00997 -0.09947
F6 -0.00315 0.00220 0.00404
F7 -0.00199 0.00052 0.00299
F8 -0.00008 -0.00048 0.00123
F9 0.00084 -0.00033 -0.00068
F10 -0.00730 0.01816 0.00347
F11 0.00196 0.00018 0.00358
F12 0.00719 -0.00029 0.00373
F13 -0.00018 -0.00046 0.00105
F14 -0.00550 -0.00456 -0.01263
F15 0.00052 0.00019 0.00107
F16 -0.00219 -0.01150 0.00433
F17 0.00369 0.00248 -0.00756
F18 -0.00167 -0.00263 0.00438
F19 -0.00107 -0.00169 0.00274
F20 0.00035 -0.00018 0.00178
F21 -0.00014 -0.00066 0.00018
F22 -0.01765 -0.02193 0.02263
F23 0.00150 0.00066 0.00374
F24 0.00101 0.00561 -0.00123
Cs1 -0.00010 -0.00067 0.00270
Cs2 -0.00143 0.00196 -0.00554
Cs3 0.00360 -0.00017 0.00566
Cs4 0.00041 -0.00015 -0.00225
Cs5 -0.00054 0.00063 0.00316
Cs6 -0.00097 -0.00121 -0.00376
Cs7 0.00245 0.00219 0.00325
Cs8 -0.00028 -0.00006 -0.00205
Po1 -0.03962 0.00473 0.06772
Po2 0.00076 0.00006 -0.00819
Po3 -0.00077 0.00091 0.00343
Po4 0.00022 0.00008 -0.00148
Po5 -0.00257 -0.00685 0.01241
Po6 0.00071 0.00056 -0.00860
Po7 -0.00031 -0.00168 0.00299
Po8 -0.00145 0.00006 -0.00172

F5 moved by 0.00336 0.00319 -0.01427; energy -200136.842048
F1 -0.00175 0.00009 -0.00254
F2 0.00306 0.00032 0.00458
F3 0.00084 0.00000 -0.00290
F4 0.00049 -0.00352 0.00917
F5 -0.07329 -0.01044 0.10777
F6 0.00508 -0.00201 -0.00638
F7 0.00112 -0.00057 -0.00322
F8 0.00048 0.00003 -0.00193
F9 0.00044 0.00001 0.00067
F10 0.00634 -0.01837 -0.00283
F11 -0.00104 0.00066 -0.00373
F12 -0.00803 -0.00051 -0.00421
F13 -0.00048 0.00062 -0.00285
F14 0.00640 0.00592 0.01414
F15 -0.00149 -0.00117 -0.00200
F16 0.00211 0.01121 -0.00397
F17 -0.00538 -0.00282 0.00959
F18 0.00278 0.00397 -0.00651
F19 0.00026 0.00107 -0.00334
F20 0.00026 -0.00017 -0.00232
F21 -0.00046 0.00076 -0.00035
F22 0.01816 0.02255 -0.02212
F23 -0.00088 -0.00062 -0.00334
F24 -0.00109 -0.00554 0.00181
Cs1 -0.00019 0.00000 -0.00224
Cs2 0.00178 -0.00134 0.00467
Cs3 -0.00474 0.00000 -0.00614
Cs4 0.00082 0.00043 0.00252
Cs5 0.00080 0.00045 -0.00314
Cs6 0.00061 0.00111 0.00454
Cs7 -0.00188 -0.00281 -0.00293
Cs8 0.00041 -0.00023 0.00223
Po1 0.04666 -0.00433 -0.07819
Po2 -0.00149 -0.00054 0.01306
Po3 0.00052 -0.00147 -0.00350
Po4 -0.00001 -0.00009 0.00162
Po5 0.00316 0.00651 -0.01688
Po6 -0.00197 -0.00067 0.01260
Po7 0.00069 0.00157 -0.00350
Po8 0.00086 -0.00008 0.00211

F6 moved by 0.01500 0.00002 -0.00002; energy -200136.842483
F1 0.00118 0.00024 0.00105
F2 0.00002 -0.00011 0.00071
F3 0.01235 -0.01800 -0.00775
F4 0.00047 -0.00018 0.00049
F5 0.00278 -0.00169 -0.00257
F6 -0.06402 0.00974 0.04559
F7 -0.00006 -0.00039 0.00051
F8 -0.00101 -0.00001 0.00036
F9 0.00124 -0.00058 -0.00148
F10 -0.00042 0.00004 -0.00090
F11 -0.01148 0.00226 -0.00202
F12 -0.00131 -0.00040 -0.00232
F13 0.00441 -0.00627 0.00088
F14 -0.00018 0.00031 -0.00005
F15 0.00576 0.00217 0.00136
F16 0.00021 -0.00019 -0.00066
F17 0.00097 0.00162 -0.00104
F18 -0.00224 -0.00103 0.00366
F19 0.01010 0.01520 -0.01216
F20 -0.00517 -0.00469 0.00165
F21 -0.00072 -0.00033 -0.00184
F22 0.00073 0.00097 -0.00139
F23 -0.00004 -0.00016 -0.00015
F24 0.00019 -0.00017 -0.00087
Cs1 0.00223 -0.00037 -0.00041
Cs2 0.00101 0.00091 0.00194
Cs3 -0.00018 0.00034 0.00111
Cs4 0.00071 0.00083 -0.00050
Cs5 -0.00033 0.00096 -0.00171
Cs6 0.00089 -0.00094 0.00303
Cs7 0.00059 -0.00049 0.00135
Cs8 -0.00159 -0.00182 -0.00165
Po1 -0.00040 0.00004 0.00386
Po2 0.03973 -0.00291 -0.02511
Po3 -0.00045 -0.00031 0.00062
Po4 0.00344 -0.00127 0.00014
Po5 -0.00087 -0.00030 0.00228
Po6 0.00010 0.00798 -0.00466
Po7 -0.00206 -0.00155 -0.00208
Po8 0.00343 0.00054 0.00074

F6 moved by -0.01500 -0.00002 0.00002; energy -200136.842445
F1 -0.00291 -0.00018 -0.00258
F2 0.00111 -0.00009 0.00054
F3 -0.01167 0.01885 0.00700
F4 -0.00011 0.00073 0.00164
F5 -0.00471 0.00174 0.00510
F6 0.06775 -0.00989 -0.05076
F7 -0.00080 0.00035 -0.00076
F8 0.00142 -0.00036 -0.00109
F9 0.00004 0.00026 0.00146
F10 -0.00064 -0.00005 0.00159
F11 0.01251 -0.00145 0.00189
F12 0.00044 -0.00040 0.00182
F13 -0.00516 0.00650 -0.00257
F14 0.00111 0.00100 0.00140
F15 -0.00685 -0.00315 -0.00211
F16 -0.00038 -0.00038 0.00113
F17 -0.00266 -0.00198 0.00309
F18 0.00336 0.00239 -0.00580
F19 -0.01097 -0.01590 0.01156
F20 0.00583 0.00429 -0.00228
F21 0.00012 0.00043 0.00165
F22 -0.00048 -0.00075 0.00228
F23 0.00066 0.00020 0.00055
F24 -0.00021 0.00020 0.00139
Cs1 -0.00266 -0.00032 0.00067
Cs2 -0.00068 -0.00028 -0.00281
Cs3 -0.00085 -0.00047 -0.00156
Cs4 0.00084 -0.00043 0.00096
Cs5 0.00047 0.00010 0.00157
Cs6 -0.00125 0.00084 -0.00224
Cs7 -0.00001 -0.00012 -0.00102
Cs8 0.00172 0.00154 0.00183
Po1 0.00229 0.00028 -0.00844
Po2 -0.04243 0.00273 0.03275
Po3 0.00024 -0.00015 -0.00084
Po4 -0.00311 0.00130 -0.00008
Po5 0.00141 0.00002 -0.00665
Po6 -0.00142 -0.00817 0.00867
Po7 0.00247 0.00135 0.00138
Po8 -0.00384 -0.00058 -0.00035

F6 moved by -0.00414 0.01442 0.00000; energy -200136.842666
F1 -0.00134 0.00069 -0.00137
F2 0.00087 -0.00010 0.00092
F3 -0.00094 0.00388 -0.00009
F4 0.00007 0.00067 0.00143
F5 -0.00389 0.00211 0.00433
F6 0.02856 -0.03207 -0.02754
F7 -0.00026 0.00032 -0.00049
F8 0.00098 0.00636 -0.00366
F9 0.00066 -0.00011 0.00035
F10 -0.00064 0.00045 0.00075
F11 0.00500 -0.00036 0.00039
F12 -0.00002 -0.00041 0.00060
F13 -0.00443 0.00272 0.00191
F14 0.00060 0.00076 0.00095
F15 -0.00083 -0.00269 -0.00462
F16 -0.00016 -0.00055 0.00065
F17 -0.00059 0.00175 -0.00005
F18 0.00106 0.00169 -0.00242
F19 -0.00660 -0.00816 0.00695
F20 -0.00309 0.00446 0.00538
F21 -0.00021 0.00015 0.00047
F22 -0.00029 -0.00042 0.00136
F23 -0.00001 0.00057 0.00012
F24 -0.00016 0.00035 0.00062
Cs1 -0.00093 0.00075 0.00002
Cs2 0.00000 0.00013 -0.00146
Cs3 -0.00073 -0.00025 -0.00073
Cs4 0.00159 0.00131 0.00124
Cs5 0.00027 0.00005 0.00056
Cs6 -0.00075 0.00040 -0.00038
Cs7 0.00033 -0.00019 -0.00026
Cs8 0.00043 0.00006 0.00101
Po1 0.00213 0.00037 -0.00556
Po2 -0.01434 0.01878 0.01602
Po3 -0.00013 -0.00040 -0.00017
Po4 -0.00141 0.00253 0.00049
Po5 -0.00017 -0.00069 -0.00308
Po6 0.00158 -0.00854 0.00371
Po7 -0.00022 0.00026 0.00068
Po8 -0.00197 0.00336 0.00097

F6 moved by 0.00414 -0.01442 0.00000; energy -200136.842671
F1 -0.00039 -0.00065 -0.00014
F2 0.00026 -0.00010 0.00033
F3 0.00183 -0.00344 -0.00080
F4 0.00030 -0.00013 0.00069
F5 0.00200 -0.00209 -0.00186
F6 -0.02666 0.03235 0.02515
F7 -0.00063 -0.00040 0.00027
F8 -0.00062 -0.00697 0.00305
F9 0.00064 -0.00022 -0.00040
F10 -0.00041 -0.00045 -0.00008
F11 -0.00414 0.00123 -0.00057
F12 -0.00087 -0.00038 -0.00114
F13 0.00361 -0.00257 -0.00355
F14 0.00032 0.00055 0.00038
F15 -0.00009 0.00178 0.00376
F16 -0.00001 -0.00002 -0.00019
F17 -0.00106 -0.00204 0.00203
F18 0.00002 -0.00035 0.00035
F19 0.00586 0.00770 -0.00766
F20 0.00361 -0.00472 -0.00567
F21 -0.00040 -0.00006 -0.00069
F22 0.00056 0.00066 -0.00050
F23 0.00063 -0.00053 0.00029
F24 0.00014 -0.00031 -0.00011
Cs1 0.00065 -0.00143 0.00038
Cs2 0.00034 0.00051 0.00062
Cs3 -0.00029 0.00013 0.00030
Cs4 -0.00037 -0.00104 -0.00100
Cs5 -0.00013 0.00103 -0.00072
Cs6 0.00040 -0.00052 0.00120
Cs7 0.00026 -0.00042 0.00062
Cs8 -0.00032 -0.00036 -0.00086
Po1 -0.00026 -0.00005 0.00107
Po2 0.01345 -0.01936 -0.01094
Po3 -0.00008 -0.00005 -0.00004
Po4 0.00169 -0.00237 -0.00049
Po5 0.00068 0.00039 -0.00119
Po6 -0.00282 0.00860 0.00016
Po7 0.00075 -0.00042 -0.00139
Po8 0.00155 -0.00349 -0.00068

F6 moved by -0.00336 -0.00319 0.01427; energy -200136.842239
F1 -0.00364 -0.00005 -0.00475
F2 0.00137 -0.00024 0.00236
F3 -0.01384 0.02677 0.01154
F4 0.00010 0.00043 0.00293
F5 -0.00504 0.00171 0.00640
F6 0.06148 -0.00898 -0.08772
F7 -0.00036 0.00087 -0.00105
F8 0.00069 -0.00437 -0.00069
F9 -0.00068 0.00074 0.00300
F10 -0.00070 -0.00069 0.00274
F11 0.00638 -0.00063 0.00389
F12 0.00108 -0.00045 0.00339
F13 -0.00168 0.00644 -0.01261
F14 0.00159 0.00128 0.00217
F15 -0.00535 -0.00678 -0.01239
F16 -0.00049 -0.00011 0.00182
F17 -0.00292 -0.00384 0.00646
F18 0.00522 0.00321 -0.00953
F19 -0.01170 -0.02052 0.01531
F20 0.00383 0.00823 -0.00169
F21 0.00066 0.00105 0.00339
F22 -0.00082 -0.00125 0.00366
F23 0.00044 0.00000 0.00055
F24 0.00005 -0.00005 0.00222
Cs1 -0.00099 -0.00010 0.00315
Cs2 -0.00090 -0.00091 -0.00498
Cs3 -0.00075 -0.00035 -0.00252
Cs4 0.00482 0.00058 0.00607
Cs5 0.00014 0.00005 0.00245
Cs6 -0.00148 0.00141 -0.00424
Cs7 -0.00003 -0.00022 -0.00195
Cs8 0.00174 0.00176 0.00305
Po1 0.00213 0.00060 -0.01254
Po2 -0.03748 0.00288 0.06476
Po3 0.00006 -0.00009 -0.00173
Po4 -0.00044 0.00146 0.00338
Po5 0.00152 0.00045 -0.01290
Po6 -0.00255 -0.00897 0.01558
Po7 -0.00104 0.00035 -0.00207
Po8 -0.00041 -0.00167 0.00303

F6 moved by 0.00336 0.00319 -0.01427; energy -200136.842303
F1 0.00189 0.00009 0.00322
F2 -0.00024 0.00004 -0.00111
F3 0.01431 -0.02555 -0.01205
F4 0.00026 0.00012 -0.00080
F5 0.00309 -0.00166 -0.00386
F6 -0.05537 0.00829 0.08122
F7 -0.00051 -0.00091 0.00080
F8 -0.00031 0.00392 -0.00001
F9 0.00197 -0.00106 -0.00304
F10 -0.00036 0.00070 -0.00206
F11 -0.00553 0.00147 -0.00403
F12 -0.00195 -0.00034 -0.00389
F13 0.00109 -0.00628 0.01065
F14 -0.00066 0.00004 -0.00083
F15 0.00444 0.00574 0.01133
F16 0.00031 -0.00045 -0.00134
F17 0.00123 0.00352 -0.00445
F18 -0.00410 -0.00185 0.00739
F19 0.01083 0.01964 -0.01576
F20 -0.00315 -0.00857 0.00107
F21 -0.00126 -0.00096 -0.00359
F22 0.00108 0.00147 -0.00277
F23 0.00018 0.00004 -0.00016
F24 -0.00007 0.00009 -0.00170
Cs1 0.00060 -0.00058 -0.00287
Cs2 0.00122 0.00153 0.00410
Cs3 -0.00028 0.00022 0.00207
Cs4 -0.00346 -0.00026 -0.00577
Cs5 0.00001 0.00101 -0.00261
Cs6 0.00112 -0.00151 0.00503
Cs7 0.00062 -0.00038 0.00228
Cs8 -0.00161 -0.00204 -0.00287
Po1 -0.00024 -0.00029 0.00795
Po2 0.03259 -0.00266 -0.05544
Po3 -0.00024 -0.00037 0.00150
Po4 0.00072 -0.00137 -0.00341
Po5 -0.00101 -0.00074 0.00856
Po6 0.00127 0.00876 -0.01147
Po7 0.00154 -0.00049 0.00146
Po8 -0.00005 0.00160 -0.00275

F7 moved by 0.01500 0.00002 -0.00002; energy -200136.842166
F1 -0.01169 0.00032 0.00495
F2 0.00034 -0.00013 -0.00004
F3 0.00159 -0.00626 -0.00056
F4 0.00025 0.00004 0.00027
F5 -0.00028 0.00033 -0.00015
F6 0.00132 0.00039 -0.00092
F7 -0.10586 0.01087 0.06914
F8 -0.00194 0.00529 -0.00234
F9 0.00181 -0.00041 -0.00137
F10 -0.00037 0.00008 -0.00026
F11 0.00186 0.00042 0.00153
F12 -0.00071 -0.00021 -0.00073
F13 -0.00049 -0.01015 -0.00375
F14 0.00032 0.00064 0.00003
F15 -0.00237 -0.00241 0.00005
F16 0.00003 -0.00020 -0.00014
F17 -0.00016 0.00016 -0.00035
F18 0.01865 0.01414 -0.02536
F19 -0.00286 -0.00382 0.00193
F20 0.00658 -0.00585 0.00135
F21 -0.00079 -0.00034 -0.00083
F22 0.00082 0.00077 -0.00065
F23 0.00766 0.00225 0.00212
F24 0.00012 -0.00012 -0.00023
Cs1 -0.00009 -0.00010 0.00060
Cs2 -0.00207 0.00016 -0.00074
Cs3 -0.00038 -0.00002 0.00048
Cs4 0.00001 -0.00228 -0.00258
Cs5 0.00078 0.00060 0.00121
Cs6 0.00367 0.00421 0.00327
Cs7 0.00041 -0.00029 0.00141
Cs8 0.00098 -0.00125 -0.00059
Po1 0.00015 -0.00032 0.00054
Po2 0.00101 0.00693 -0.00285
Po3 0.00005 0.00002 0.00015
Po4 -0.00149 0.00101 0.00111
Po5 -0.00065 0.00018 0.00103
Po6 0.08454 -0.01194 -0.04904
Po7 0.00018 -0.00012 0.00015
Po8 -0.00092 -0.00260 0.00215

F7 moved by -0.01500 -0.00002 0.00002; energy -200136.842201
F1 0.00986 -0.00026 -0.00631
F2 0.00078 -0.00006 0.00128
F3 -0.00091 0.00697 -0.00019
F4 0.00011 0.00051 0.00185
F5 -0.00167 -0.00027 0.00267
F6 0.00059 -0.00020 -0.00138
F7 0.10063 -0.01062 -0.06414
F8 0.00224 -0.00575 0.00168
F9 -0.00053 0.00009 0.00135
F10 -0.00069 -0.00008 0.00094
F11 -0.00094 0.00040 -0.00167
F12 -0.00016 -0.00060 0.00021
F13 -0.00017 0.01022 0.00194
F14 0.00061 0.00068 0.00130
F15 0.00143 0.00145 -0.00096
F16 -0.00021 -0.00037 0.00061
F17 -0.00151 -0.00049 0.00236
F18 -0.01732 -0.01262 0.02298
F19 0.00208 0.00320 -0.00251
F20 -0.00599 0.00549 -0.00187
F21 0.00017 0.00043 0.00061
F22 -0.00056 -0.00055 0.00155
F23 -0.00687 -0.00221 -0.00185
F24 -0.00015 0.00015 0.00073
Cs1 -0.00019 -0.00057 -0.00016
Cs2 0.00244 0.00049 -0.00015
Cs3 -0.00065 -0.00011 -0.00092
Cs4 0.00119 0.00255 0.00284
Cs5 -0.00063 0.00046 -0.00135
Cs6 -0.00404 -0.00421 -0.00240
Cs7 0.00016 -0.00031 -0.00107
Cs8 -0.00118 0.00112 0.00059
Po1 0.00175 0.00064 -0.00509
Po2 -0.00174 -0.00742 0.00762
Po3 -0.00028 -0.00048 -0.00035
Po4 0.00174 -0.00100 -0.00101
Po5 0.00120 -0.00048 -0.00534
Po6 -0.08127 0.01126 0.04812
Po7 0.00026 -0.00002 -0.00077
Po8 0.00039 0.00256 -0.00174

F7 moved by -0.00414 0.01442 0.00000; energy -200136.842592
F1 0.00195 -0.00276 -0.00095
F2 0.00086 -0.00010 0.00110
F3 -0.01121 0.01330 0.00552
F4 0.00017 0.00040 0.00166
F5 -0.00140 -0.00011 0.00215
F6 0.00052 0.00027 -0.00038
F7 0.03815 -0.03988 -0.02173
F8 0.01095 0.00180 -0.01130
F9 0.00022 -0.00032 0.00052
F10 -0.00021 -0.00008 0.00134
F11 0.00010 0.00165 -0.00173
F12 -0.00025 0.00045 0.00079
F13 -0.00064 0.00247 -0.00045
F14 0.00072 0.00081 0.00115
F15 0.00044 0.00102 -0.00055
F16 -0.00012 -0.00017 0.00044
F17 -0.00135 -0.00047 0.00198
F18 -0.00927 -0.00585 0.01282
F19 0.00035 0.00443 -0.00253
F20 -0.00167 0.00193 -0.00045
F21 0.00004 -0.00042 0.00040
F22 0.00015 0.00021 0.00048
F23 -0.00055 -0.00330 -0.00424
F24 0.00017 -0.00004 0.00125
Cs1 -0.00015 -0.00047 0.00002
Cs2 0.00091 0.00057 0.00040
Cs3 -0.00047 -0.00021 -0.00077
Cs4 -0.00061 -0.00102 -0.00053
Cs5 -0.00022 0.00053 -0.00081
Cs6 0.00038 0.00270 0.00208
Cs7 0.00027 -0.00006 -0.00026
Cs8 -0.00205 0.00260 -0.00058
Po1 0.00054 -0.00069 -0.00447
Po2 0.00188 -0.01028 0.00204
Po3 -0.00010 -0.00034 -0.00040
Po4 0.00087 -0.00051 -0.00043
Po5 0.00012 0.00047 -0.00467
Po6 -0.02980 0.03023 0.02204
Po7 0.00040 0.00003 -0.00055
Po8 -0.00009 0.00122 -0.00040

F7 moved by 0.00414 -0.01442 0.00000; energy -200136.842590
F1 -0.00368 0.00281 -0.00049
F2 0.00028 -0.00010 0.00016
F3 0.01241 -0.01311 -0.00643
F4 0.00019 0.00015 0.00048
F5 -0.00056 0.00016 0.00040
F6 0.00143 -0.00008 -0.00199
F7 -0.03948 0.03957 0.02180
F8 -0.01041 -0.00213 0.01042
F9 0.00107 -0.00001 -0.00054
F10 -0.00084 0.00007 -0.00064
F11 0.00081 -0.00080 0.00156
F12 -0.00062 -0.00123 -0.00127
F13 -0.00003 -0.00216 -0.00132
F14 0.00021 0.00050 0.00020
F15 -0.00141 -0.00200 -0.00038
F16 -0.00005 -0.00039 0.00004
F17 -0.00034 0.00013 0.00006
F18 0.01030 0.00708 -0.01483
F19 -0.00114 -0.00500 0.00189
F20 0.00223 -0.00216 -0.00011
F21 -0.00064 0.00050 -0.00059
F22 0.00011 0.00001 0.00042
F23 0.00112 0.00330 0.00463
F24 -0.00019 0.00008 -0.00072
Cs1 -0.00013 -0.00019 0.00042
Cs2 -0.00058 0.00005 -0.00128
Cs3 -0.00056 0.00009 0.00031
Cs4 0.00185 0.00126 0.00081
Cs5 0.00036 0.00053 0.00065
Cs6 -0.00068 -0.00267 -0.00117
Cs7 0.00031 -0.00053 0.00059
Cs8 0.00203 -0.00281 0.00068
Po1 0.00135 0.00100 -0.00015
Po2 -0.00271 0.00970 0.00302
Po3 -0.00012 -0.00012 0.00019
Po4 -0.00060 0.00050 0.00052
Po5 0.00041 -0.00075 0.00030
Po6 0.02871 -0.02986 -0.01833
Po7 0.00004 -0.00018 -0.00008
Po8 -0.00044 -0.00122 0.00079

F7 moved by -0.00336 -0.00319 0.01427; energy -200136.842040
F1 -0.00140 0.00191 0.00988
F2 0.00142 -0.00011 0.00231
F3 0.00483 -0.00102 -0.00720
F4 0.00016 0.00094 0.00300
F5 -0.00248 -0.00029 0.00419
F6 0.00155 -0.00023 -0.00222
F7 0.08062 0.00256 -0.10812
F8 -0.00467 -0.00871 0.00379
F9 -0.00084 0.00027 0.00193
F10 -0.00042 -0.00014 0.00183
F11 -0.00095 0.00109 -0.00360
F12 0.00032 0.00009 0.00186
F13 -0.00065 0.00928 0.00052
F14 0.00108 0.00089 0.00241
F15 -0.00022 -0.00037 -0.00124
F16 -0.00021 -0.00035 0.00110
F17 -0.00224 -0.00105 0.00395
F18 -0.01295 -0.01064 0.02157
F19 0.00106 0.00181 -0.00422
F20 -0.00608 0.00753 -0.00257
F21 0.00160 0.00099 0.00292
F22 -0.00090 -0.00096 0.00235
F23 -0.00062 -0.00321 -0.01164
F24 -0.00002 0.00023 0.00186
Cs1 -0.00010 -0.00042 -0.00090
Cs2 0.00056 0.00104 0.00027
Cs3 -0.00061 -0.00016 -0.00180
Cs4 0.00105 0.00099 0.00355
Cs5 -0.00020 0.00034 -0.00286
Cs6 -0.00149 -0.00212 0.00181
Cs7 0.00042 -0.00021 -0.00243
Cs8 0.00567 -0.00248 0.00668
Po1 0.00136 0.00030 -0.00911
Po2 -0.00323 -0.00428 0.01346
Po3 0.00022 -0.00040 -0.00064
Po4 0.00170 -0.00105 -0.00090
Po5 0.00012 -0.00095 -0.00997
Po6 -0.06473 0.00610 0.08097
Po7 0.00072 0.00019 -0.00119
Po8 0.00052 0.00256 -0.00156

F7 moved by 0.00336 0.00319 -0.01427; energy -200136.842009
F1 -0.00027 -0.00196 -0.01189
F2 -0.00029 -0.00009 -0.00105
F3 -0.00424 0.00190 0.00650
F4 0.00020 -0.00038 -0.00087
F5 0.00052 0.00035 -0.00165
F6 0.00035 0.00042 -0.00008
F7 -0.08757 -0.00207 0.11314
F8 0.00526 0.00851 -0.00464
F9 0.00211 -0.00059 -0.00195
F10 -0.00064 0.00014 -0.00114
F11 0.00186 -0.00026 0.00343
F12 -0.00119 -0.00089 -0.00236
F13 -0.00002 -0.00917 -0.00231
F14 -0.00015 0.00042 -0.00106
F15 -0.00076 -0.00063 0.00033
F16 0.00004 -0.00022 -0.00062
F17 0.00055 0.00071 -0.00191
F18 0.01414 0.01213 -0.02393
F19 -0.00188 -0.00246 0.00362
F20 0.00677 -0.00797 0.00205
F21 -0.00219 -0.00089 -0.00310
F22 0.00114 0.00117 -0.00144
F23 0.00116 0.00329 0.01213
F24 -0.00001 -0.00018 -0.00134
Cs1 -0.00019 -0.00025 0.00133
Cs2 -0.00021 -0.00040 -0.00113
Cs3 -0.00042 0.00003 0.00134
Cs4 0.00015 -0.00074 -0.00329
Cs5 0.00035 0.00073 0.00271
Cs6 0.00113 0.00203 -0.00097
Cs7 0.00016 -0.00039 0.00274
Cs8 -0.00569 0.00223 -0.00652
Po1 0.00054 0.00003 0.00451
Po2 0.00259 0.00382 -0.00867
Po3 -0.00043 -0.00006 0.00044
Po4 -0.00145 0.00105 0.00100
Po5 0.00041 0.00064 0.00559
Po6 0.06946 -0.00708 -0.08150
Po7 -0.00027 -0.00034 0.00056
Po8 -0.00105 -0.00260 0.00197

F8 moved by 0.01500 0.00002 -0.00002; energy -200136.842628
F1 -0.00229 0.01213 0.00107
F2 0.00054 -0.00011 0.00070
F3 0.00175 -0.00696 0.00118
F4 0.00024 0.00029 0.00106
F5 -0.00079 0.00015 0.00104
F6 -0.00026 0.00059 -0.00081
F7 -0.00252 0.01046 -0.00345
F8 -0.04422 0.02967 -0.00241
F9 0.00074 -0.00013 0.00000
F10 -0.00056 0.00003 0.00024
F11 -0.00113 0.00179 0.00006
F12 -0.00052 -0.00052 -0.00035
F13 0.00071 -0.00551 -0.00234
F14 0.00047 0.00065 0.00071
F15 0.00170 -0.00497 0.00044
F16 -0.00006 -0.00030 0.00022
F17 -0.00065 -0.00020 0.00083
F18 0.00582 -0.00901 -0.00737
F19 0.00208 -0.00569 -0.00257
F20 0.00038 -0.00313 -0.00051
F21 -0.00042 0.00011 -0.00011
F22 0.00024 0.00011 0.00042
F23 0.00574 -0.01021 0.00706
F24 0.00000 0.00003 0.00007
Cs1 -0.00010 0.00003 -0.00057
Cs2 -0.00007 0.00076 -0.00074
Cs3 -0.00048 -0.00007 -0.00011
Cs4 0.00004 -0.00043 0.00016
Cs5 0.00058 0.00038 -0.00041
Cs6 0.00145 -0.00029 0.00127
Cs7 0.00030 -0.00029 0.00028
Cs8 -0.00599 -0.00121 0.00034
Po1 0.00082 0.00020 -0.00201
Po2 0.00278 0.01627 0.00285
Po3 -0.00006 -0.00026 -0.00027
Po4 -0.00051 0.00056 0.00052
Po5 0.00018 -0.00026 -0.00203
Po6 0.03416 -0.02369 0.00421
Po7 0.00014 -0.00003 -0.00031
Po8 -0.00027 -0.00093 0.00163

F8 moved by -0.01500 -0.00002 0.00002; energy -200136.842620
F1 0.00056 -0.01221 -0.00269
F2 0.00059 -0.00009 0.00055
F3 -0.00103 0.00786 -0.00196
F4 0.00012 0.00026 0.00107
F5 -0.00116 -0.00009 0.00149
F6 0.00217 -0.00040 -0.00150
F7 0.00168 -0.01058 0.00330
F8 0.04492 -0.02978 0.00167
F9 0.00055 -0.00020 -0.00003
F10 -0.00050 -0.00003 0.00044
F11 0.00204 -0.00096 -0.00022
F12 -0.00035 -0.00027 -0.00015
F13 -0.00137 0.00578 0.00059
F14 0.00046 0.00066 0.00063
F15 -0.00272 0.00410 -0.00139
F16 -0.00011 -0.00027 0.00025
F17 -0.00103 -0.00013 0.00119
F18 -0.00461 0.01010 0.00501
F19 -0.00295 0.00519 0.00204
F20 0.00016 0.00288 -0.00004
F21 -0.00019 -0.00002 -0.00008
F22 0.00002 0.00011 0.00047
F23 -0.00503 0.00998 -0.00639
F24 -0.00002 0.00001 0.00045
Cs1 -0.00018 -0.00070 0.00101
Cs2 0.00040 -0.00013 -0.00013
Cs3 -0.00055 -0.00006 -0.00034
Cs4 0.00119 0.00070 0.00011
Cs5 -0.00043 0.00069 0.00026
Cs6 -0.00181 0.00020 -0.00048
Cs7 0.00028 -0.00031 0.00006
Cs8 0.00608 0.00094 -0.00016
Po1 0.00107 0.00012 -0.00257
Po2 -0.00354 -0.01704 0.00199
Po3 -0.00017 -0.00020 0.00007
Po4 0.00076 -0.00056 -0.00043
Po5 0.00035 -0.00003 -0.00231
Po6 -0.03571 0.02368 -0.00024
Po7 0.00030 -0.00011 -0.00031
Po8 -0.00025 0.00092 -0.00123

F8 moved by -0.00414 0.01442 0.00000; energy -200136.841596
F1 0.00573 0.00338 0.00477
F2 0.00057 -0.00008 0.00043
F3 -0.00528 0.02757 -0.00350
F4 0.00016 0.00029 0.00111
F5 -0.00064 -0.00021 0.00112
F6 0.00151 0.00674 -0.00400
F7 0.00542 0.00063 -0.00587
F8 0.03966 -0.17456 0.00898
F9 0.00073 -0.00033 -0.00031
F10 -0.00043 -0.00008 0.00053
F11 0.00057 0.00829 0.00262
F12 -0.00035 -0.00010 -0.00014
F13 -0.00527 0.02188 0.00359
F14 0.00047 0.00066 0.00086
F15 -0.00465 0.00480 -0.00205
F16 -0.00007 -0.00020 0.00015
F17 -0.00099 0.00007 0.00096
F18 -0.00705 0.00250 0.00731
F19 -0.00543 0.00623 0.00298
F20 -0.00622 0.01538 -0.00010
F21 -0.00029 -0.00032 -0.00034
F22 0.00014 0.00036 0.00026
F23 -0.00650 -0.00082 -0.00680
F24 0.00010 -0.00006 0.00055
Cs1 0.00022 -0.00114 0.00156
Cs2 0.00084 -0.00092 0.00057
Cs3 -0.00046 -0.00006 -0.00031
Cs4 -0.00157 -0.00300 0.00018
Cs5 -0.00008 0.00096 -0.00159
Cs6 -0.00090 0.00246 -0.00267
Cs7 0.00031 -0.00027 0.00032
Cs8 0.00308 0.00388 -0.00029
Po1 0.00060 -0.00021 -0.00242
Po2 0.01796 -0.05788 0.00056
Po3 -0.00015 -0.00037 -0.00002
Po4 0.00117 -0.00127 -0.00042
Po5 0.00012 0.00022 -0.00186
Po6 -0.03129 0.13372 -0.00791
Po7 0.00032 0.00009 -0.00053
Po8 -0.00203 0.00175 0.00170

F8 moved by 0.00414 -0.01442 0.00000; energy -200136.841524
F1 -0.00752 -0.00323 -0.00633
F2 0.00056 -0.00012 0.00081
F3 0.00585 -0.02685 0.00301
F4 0.00020 0.00026 0.00102
F5 -0.00131 0.00026 0.00142
F6 0.00051 -0.00641 0.00150
F7 -0.00632 -0.00053 0.00562
F8 -0.04258 0.18990 -0.01089
F9 0.00056 0.00001 0.00029
F10 -0.00062 0.00008 0.00016
F11 0.00046 -0.00734 -0.00260
F12 -0.00052 -0.00070 -0.00036
F13 0.00453 -0.02169 -0.00565
F14 0.00046 0.00065 0.00048
F15 0.00352 -0.00578 0.00102
F16 -0.00010 -0.00036 0.00033
F17 -0.00070 -0.00039 0.00105
F18 0.00821 -0.00113 -0.00950
F19 0.00446 -0.00687 -0.00343
F20 0.00703 -0.01558 -0.00044
F21 -0.00032 0.00042 0.00015
F22 0.00011 -0.00015 0.00065
F23 0.00713 0.00097 0.00723
F24 -0.00012 0.00009 -0.00003
Cs1 -0.00050 0.00049 -0.00109
Cs2 -0.00051 0.00153 -0.00148
Cs3 -0.00056 -0.00007 -0.00014
Cs4 0.00281 0.00327 0.00011
Cs5 0.00023 0.00008 0.00143
Cs6 0.00053 -0.00250 0.00353
Cs7 0.00027 -0.00034 0.00001
Cs8 -0.00299 -0.00415 0.00048
Po1 0.00130 0.00054 -0.00220
Po2 -0.01848 0.05677 0.00428
Po3 -0.00008 -0.00008 -0.00018
Po4 -0.00093 0.00124 0.00054
Po5 0.00041 -0.00053 -0.00248
Po6 0.03338 -0.14980 0.01313
Po7 0.00013 -0.00024 -0.00010
Po8 0.00151 -0.00172 -0.00133

F8 moved by -0.00336 -0.00319 0.01427; energy -200136.842602
F1 -0.00055 0.00587 -0.00422
F2 0.00099 -0.00012 0.00137
F3 0.00190 -0.00282 -0.00118
F4 0.00016 0.00048 0.00191
F5 -0.00184 -0.00001 0.00275
F6 0.00188 -0.00456 -0.00153
F7 -0.00313 -0.01468 0.00344
F8 0.00172 0.04092 -0.03997
F9 0.00027 0.00001 0.00086
F10 -0.00045 -0.00009 0.00121
F11 0.00039 0.00200 -0.00133
F12 -0.00001 -0.00013 0.00096
F13 0.00015 -0.00541 -0.00395
F14 0.00083 0.00086 0.00137
F15 0.00080 -0.00306 -0.00187
F16 -0.00014 -0.00027 0.00069
F17 -0.00149 -0.00060 0.00235
F18 -0.00591 0.01314 0.00037
F19 -0.00229 0.00351 -0.00097
F20 0.00206 -0.00322 -0.00090
F21 0.00019 0.00020 0.00117
F22 -0.00008 -0.00024 0.00127
F23 0.00721 -0.00736 0.00216
F24 0.00007 0.00003 0.00125
Cs1 -0.00047 0.00026 -0.00050
Cs2 -0.00008 0.00076 -0.00120
Cs3 -0.00054 -0.00013 -0.00096
Cs4 0.00129 0.00100 0.00137
Cs5 -0.00003 -0.00027 -0.00085
Cs6 -0.00050 -0.00131 -0.00166
Cs7 0.00029 -0.00024 -0.00061
Cs8 0.00092 -0.00079 0.00258
Po1 0.00096 0.00004 -0.00566
Po2 -0.00556 0.00883 0.01285
Po3 -0.00020 -0.00016 -0.00040
Po4 0.00047 -0.00021 -0.00010
Po5 0.00012 -0.00014 -0.00581
Po6 -0.00134 -0.03269 0.03624
Po7 0.00032 -0.00016 -0.00065
Po8 0.00161 0.00077 -0.00184

F8 moved by 0.00336 0.00319 -0.01427; energy -200136.842612
F1 -0.00118 -0.00578 0.00276
F2 0.00014 -0.00008 -0.00012
F3 -0.00118 0.00375 0.00037
F4 0.00020 0.00007 0.00022
F5 -0.00010 0.00007 -0.00023
F6 0.00003 0.00487 -0.00080
F7 0.00207 0.01415 -0.00350
F8 -0.00153 -0.04101 0.03939
F9 0.00101 -0.00034 -0.00089
F10 -0.00060 0.00009 -0.00052
F11 0.00053 -0.00117 0.00116
F12 -0.00087 -0.00065 -0.00146
F13 -0.00083 0.00564 0.00220
F14 0.00010 0.00046 -0.00003
F15 -0.00178 0.00210 0.00098
F16 -0.00003 -0.00030 -0.00021
F17 -0.00019 0.00026 -0.00032
F18 0.00722 -0.01198 -0.00258
F19 0.00146 -0.00409 0.00036
F20 -0.00151 0.00293 0.00037
F21 -0.00079 -0.00012 -0.00137
F22 0.00034 0.00046 -0.00038
F23 -0.00640 0.00728 -0.00175
F24 -0.00009 0.00001 -0.00072
Cs1 0.00020 -0.00094 0.00094
Cs2 0.00041 -0.00013 0.00034
Cs3 -0.00048 0.00000 0.00052
Cs4 -0.00007 -0.00073 -0.00110
Cs5 0.00018 0.00135 0.00070
Cs6 0.00013 0.00121 0.00257
Cs7 0.00030 -0.00036 0.00095
Cs8 -0.00080 0.00051 -0.00240
Po1 0.00093 0.00027 0.00109
Po2 0.00492 -0.00950 -0.00812
Po3 -0.00002 -0.00030 0.00020
Po4 -0.00021 0.00021 0.00020
Po5 0.00040 -0.00015 0.00147
Po6 0.00015 0.03267 -0.03257
Po7 0.00013 0.00002 0.00002
Po8 -0.00217 -0.00079 0.00226

F9 moved by 0.01500 0.00002 -0.00002; energy -200136.842307
F1 -0.00109 -0.00003 -0.00142
F2 -0.00990 0.00113 0.00663
F3 0.00057 0.00023 -0.00098
F4 -0.00195 -0.01415 -0.00585
F5 -0.00057 -0.00017 0.00152
F6 0.00156 0.00028 -0.00237
F7 0.00074 -0.00013 -0.00142
F8 0.00030 -0.00011 -0.00069
F9 -0.08685 0.02133 0.04463
F10 0.00117 -0.01039 0.00013
F11 0.00023 0.00060 -0.00046
F12 0.00082 -0.00073 0.00113
F13 -0.00032 0.00009 -0.00158
F14 -0.00129 -0.00157 0.00114
F15 -0.00057 -0.00051 -0.00103
F16 -0.00126 0.00002 0.00024
F17 0.01216 0.01350 -0.01723
F18 0.00122 0.00094 -0.00236
F19 0.00020 0.00030 -0.00120
F20 0.00038 -0.00024 -0.00070
F21 0.00927 0.00279 0.00076
F22 -0.00225 -0.00357 0.00263
F23 -0.00020 -0.00021 -0.00038
F24 0.01348 -0.00850 0.00380
Cs1 0.00048 -0.00048 0.00135
Cs2 0.00435 0.00492 0.00311
Cs3 -0.00088 -0.00234 -0.00285
Cs4 0.00075 0.00019 0.00078
Cs5 0.00007 0.00093 0.00048
Cs6 -0.00242 -0.00027 -0.00029
Cs7 0.00126 -0.00207 0.00012
Cs8 0.00017 -0.00018 0.00124
Po1 0.00193 0.01028 -0.00682
Po2 -0.00108 -0.00060 0.00496
Po3 -0.00165 0.00047 0.00110
Po4 0.00031 0.00023 0.00022
Po5 0.06300 -0.00985 -0.03507
Po6 -0.00151 0.00005 0.00487
Po7 -0.00033 -0.00212 0.00126
Po8 -0.00027 -0.00006 0.00057

F9 moved by -0.01500 -0.00002 0.00002; energy -200136.842269
F1 -0.00064 0.00008 -0.00011
F2 0.01109 -0.00137 -0.00558
F3 0.00017 0.00054 0.00024
F4 0.00234 0.01489 0.00805
F5 -0.00138 0.00024 0.00100
F6 0.00035 -0.00009 0.00006
F7 -0.00161 0.00008 0.00118
F8 0.00010 -0.00034 -0.00001
F9 0.09190 -0.02269 -0.04876
F10 -0.00217 0.01050 0.00056
F11 0.00069 0.00025 0.00032
F12 -0.00169 -0.00004 -0.00165
F13 -0.00033 0.00006 -0.00021
F14 0.00219 0.00288 0.00019
F15 -0.00039 -0.00048 0.00012
F16 0.00110 -0.00051 0.00020
F17 -0.01394 -0.01399 0.01939
F18 -0.00011 0.00042 0.00023
F19 -0.00100 -0.00092 0.00059
F20 0.00023 -0.00010 0.00018
F21 -0.01017 -0.00273 -0.00083
F22 0.00248 0.00379 -0.00176
F23 0.00084 0.00025 0.00082
F24 -0.01349 0.00856 -0.00332
Cs1 -0.00077 -0.00019 -0.00091
Cs2 -0.00401 -0.00440 -0.00407
Cs3 -0.00012 0.00223 0.00240
Cs4 0.00049 0.00009 -0.00052
Cs5 0.00008 0.00013 -0.00063
Cs6 0.00202 0.00016 0.00110
Cs7 -0.00030 0.00130 0.00042
Cs8 -0.00003 -0.00011 -0.00107
Po1 0.00001 -0.01002 0.00232
Po2 0.00033 0.00011 -0.00014
Po3 0.00143 -0.00094 -0.00130
Po4 -0.00004 -0.00024 -0.00012
Po5 -0.06642 0.01073 0.03460
Po6 0.00021 -0.00016 -0.00091
Po7 0.00077 0.00200 -0.00190
Po8 -0.00025 0.00004 -0.00017

F9 moved by -0.00414 0.01442 0.00000; energy -200136.842537
F1 -0.00053 0.00003 -0.00022
F2 0.00404 -0.00331 0.00079
F3 0.00066 0.00071 0.00082
F4 0.00042 0.00400 0.00216
F5 -0.00083 0.00057 0.00122
F6 0.00039 -0.00002 -0.00003
F7 -0.00100 -0.00022 0.00057
F8 0.00021 -0.00041 -0.00011
F9 0.04709 -0.04474 -0.02811
F10 -0.01719 0.01902 0.00794
F11 0.00065 0.00129 0.00100
F12 -0.00052 0.00108 -0.00164
F13 -0.00029 0.00003 -0.00020
F14 0.00091 0.00213 0.00027
F15 -0.00019 -0.00028 0.00015
F16 0.00140 0.00792 -0.00386
F17 -0.01025 -0.00869 0.01482
F18 -0.00005 0.00040 0.00002
F19 -0.00036 -0.00016 -0.00028
F20 0.00048 0.00003 0.00095
F21 -0.00101 -0.00400 -0.00511
F22 0.00067 0.00468 -0.00165
F23 0.00083 -0.00054 0.00093
F24 -0.00488 0.00362 -0.00083
Cs1 -0.00046 -0.00031 -0.00071
Cs2 0.00064 0.00350 0.00149
Cs3 -0.00188 -0.00139 -0.00092
Cs4 0.00068 -0.00003 -0.00051
Cs5 0.00009 0.00035 -0.00030
Cs6 0.00068 0.00013 0.00146
Cs7 -0.00091 0.00251 -0.00004
Cs8 0.00005 0.00010 -0.00043
Po1 0.00370 -0.01476 -0.00109
Po2 -0.00082 -0.00139 -0.00056
Po3 0.00075 -0.00086 -0.00071
Po4 0.00014 -0.00012 -0.00022
Po5 -0.02303 0.02703 0.01480
Po6 -0.00071 0.00060 -0.00069
Po7 0.00047 0.00141 -0.00108
Po8 -0.00004 0.00009 -0.00008

F9 moved by 0.00414 -0.01442 0.00000; energy -200136.842550
F1 -0.00121 0.00002 -0.00132
F2 -0.00291 0.00311 0.00033
F3 0.00007 0.00004 -0.00159
F4 -0.00007 -0.00365 -0.00010
F5 -0.00115 -0.00053 0.00136
F6 0.00153 0.00021 -0.00230
F7 0.00013 0.00017 -0.00080
F8 0.00019 -0.00003 -0.00060
F9 -0.04454 0.04408 0.02733
F10 0.01545 -0.01817 -0.00705
F11 0.00026 -0.00046 -0.00117
F12 -0.00036 -0.00189 0.00115
F13 -0.00036 0.00013 -0.00161
F14 0.00003 -0.00083 0.00109
F15 -0.00078 -0.00071 -0.00108
F16 -0.00163 -0.00859 0.00442
F17 0.00859 0.00841 -0.01281
F18 0.00117 0.00096 -0.00217
F19 -0.00044 -0.00046 -0.00032
F20 0.00013 -0.00038 -0.00150
F21 0.00047 0.00414 0.00491
F22 -0.00042 -0.00452 0.00258
F23 -0.00021 0.00059 -0.00052
F24 0.00501 -0.00371 0.00139
Cs1 0.00017 -0.00035 0.00117
Cs2 -0.00038 -0.00301 -0.00251
Cs3 0.00085 0.00131 0.00047
Cs4 0.00056 0.00031 0.00079
Cs5 0.00006 0.00072 0.00016
Cs6 -0.00103 -0.00022 -0.00069
Cs7 0.00163 -0.00317 0.00045
Cs8 0.00008 -0.00039 0.00061
Po1 -0.00174 0.01519 -0.00366
Po2 0.00009 0.00092 0.00545
Po3 -0.00098 0.00040 0.00052
Po4 0.00011 0.00012 0.00032
Po5 0.02269 -0.02736 -0.01837
Po6 -0.00056 -0.00073 0.00471
Po7 -0.00002 -0.00157 0.00045
Po8 -0.00049 -0.00010 0.00048

F9 moved by -0.00336 -0.00319 0.01427; energy -200136.842224
F1 0.00009 0.00009 0.00096
F2 0.00012 0.00228 0.01470
F3 0.00037 0.00082 0.00124
F4 0.00176 0.01263 0.00612
F5 -0.00075 0.00023 0.00067
F6 -0.00048 0.00003 0.00161
F7 -0.00193 0.00019 0.00176
F8 0.00019 -0.00050 0.00050
F9 0.06235 -0.01202 -0.09162
F10 0.00511 -0.00031 -0.00875
F11 0.00116 0.00087 0.00194
F12 -0.00189 0.00057 -0.00384
F13 -0.00018 0.00010 0.00089
F14 0.00069 0.00121 0.00002
F15 0.00003 -0.00021 0.00127
F16 -0.00046 -0.00549 0.00057
F17 -0.00994 -0.01144 0.01705
F18 -0.00090 -0.00005 0.00180
F19 -0.00121 -0.00131 0.00131
F20 0.00034 0.00013 0.00137
F21 -0.00063 -0.00358 -0.01035
F22 0.00166 0.00251 -0.00355
F23 0.00236 0.00065 0.00319
F24 -0.01588 0.01177 -0.00429
Cs1 -0.00029 -0.00026 -0.00253
Cs2 -0.00089 -0.00102 0.00115
Cs3 -0.00019 0.00032 0.00298
Cs4 0.00056 0.00003 -0.00139
Cs5 0.00017 0.00027 -0.00137
Cs6 0.00013 0.00078 0.00155
Cs7 0.00604 -0.00207 0.00650
Cs8 0.00021 0.00002 -0.00238
Po1 -0.00107 -0.00477 0.00727
Po2 -0.00020 -0.00044 -0.00446
Po3 0.00134 -0.00092 -0.00125
Po4 0.00046 -0.00014 -0.00041
Po5 -0.04837 0.00730 0.06744
Po6 -0.00096 -0.00042 -0.00540
Po7 0.00085 0.00188 -0.00164
Po8 0.00023 0.00024 -0.00061

F9 moved by 0.00336 0.00319 -0.01427; energy -200136.842248
F1 -0.00184 -0.00005 -0.00250
F2 0.00098 -0.00235 -0.01284
F3 0.00036 -0.00006 -0.00200
F4 -0.00135 -0.01198 -0.00394
F5 -0.00119 -0.00016 0.00185
F6 0.00241 0.00016 -0.00395
F7 0.00107 -0.00025 -0.00201
F8 0.00021 0.00006 -0.00121
F9 -0.05695 0.01035 0.08783
F10 -0.00599 0.00016 0.00936
F11 -0.00024 -0.00003 -0.00209
F12 0.00102 -0.00135 0.00336
F13 -0.00047 0.00005 -0.00269
F14 0.00025 0.00012 0.00132
F15 -0.00100 -0.00078 -0.00219
F16 0.00026 0.00485 -0.00007
F17 0.00826 0.01101 -0.01497
F18 0.00203 0.00141 -0.00396
F19 0.00042 0.00069 -0.00193
F20 0.00027 -0.00048 -0.00191
F21 0.00013 0.00364 0.01010
F22 -0.00139 -0.00227 0.00445
F23 -0.00176 -0.00062 -0.00280
F24 0.01560 -0.01156 0.00475
Cs1 0.00001 -0.00040 0.00298
Cs2 0.00121 0.00161 -0.00210
Cs3 -0.00081 -0.00042 -0.00342
Cs4 0.00068 0.00025 0.00167
Cs5 -0.00002 0.00079 0.00124
Cs6 -0.00051 -0.00088 -0.00077
Cs7 -0.00532 0.00144 -0.00615
Cs8 -0.00008 -0.00030 0.00258
Po1 0.00289 0.00500 -0.01180
Po2 -0.00055 -0.00005 0.00935
Po3 -0.00156 0.00046 0.00104
Po4 -0.00021 0.00013 0.00052
Po5 0.04467 -0.00625 -0.06856
Po6 -0.00031 0.00032 0.00945
Po7 -0.00040 -0.00202 0.00102
Po8 -0.00076 -0.00025 0.00101

F10 moved by 0.01500 0.00002 -0.00002; energy -200136.842530
F1 -0.00086 0.00004 -0.00085
F2 -0.00385 -0.00170 -0.00075
F3 0.00042 0.00039 -0.00059
F4 -0.00415 0.00086 0.00224
F5 0.00513 0.00135 -0.00414
F6 0.00107 0.00001 -0.00135
F7 -0.00027 0.00034 0.00011
F8 0.00017 -0.00013 -0.00026
F9 0.00231 -0.01680 0.00253
F10 -0.05640 -0.00270 0.03145
F11 0.00029 0.00015 0.00002
F12 0.00170 -0.00035 0.00104
F13 -0.00033 0.00012 -0.00098
F14 -0.00566 -0.00068 -0.00173
F15 -0.00047 -0.00049 -0.00051
F16 0.00250 -0.00942 0.00120
F17 -0.00095 -0.00094 0.00244
F18 0.00061 0.00076 -0.00126
F19 0.00018 -0.00052 -0.00026
F20 0.00026 -0.00018 -0.00038
F21 -0.00171 -0.00010 -0.00172
F22 -0.00391 0.00192 0.00225
F23 -0.00013 0.00006 0.00009
F24 0.01668 0.00882 -0.01274
Cs1 -0.00016 -0.00022 0.00022
Cs2 0.00061 0.00117 -0.00031
Cs3 0.00151 0.00070 0.00084
Cs4 0.00065 0.00010 0.00036
Cs5 0.00023 0.00041 0.00033
Cs6 0.00187 0.00043 0.00066
Cs7 -0.00050 -0.00029 -0.00055
Cs8 -0.00005 -0.00009 0.00036
Po1 0.01561 -0.00025 -0.00772
Po2 -0.00059 -0.00004 0.00267
Po3 -0.00025 -0.00069 0.00063
Po4 0.00016 -0.00003 -0.00001
Po5 0.02911 0.01803 -0.01592
Po6 -0.00039 -0.00043 0.00215
Po7 -0.00036 0.00037 0.00016
Po8 -0.00010 0.00003 0.00026

F10 moved by -0.01500 -0.00002 0.00002; energy -200136.842544
F1 -0.00088 0.00000 -0.00069
F2 0.00484 0.00144 0.00197
F3 0.00031 0.00037 -0.00017
F4 0.00454 -0.00032 -0.00025
F5 -0.00707 -0.00129 0.00670
F6 0.00085 0.00019 -0.00099
F7 -0.00060 -0.00040 -0.00035
F8 0.00023 -0.00032 -0.00045
F9 -0.00105 0.01616 -0.00259
F10 0.05575 0.00260 -0.03136
F11 0.00062 0.00069 -0.00018
F12 -0.00253 -0.00042 -0.00149
F13 -0.00033 0.00004 -0.00082
F14 0.00663 0.00203 0.00312
F15 -0.00049 -0.00050 -0.00042
F16 -0.00274 0.00900 -0.00073
F17 -0.00051 0.00070 -0.00069
F18 0.00051 0.00060 -0.00089
F19 -0.00098 -0.00010 -0.00036
F20 0.00035 -0.00016 -0.00016
F21 0.00117 0.00018 0.00164
F22 0.00415 -0.00175 -0.00137
F23 0.00075 -0.00002 0.00031
F24 -0.01743 -0.00912 0.01378
Cs1 -0.00012 -0.00044 0.00025
Cs2 -0.00028 -0.00055 -0.00057
Cs3 -0.00223 -0.00072 -0.00112
Cs4 0.00059 0.00018 -0.00008
Cs5 -0.00008 0.00066 -0.00047
Cs6 -0.00237 -0.00055 0.00001
Cs7 0.00107 -0.00031 0.00088
Cs8 0.00018 -0.00019 -0.00017
Po1 -0.01393 0.00094 0.00338
Po2 -0.00015 -0.00046 0.00223
Po3 0.00000 0.00025 -0.00083
Po4 0.00010 0.00002 0.00011
Po5 -0.02839 -0.01816 0.01160
Po6 -0.00089 0.00032 0.00187
Po7 0.00080 -0.00055 -0.00076
Po8 -0.00043 -0.00004 0.00015

F10 moved by -0.00414 0.01442 0.00000; energy -200136.842282
F1 -0.00096 0.00001 -0.00070
F2 -0.01076 -0.00331 -0.00470
F3 0.00049 0.00049 -0.00063
F4 0.00178 -0.00908 0.00267
F5 -0.01416 -0.00242 0.01825
F6 0.00096 0.00058 -0.00169
F7 -0.00040 -0.00018 -0.00031
F8 0.00024 -0.00032 -0.00047
F9 -0.00964 0.01968 0.00018
F10 0.01283 -0.08982 0.02086
F11 -0.00012 0.00060 -0.00088
F12 -0.00490 -0.00103 -0.00584
F13 -0.00031 0.00016 -0.00125
F14 0.00901 0.00361 0.00544
F15 -0.00059 -0.00062 -0.00096
F16 -0.00803 0.02735 -0.00017
F17 0.01755 0.00905 -0.02409
F18 0.00094 0.00047 -0.00133
F19 -0.00026 -0.00027 -0.00073
F20 0.00038 -0.00002 -0.00052
F21 0.00479 0.00233 0.00848
F22 -0.00216 0.01674 0.00135
F23 0.00047 0.00001 0.00028
F24 0.00212 -0.00894 0.00148
Cs1 0.00021 -0.00016 0.00211
Cs2 0.00112 -0.00323 -0.00040
Cs3 -0.00059 0.00245 -0.00133
Cs4 0.00064 0.00001 0.00061
Cs5 -0.00024 0.00075 -0.00163
Cs6 0.00005 0.00254 0.00097
Cs7 -0.00070 -0.00360 -0.00008
Cs8 0.00013 -0.00002 0.00017
Po1 0.01206 -0.00888 -0.01719
Po2 -0.00015 -0.00056 0.00421
Po3 -0.00135 0.00244 0.00022
Po4 0.00019 0.00025 -0.00015
Po5 -0.01042 0.04732 -0.00540
Po6 -0.00103 -0.00006 0.00238
Po7 0.00124 -0.00425 0.00026
Po8 -0.00041 -0.00006 0.00054

F10 moved by 0.00414 -0.01442 0.00000; energy -200136.842263
F1 -0.00077 0.00003 -0.00082
F2 0.01193 0.00317 0.00594
F3 0.00024 0.00027 -0.00013
F4 -0.00134 0.00964 -0.00082
F5 0.01193 0.00238 -0.01541
F6 0.00094 -0.00039 -0.00061
F7 -0.00047 0.00013 0.00009
F8 0.00016 -0.00012 -0.00022
F9 0.01141 -0.02083 -0.00023
F10 -0.01326 0.09297 -0.02313
F11 0.00105 0.00022 0.00075
F12 0.00395 0.00020 0.00526
F13 -0.00034 -0.00001 -0.00054
F14 -0.00793 -0.00229 -0.00406
F15 -0.00037 -0.00036 0.00006
F16 0.00775 -0.02753 0.00061
F17 -0.01946 -0.00948 0.02641
F18 0.00017 0.00088 -0.00078
F19 -0.00055 -0.00038 0.00016
F20 0.00023 -0.00033 -0.00002
F21 -0.00539 -0.00220 -0.00868
F22 0.00239 -0.01583 -0.00048
F23 0.00016 0.00006 0.00015
F24 -0.00192 0.00906 -0.00113
Cs1 -0.00050 -0.00051 -0.00168
Cs2 -0.00077 0.00385 -0.00043
Cs3 -0.00039 -0.00254 0.00092
Cs4 0.00059 0.00027 -0.00035
Cs5 0.00038 0.00033 0.00147
Cs6 -0.00045 -0.00263 -0.00022
Cs7 0.00125 0.00296 0.00042
Cs8 0.00000 -0.00027 0.00000
Po1 -0.01057 0.01003 0.01293
Po2 -0.00057 0.00010 0.00059
Po3 0.00114 -0.00289 -0.00043
Po4 0.00007 -0.00026 0.00024
Po5 0.01044 -0.05182 0.00364
Po6 -0.00023 -0.00007 0.00157
Po7 -0.00077 0.00411 -0.00093
Po8 -0.00012 0.00005 -0.00015

F10 moved by -0.00336 -0.00319 0.01427; energy -200136.842108
F1 -0.00017 0.00006 0.00053
F2 0.00781 0.00267 0.00235
F3 0.00005 0.00033 0.00037
F4 -0.00369 -0.00052 0.01925
F5 -0.00170 -0.00023 0.00164
F6 -0.00025 0.00008 0.00114
F7 -0.00106 0.00071 0.00139
F8 0.00010 -0.00007 0.00052
F9 0.00225 0.00750 -0.00823
F10 0.04297 0.05274 -0.09838
F11 0.00178 -0.00042 0.00210
F12 -0.00216 -0.00191 -0.00557
F13 -0.00015 -0.00019 0.00056
F14 0.00159 0.00051 -0.00043
F15 -0.00001 -0.00013 0.00100
F16 0.00068 -0.00039 -0.00093
F17 -0.01158 -0.00414 0.01555
F18 -0.00062 0.00017 0.00117
F19 -0.00097 -0.00162 0.00194
F20 0.00011 -0.00039 0.00051
F21 -0.00518 -0.00018 -0.01158
F22 0.00474 -0.00929 -0.00580
F23 0.00112 0.00130 0.00229
F24 -0.01137 -0.00225 0.00230
Cs1 -0.00048 -0.00020 -0.00193
Cs2 -0.00078 0.00083 0.00021
Cs3 0.00363 0.00033 0.00473
Cs4 0.00053 0.00039 -0.00130
Cs5 0.00009 0.00018 -0.00111
Cs6 -0.00207 -0.00121 -0.00060
Cs7 0.00124 0.00070 0.00193
Cs8 0.00005 -0.00047 -0.00139
Po1 -0.01788 0.01284 0.03230
Po2 -0.00025 0.00115 -0.00369
Po3 0.00129 -0.00092 -0.00092
Po4 0.00035 -0.00007 -0.00027
Po5 -0.01039 -0.05874 0.05380
Po6 -0.00044 -0.00095 -0.00340
Po7 0.00077 0.00164 -0.00151
Po8 0.00002 0.00013 -0.00051

F10 moved by 0.00336 0.00319 -0.01427; energy -200136.842114
F1 -0.00158 -0.00002 -0.00207
F2 -0.00667 -0.00283 -0.00112
F3 0.00069 0.00044 -0.00113
F4 0.00394 0.00106 -0.01612
F5 -0.00018 0.00030 0.00077
F6 0.00218 0.00011 -0.00348
F7 0.00019 -0.00077 -0.00163
F8 0.00030 -0.00038 -0.00123
F9 -0.00101 -0.00765 0.00823
F10 -0.04268 -0.04971 0.09596
F11 -0.00089 0.00126 -0.00226
F12 0.00129 0.00111 0.00512
F13 -0.00051 0.00035 -0.00237
F14 -0.00071 0.00078 0.00173
F15 -0.00096 -0.00086 -0.00193
F16 -0.00081 -0.00034 0.00142
F17 0.00982 0.00382 -0.01342
F18 0.00174 0.00119 -0.00333
F19 0.00017 0.00100 -0.00256
F20 0.00050 0.00004 -0.00105
F21 0.00452 0.00028 0.01131
F22 -0.00447 0.00955 0.00678
F23 -0.00051 -0.00128 -0.00190
F24 0.01104 0.00222 -0.00175
Cs1 0.00019 -0.00045 0.00237
Cs2 0.00111 -0.00020 -0.00110
Cs3 -0.00462 -0.00045 -0.00521
Cs4 0.00071 -0.00012 0.00158
Cs5 0.00005 0.00088 0.00098
Cs6 0.00171 0.00111 0.00135
Cs7 -0.00064 -0.00129 -0.00160
Cs8 0.00007 0.00019 0.00158
Po1 0.01928 -0.01169 -0.03664
Po2 -0.00049 -0.00165 0.00860
Po3 -0.00151 0.00045 0.00073
Po4 -0.00010 0.00007 0.00038
Po5 0.01053 0.05456 -0.05624
Po6 -0.00083 0.00085 0.00744
Po7 -0.00034 -0.00177 0.00089
Po8 -0.00056 -0.00014 0.00091

F11 moved by 0.01500 0.00002 -0.00002; energy -200136.842326
F1 0.00013 0.00031 -0.00175
F2 0.00089 -0.00012 0.00154
F3 0.00355 -0.00505 -0.00458
F4 0.00026 0.00023 0.00193
F5 -0.00177 0.00009 0.00265
F6 -0.01096 0.00139 0.00255
F7 0.00097 0.00002 -0.00124
F8 -0.00138 -0.00058 -0.00087
F9 0.00041 -0.00004 0.00069
F10 -0.00069 -0.00065 0.00156
F11 -0.08417 0.00718 -0.04948
F12 -0.00056 -0.00051 0.00053
F13 0.00900 -0.01797 0.00883
F14 0.00081 0.00083 0.00151
F15 0.01523 0.01358 0.01082
F16 -0.00025 -0.00014 0.00070
F17 -0.00128 -0.00054 0.00225
F18 0.00022 0.00016 -0.00108
F19 0.00702 0.00336 -0.00103
F20 -0.00579 -0.00355 -0.00183
F21 -0.00040 0.00055 0.00064
F22 -0.00043 -0.00017 0.00248
F23 -0.00144 -0.00222 -0.00226
F24 -0.00008 -0.00014 0.00067
Cs1 0.00015 -0.00036 -0.00220
Cs2 0.00245 -0.00294 -0.00234
Cs3 -0.00066 -0.00003 -0.00083
Cs4 0.00017 0.00047 0.00099
Cs5 -0.00010 0.00080 -0.00101
Cs6 0.00391 0.00485 -0.00303
Cs7 0.00016 -0.00044 -0.00041
Cs8 -0.00204 -0.00145 0.00147
Po1 0.00200 0.00067 -0.00649
Po2 0.06347 -0.00598 0.03759
Po3 -0.00005 -0.00018 -0.00043
Po4 0.00079 0.00050 -0.00029
Po5 0.00050 0.00031 -0.00536
Po6 -0.00061 0.00815 0.00781
Po7 0.00013 -0.00009 -0.00080
Po8 0.00049 -0.00033 0.00011

F11 moved by -0.01500 -0.00002 0.00002; energy -200136.842295
F1 -0.00184 -0.00024 0.00023
F2 0.00023 -0.00008 -0.00031
F3 -0.00276 0.00577 0.00379
F4 0.00010 0.00031 0.00019
F5 -0.00017 -0.00004 -0.00014
F6 0.01301 -0.00123 -0.00491
F7 -0.00183 -0.00005 0.00103
F8 0.00179 0.00021 0.00020
F9 0.00087 -0.00030 -0.00073
F10 -0.00037 0.00065 -0.00087
F11 0.08856 -0.00705 0.05345
F12 -0.00032 -0.00028 -0.00106
F13 -0.00973 0.01835 -0.01072
F14 0.00011 0.00048 -0.00018
F15 -0.01632 -0.01471 -0.01180
F16 0.00008 -0.00043 -0.00023
F17 -0.00040 0.00022 -0.00024
F18 0.00089 0.00119 -0.00104
F19 -0.00808 -0.00404 0.00030
F20 0.00649 0.00309 0.00140
F21 -0.00021 -0.00046 -0.00087
F22 0.00068 0.00039 -0.00159
F23 0.00206 0.00226 0.00270
F24 0.00006 0.00018 -0.00017
Cs1 -0.00043 -0.00030 0.00266
Cs2 -0.00208 0.00359 0.00149
Cs3 -0.00037 -0.00009 0.00039
Cs4 0.00136 -0.00008 -0.00091
Cs5 0.00024 0.00026 0.00088
Cs6 -0.00422 -0.00503 0.00388
Cs7 0.00042 -0.00016 0.00076
Cs8 0.00217 0.00119 -0.00129
Po1 -0.00008 -0.00035 0.00196
Po2 -0.06784 0.00625 -0.03649
Po3 -0.00018 -0.00028 0.00024
Po4 -0.00053 -0.00050 0.00038
Po5 0.00004 -0.00059 0.00107
Po6 -0.00072 -0.00836 -0.00390
Po7 0.00031 -0.00006 0.00018
Po8 -0.00102 0.00032 0.00028

F11 moved by -0.00414 0.01442 0.00000; energy -200136.842583
F1 -0.00079 0.00055 -0.00023
F2 0.00030 -0.00007 0.00011
F3 -0.00036 0.00098 -0.00150
F4 0.00014 0.00028 0.00056
F5 -0.00065 -0.00005 0.00066
F6 0.00603 -0.00054 -0.00288
F7 -0.00081 0.00119 0.00116
F8 0.00193 0.00800 0.00349
F9 0.00087 0.00073 0.00050
F10 -0.00074 0.00030 -0.00087
F11 0.03152 -0.04333 0.03618
F12 -0.00064 -0.00146 -0.00082
F13 -0.00229 0.00491 -0.00216
F14 0.00027 0.00051 0.00030
F15 -0.01037 -0.00870 -0.00785
F16 0.00001 -0.00062 0.00027
F17 -0.00056 0.00009 0.00028
F18 -0.00005 0.00136 -0.00065
F19 0.00127 -0.00360 0.00457
F20 -0.00694 0.01184 -0.01042
F21 -0.00148 0.00117 -0.00041
F22 0.00044 -0.00036 0.00041
F23 0.00019 0.00336 0.00151
F24 -0.00047 0.00011 -0.00085
Cs1 -0.00035 -0.00040 0.00146
Cs2 -0.00072 0.00495 0.00142
Cs3 -0.00057 0.00006 0.00031
Cs4 0.00284 0.00222 -0.00206
Cs5 0.00010 0.00042 0.00016
Cs6 0.00127 0.00367 -0.00189
Cs7 0.00011 -0.00053 0.00053
Cs8 0.00073 -0.00044 -0.00108
Po1 0.00098 0.00155 -0.00060
Po2 -0.02525 0.02572 -0.01847
Po3 -0.00023 -0.00028 0.00013
Po4 -0.00001 -0.00028 0.00057
Po5 0.00135 -0.00151 -0.00034
Po6 0.00334 -0.01196 -0.00122
Po7 0.00015 -0.00012 -0.00012
Po8 -0.00053 0.00023 -0.00018

F11 moved by 0.00414 -0.01442 0.00000; energy -200136.842576
F1 -0.00097 -0.00054 -0.00133
F2 0.00084 -0.00013 0.00115
F3 0.00109 -0.00034 0.00061
F4 0.00023 0.00028 0.00158
F5 -0.00131 0.00010 0.00189
F6 -0.00415 0.00076 0.00059
F7 -0.00006 -0.00126 -0.00140
F8 -0.00158 -0.00861 -0.00429
F9 0.00041 -0.00104 -0.00051
F10 -0.00031 -0.00030 0.00157
F11 -0.02994 0.04407 -0.03586
F12 -0.00023 0.00068 0.00033
F13 0.00172 -0.00499 0.00049
F14 0.00067 0.00081 0.00105
F15 0.00943 0.00780 0.00698
F16 -0.00018 0.00005 0.00021
F17 -0.00114 -0.00044 0.00177
F18 0.00117 0.00000 -0.00150
F19 -0.00204 0.00305 -0.00519
F20 0.00737 -0.01173 0.00945
F21 0.00088 -0.00107 0.00024
F22 -0.00018 0.00057 0.00049
F23 0.00041 -0.00336 -0.00114
F24 0.00046 -0.00007 0.00139
Cs1 0.00007 -0.00027 -0.00105
Cs2 0.00101 -0.00405 -0.00206
Cs3 -0.00045 -0.00019 -0.00077
Cs4 -0.00163 -0.00198 0.00236
Cs5 0.00005 0.00065 -0.00032
Cs6 -0.00171 -0.00395 0.00286
Cs7 0.00047 -0.00007 -0.00021
Cs8 -0.00063 0.00014 0.00127
Po1 0.00091 -0.00124 -0.00402
Po2 0.02410 -0.02640 0.02283
Po3 0.00002 -0.00018 -0.00034
Po4 0.00028 0.00028 -0.00047
Po5 -0.00082 0.00122 -0.00407
Po6 -0.00454 0.01203 0.00533
Po7 0.00030 -0.00002 -0.00051
Po8 0.00001 -0.00025 0.00058

F11 moved by -0.00336 -0.00319 0.01427; energy -200136.842491
F1 -0.00126 -0.00083 -0.00134
F2 0.00154 -0.00017 0.00252
F3 0.00230 -0.00587 -0.00916
F4 0.00034 0.00045 0.00301
F5 -0.00272 0.00004 0.00423
F6 0.00129 -0.00018 0.00164
F7 0.00077 -0.00150 -0.00352
F8 0.00039 0.00070 -0.00168
F9 0.00029 0.00057 0.00182
F10 -0.00033 -0.00066 0.00230
F11 -0.02990 0.02950 -0.06555
F12 0.00045 -0.00011 0.00308
F13 0.00296 -0.01082 0.00554
F14 0.00149 0.00124 0.00253
F15 0.00782 0.01007 0.00845
F16 -0.00021 -0.00006 0.00128
F17 -0.00215 -0.00124 0.00397
F18 0.00048 0.00023 -0.00094
F19 -0.00505 0.00390 -0.01210
F20 0.00387 -0.00958 0.00172
F21 0.00052 0.00023 0.00276
F22 -0.00006 -0.00033 0.00274
F23 -0.00096 -0.00193 -0.00465
F24 0.00021 -0.00013 0.00216
Cs1 0.00003 -0.00037 -0.00257
Cs2 0.00049 -0.00015 0.00134
Cs3 -0.00047 -0.00013 -0.00180
Cs4 -0.00592 -0.00256 0.00660
Cs5 0.00008 0.00078 -0.00170
Cs6 -0.00282 -0.00407 0.00632
Cs7 0.00023 -0.00021 -0.00127
Cs8 -0.00039 -0.00070 0.00195
Po1 0.00037 0.00012 -0.01109
Po2 0.02463 -0.01457 0.05365
Po3 0.00049 -0.00009 -0.00085
Po4 0.00080 0.00063 -0.00061
Po5 -0.00028 0.00011 -0.01011
Po6 -0.00080 0.00793 0.01072
Po7 0.00083 0.00017 -0.00100
Po8 0.00065 -0.00044 -0.00040

F11 moved by 0.00336 0.00319 -0.01427; energy -200136.842497
F1 -0.00047 0.00087 -0.00020
F2 -0.00040 -0.00003 -0.00126
F3 -0.00157 0.00666 0.00842
F4 0.00002 0.00010 -0.00086
F5 0.00075 0.00002 -0.00167
F6 0.00042 0.00039 -0.00402
F7 -0.00164 0.00144 0.00325
F8 0.00000 -0.00110 0.00099
F9 0.00100 -0.00090 -0.00184
F10 -0.00072 0.00066 -0.00160
F11 0.03254 -0.02890 0.06622
F12 -0.00131 -0.00067 -0.00355
F13 -0.00353 0.01086 -0.00729
F14 -0.00055 0.00008 -0.00117
F15 -0.00868 -0.01102 -0.00936
F16 0.00003 -0.00050 -0.00080
F17 0.00045 0.00090 -0.00191
F18 0.00063 0.00113 -0.00119
F19 0.00423 -0.00457 0.01148
F20 -0.00337 0.00940 -0.00229
F21 -0.00111 -0.00015 -0.00293
F22 0.00032 0.00056 -0.00183
F23 0.00158 0.00197 0.00501
F24 -0.00023 0.00017 -0.00161
Cs1 -0.00031 -0.00029 0.00298
Cs2 -0.00016 0.00083 -0.00216
Cs3 -0.00055 0.00000 0.00134
Cs4 0.00754 0.00301 -0.00653
Cs5 0.00007 0.00029 0.00154
Cs6 0.00230 0.00356 -0.00520
Cs7 0.00036 -0.00039 0.00160
Cs8 0.00052 0.00040 -0.00177
Po1 0.00151 0.00019 0.00642
Po2 -0.02720 0.01435 -0.04979
Po3 -0.00070 -0.00037 0.00065
Po4 -0.00054 -0.00064 0.00070
Po5 0.00079 -0.00040 0.00570
Po6 -0.00047 -0.00804 -0.00663
Po7 -0.00038 -0.00031 0.00037
Po8 -0.00117 0.00043 0.00079

F12 moved by 0.01500 0.00002 -0.00002; energy -200136.842248
F1 -0.00053 0.00004 0.00018
F2 0.00152 0.00086 -0.00025
F3 0.00008 0.00017 0.00086
F4 0.00561 -0.01182 0.00474
F5 -0.01378 -0.00026 0.00624
F6 0.00008 0.00029 0.00028
F7 -0.00071 0.00010 0.00065
F8 0.00011 -0.00016 0.00010
F9 0.00189 0.00011 -0.00119
F10 0.00157 -0.00398 -0.00186
F11 0.00034 0.00017 0.00078
F12 -0.09490 -0.00177 -0.06586
F13 -0.00013 -0.00023 0.00004
F14 0.02157 0.01535 0.01465
F15 -0.00015 -0.00028 0.00038
F16 -0.00448 0.00479 0.00084
F17 -0.00128 -0.00031 0.00108
F18 0.00010 0.00037 0.00017
F19 -0.00086 -0.00069 0.00174
F20 0.00014 -0.00042 0.00013
F21 -0.00205 -0.00208 -0.00262
F22 0.00578 0.00300 -0.00116
F23 0.00023 0.00056 0.00102
F24 -0.00386 -0.00135 -0.00109
Cs1 -0.00024 -0.00030 -0.00050
Cs2 0.00388 0.00485 -0.00319
Cs3 -0.00130 0.00042 0.00100
Cs4 0.00046 0.00017 -0.00049
Cs5 0.00033 0.00077 -0.00261
Cs6 0.00202 -0.00395 -0.00227
Cs7 -0.00181 -0.00198 0.00163
Cs8 -0.00008 -0.00030 -0.00054
Po1 0.07706 -0.00766 0.04785
Po2 0.00071 0.00049 -0.00204
Po3 0.00040 0.00034 -0.00037
Po4 0.00020 0.00006 -0.00032
Po5 0.00165 0.00497 0.00394
Po6 -0.00048 0.00015 -0.00108
Po7 0.00120 -0.00043 -0.00051
Po8 -0.00030 -0.00007 -0.00032

F12 moved by -0.01500 -0.00002 0.00002; energy -200136.842280
F1 -0.00120 0.00000 -0.00170
F2 -0.00042 -0.00109 0.00149
F3 0.00065 0.00059 -0.00161
F4 -0.00524 0.01226 -0.00259
F5 0.01168 0.00032 -0.00364
F6 0.00183 -0.00010 -0.00258
F7 -0.00016 -0.00014 -0.00086
F8 0.00029 -0.00028 -0.00079
F9 -0.00061 -0.00045 0.00114
F10 -0.00266 0.00401 0.00256
F11 0.00058 0.00066 -0.00089
F12 0.09038 0.00101 0.06063
F13 -0.00052 0.00038 -0.00182
F14 -0.02041 -0.01386 -0.01322
F15 -0.00080 -0.00070 -0.00129
F16 0.00419 -0.00539 -0.00046
F17 -0.00040 -0.00002 0.00094
F18 0.00101 0.00098 -0.00228
F19 0.00007 0.00006 -0.00234
F20 0.00047 0.00008 -0.00066
F21 0.00145 0.00217 0.00239
F22 -0.00537 -0.00276 0.00219
F23 0.00039 -0.00051 -0.00058
F24 0.00377 0.00147 0.00155
Cs1 -0.00005 -0.00036 0.00094
Cs2 -0.00359 -0.00415 0.00227
Cs3 0.00001 -0.00064 -0.00126
Cs4 0.00078 0.00010 0.00075
Cs5 -0.00018 0.00029 0.00244
Cs6 -0.00242 0.00384 0.00304
Cs7 0.00239 0.00135 -0.00128
Cs8 0.00021 0.00002 0.00071
Po1 -0.07126 0.00783 -0.04803
Po2 -0.00147 -0.00098 0.00685
Po3 -0.00062 -0.00080 0.00017
Po4 0.00006 -0.00007 0.00041
Po5 -0.00103 -0.00522 -0.00819
Po6 -0.00080 -0.00028 0.00502
Po7 -0.00076 0.00027 -0.00012
Po8 -0.00023 0.00006 0.00072

F12 moved by -0.00414 0.01442 0.00000; energy -200136.842605
F1 -0.00101 0.00006 -0.00107
F2 0.00006 0.00021 0.00058
F3 0.00025 0.00025 -0.00145
F4 -0.00077 0.00290 0.00067
F5 0.00288 -0.00037 -0.00004
F6 0.00121 0.00003 -0.00162
F7 -0.00017 0.00083 0.00040
F8 0.00011 0.00003 -0.00019
F9 -0.00003 0.00115 0.00151
F10 -0.00107 0.00054 -0.00066
F11 0.00038 -0.00061 -0.00031
F12 0.02375 -0.04190 0.02087
F13 -0.00039 0.00018 -0.00126
F14 -0.00903 -0.00573 -0.00640
F15 -0.00065 -0.00063 -0.00073
F16 0.01104 0.00388 0.01250
F17 -0.00102 0.00048 0.00092
F18 0.00069 0.00081 -0.00146
F19 -0.00014 -0.00093 -0.00004
F20 -0.00002 -0.00041 -0.00120
F21 -0.00025 0.00349 0.00129
F22 0.00122 -0.00261 0.00462
F23 -0.00094 0.00121 -0.00007
F24 -0.00571 0.00857 -0.00531
Cs1 -0.00013 -0.00041 0.00036
Cs2 0.00167 0.00367 -0.00259
Cs3 0.00136 0.00172 -0.00201
Cs4 0.00055 0.00025 0.00055
Cs5 -0.00011 0.00047 0.00078
Cs6 -0.00135 0.00614 0.00355
Cs7 0.00060 -0.00086 -0.00066
Cs8 -0.00011 -0.00034 0.00032
Po1 -0.02748 0.02672 -0.02419
Po2 -0.00024 0.00120 0.00386
Po3 -0.00021 -0.00040 0.00027
Po4 0.00005 -0.00005 0.00022
Po5 0.00497 -0.00819 -0.00439
Po6 0.00030 -0.00140 0.00278
Po7 0.00008 0.00005 -0.00074
Po8 -0.00033 -0.00001 0.00034

F12 moved by 0.00414 -0.01442 0.00000; energy -200136.842614
F1 -0.00073 -0.00002 -0.00048
F2 0.00109 -0.00039 0.00069
F3 0.00048 0.00050 0.00068
F4 0.00109 -0.00217 0.00142
F5 -0.00477 0.00040 0.00253
F6 0.00072 0.00016 -0.00072
F7 -0.00070 -0.00090 -0.00066
F8 0.00029 -0.00047 -0.00053
F9 0.00132 -0.00146 -0.00153
F10 0.00003 -0.00046 0.00143
F11 0.00053 0.00145 0.00014
F12 -0.02479 0.04089 -0.02121
F13 -0.00027 -0.00003 -0.00055
F14 0.00985 0.00688 0.00763
F15 -0.00032 -0.00036 -0.00021
F16 -0.01105 -0.00426 -0.01177
F17 -0.00066 -0.00082 0.00112
F18 0.00044 0.00055 -0.00070
F19 -0.00066 0.00032 -0.00058
F20 0.00063 0.00006 0.00064
F21 -0.00033 -0.00336 -0.00144
F22 -0.00099 0.00276 -0.00368
F23 0.00155 -0.00117 0.00045
F24 0.00582 -0.00883 0.00607
Cs1 -0.00015 -0.00026 0.00009
Cs2 -0.00126 -0.00288 0.00153
Cs3 -0.00235 -0.00182 0.00152
Cs4 0.00069 0.00003 -0.00026
Cs5 0.00026 0.00060 -0.00089
Cs6 0.00104 -0.00655 -0.00306
Cs7 0.00000 0.00028 0.00098
Cs8 0.00024 0.00005 -0.00013
Po1 0.02924 -0.02590 0.01961
Po2 -0.00049 -0.00169 0.00105
Po3 -0.00002 -0.00007 -0.00047
Po4 0.00020 0.00005 -0.00012
Po5 -0.00454 0.00778 -0.00008
Po6 -0.00157 0.00130 0.00129
Po7 0.00036 -0.00019 0.00012
Po8 -0.00020 0.00000 0.00006

F12 moved by -0.00336 -0.00319 0.01427; energy -200136.842497
F1 0.00013 0.00005 0.00110
F2 0.00020 -0.00054 0.00026
F3 0.00036 0.00044 0.00150
F4 0.00150 -0.00729 0.00311
F5 -0.00062 -0.00024 0.00343
F6 -0.00080 0.00035 0.00176
F7 -0.00086 0.00064 0.00175
F8 0.00015 -0.00021 0.00069
F9 0.00175 -0.00153 -0.00351
F10 0.00019 -0.00412 -0.00500
F11 0.00126 0.00036 0.00313
F12 -0.04056 0.01260 -0.07137
F13 0.00004 -0.00036 0.00105
F14 0.01197 0.01107 0.01245
F15 0.00039 0.00014 0.00133
F16 0.00183 0.00491 -0.00050
F17 -0.00107 -0.00028 0.00125
F18 -0.00077 -0.00016 0.00173
F19 -0.00041 -0.00087 0.00195
F20 0.00035 -0.00018 0.00145
F21 -0.00147 -0.00191 -0.00487
F22 -0.00261 0.00417 -0.01221
F23 0.00118 0.00015 0.00311
F24 0.00292 -0.00609 0.00062
Cs1 -0.00008 -0.00025 -0.00126
Cs2 -0.00185 -0.00221 0.00456
Cs3 -0.00722 -0.00247 0.00628
Cs4 0.00066 0.00009 -0.00137
Cs5 0.00027 0.00069 -0.00284
Cs6 -0.00010 0.00056 0.00264
Cs7 -0.00047 -0.00115 0.00198
Cs8 -0.00004 -0.00010 -0.00132
Po1 0.03260 -0.01210 0.05498
Po2 -0.00087 -0.00001 -0.00649
Po3 0.00042 0.00032 -0.00058
Po4 0.00071 0.00015 -0.00067
Po5 0.00037 0.00573 0.00663
Po6 -0.00103 -0.00014 -0.00540
Po7 0.00116 -0.00039 -0.00085
Po8 0.00039 0.00014 -0.00050

F12 moved by 0.00336 0.00319 -0.01427; energy -200136.842500
F1 -0.00188 -0.00001 -0.00265
F2 0.00093 0.00034 0.00099
F3 0.00036 0.00032 -0.00228
F4 -0.00119 0.00794 -0.00100
F5 -0.00113 0.00029 -0.00088
F6 0.00273 -0.00016 -0.00411
F7 -0.00001 -0.00069 -0.00199
F8 0.00025 -0.00023 -0.00140
F9 -0.00047 0.00122 0.00352
F10 -0.00125 0.00411 0.00570
F11 -0.00036 0.00047 -0.00332
F12 0.03783 -0.01357 0.07007
F13 -0.00069 0.00052 -0.00286
F14 -0.01114 -0.00980 -0.01108
F15 -0.00136 -0.00113 -0.00227
F16 -0.00199 -0.00550 0.00092
F17 -0.00061 -0.00006 0.00077
F18 0.00190 0.00152 -0.00389
F19 -0.00039 0.00025 -0.00257
F20 0.00026 -0.00016 -0.00201
F21 0.00087 0.00200 0.00471
F22 0.00291 -0.00390 0.01308
F23 -0.00058 -0.00010 -0.00273
F24 -0.00290 0.00606 -0.00009
Cs1 -0.00021 -0.00041 0.00171
Cs2 0.00232 0.00318 -0.00572
Cs3 0.00582 0.00218 -0.00653
Cs4 0.00058 0.00019 0.00166
Cs5 -0.00013 0.00037 0.00272
Cs6 -0.00025 -0.00074 -0.00192
Cs7 0.00106 0.00056 -0.00166
Cs8 0.00016 -0.00018 0.00152
Po1 -0.02877 0.01251 -0.05856
Po2 0.00015 -0.00047 0.01144
Po3 -0.00065 -0.00078 0.00039
Po4 -0.00046 -0.00016 0.00077
Po5 0.00018 -0.00606 -0.01106
Po6 -0.00023 0.00002 0.00947
Po7 -0.00072 0.00024 0.00022
Po8 -0.00092 -0.00015 0.00090

F13 moved by 0.01500 0.00002 -0.00002; energy -200136.842556
F1 0.00398 -0.01323 -0.00455
F2 0.00078 -0.00010 0.00095
F3 -0.00469 0.00245 -0.00597
F4 0.00026 0.00047 0.00146
F5 -0.00074 -0.00003 0.00145
F6 0.00578 -0.00279 -0.00206
F7 -0.00055 -0.00038 -0.00058
F8 0.00126 -0.00506 -0.00065
F9 0.00065 -0.00012 0.00014
F10 -0.00053 0.00002 0.00054
F11 0.00975 0.00101 0.00561
F12 -0.00024 -0.00040 0.00017
F13 -0.05335 0.01301 -0.02741
F14 0.00056 0.00074 0.00138
F15 -0.00590 0.00616 -0.00375
F16 -0.00002 -0.00032 0.00034
F17 -0.00073 0.00008 0.00071
F18 -0.00050 0.00222 0.00012
F19 -0.00861 -0.00542 0.00588
F20 0.01263 0.00306 0.01306
F21 -0.00027 0.00009 0.00014
F22 0.00014 0.00008 0.00070
F23 -0.00235 -0.00131 -0.00304
F24 0.00000 0.00005 0.00040
Cs1 0.00117 -0.00075 -0.00039
Cs2 0.00030 -0.00029 -0.00104
Cs3 -0.00046 -0.00004 -0.00041
Cs4 -0.00178 -0.00073 0.00112
Cs5 0.00095 0.00138 -0.00237
Cs6 -0.00060 0.00098 -0.00019
Cs7 0.00034 -0.00028 0.00003
Cs8 -0.00051 0.00031 0.00098
Po1 0.00050 0.00008 -0.00351
Po2 0.02865 -0.01152 0.00983
Po3 0.00060 -0.00002 0.00009
Po4 -0.00101 -0.00071 0.00015
Po5 -0.00008 -0.00038 -0.00277
Po6 0.01432 0.01125 0.01280
Po7 0.00108 0.00002 -0.00022
Po8 -0.00076 0.00044 0.00087

F13 moved by -0.01500 -0.00002 0.00002; energy -200136.842568
F1 -0.00586 0.01366 0.00306
F2 0.00035 -0.00010 0.00030
F3 0.00544 -0.00165 0.00509
F4 0.00010 0.00008 0.00067
F5 -0.00120 0.00009 0.00107
F6 -0.00377 0.00282 -0.00019
F7 -0.00022 0.00034 0.00030
F8 -0.00082 0.00450 -0.00002
F9 0.00064 -0.00020 -0.00018
F10 -0.00053 -0.00001 0.00015
F11 -0.00893 -0.00019 -0.00583
F12 -0.00063 -0.00039 -0.00068
F13 0.05233 -0.01249 0.02470
F14 0.00037 0.00057 -0.00004
F15 0.00499 -0.00707 0.00279
F16 -0.00016 -0.00025 0.00014
F17 -0.00095 -0.00040 0.00130
F18 0.00159 -0.00086 -0.00222
F19 0.00777 0.00476 -0.00643
F20 -0.01161 -0.00327 -0.01310
F21 -0.00034 0.00000 -0.00034
F22 0.00012 0.00015 0.00019
F23 0.00288 0.00132 0.00338
F24 -0.00002 -0.00001 0.00012
Cs1 -0.00146 0.00008 0.00082
Cs2 0.00004 0.00092 0.00017
Cs3 -0.00056 -0.00008 -0.00003
Cs4 0.00283 0.00097 -0.00078
Cs5 -0.00082 -0.00032 0.00222
Cs6 0.00023 -0.00108 0.00099
Cs7 0.00024 -0.00032 0.00032
Cs8 0.00064 -0.00060 -0.00081
Po1 0.00140 0.00024 -0.00105
Po2 -0.02899 0.01040 -0.00440
Po3 -0.00083 -0.00044 -0.00028
Po4 0.00129 0.00070 -0.00008
Po5 0.00061 0.00008 -0.00156
Po6 -0.01579 -0.01133 -0.00886
Po7 -0.00063 -0.00016 -0.00040
Po8 0.00023 -0.00044 -0.00047

F13 moved by -0.00414 0.01442 0.00000; energy -200136.842340
F1 -0.01173 0.01410 0.00227
F2 0.00045 -0.00019 0.00112
F3 0.00328 -0.00854 0.00059
F4 0.00027 -0.00004 0.00070
F5 -0.00123 0.00028 0.00068
F6 -0.00644 0.00173 0.00429
F7 -0.01026 -0.00044 0.00696
F8 -0.00557 0.02144 -0.00265
F9 0.00065 -0.00022 -0.00003
F10 -0.00049 0.00009 0.00006
F11 -0.01946 0.00021 -0.01665
F12 -0.00078 -0.00037 -0.00087
F13 0.02617 -0.07806 0.01631
F14 0.00039 0.00058 -0.00038
F15 0.00299 0.02154 -0.00284
F16 -0.00012 -0.00024 0.00009
F17 -0.00042 -0.00038 0.00095
F18 0.00520 0.00608 -0.00417
F19 0.01120 0.00782 -0.00958
F20 0.00226 -0.00881 0.00062
F21 -0.00026 0.00007 -0.00015
F22 0.00027 0.00015 -0.00007
F23 0.01211 0.00616 0.01268
F24 0.00005 -0.00001 0.00003
Cs1 -0.00036 0.00043 -0.00234
Cs2 -0.00027 0.00254 -0.00007
Cs3 -0.00052 -0.00007 0.00011
Cs4 0.00256 0.00347 -0.00124
Cs5 0.00013 0.00058 0.00330
Cs6 0.00065 -0.00330 0.00085
Cs7 0.00032 -0.00031 0.00026
Cs8 -0.00067 -0.00362 -0.00002
Po1 0.00131 0.00021 -0.00022
Po2 -0.00670 0.03084 0.00654
Po3 0.00016 0.00004 -0.00014
Po4 -0.00089 0.00152 -0.00001
Po5 -0.00006 -0.00006 -0.00202
Po6 -0.00460 -0.01275 -0.01516
Po7 0.00002 -0.00019 -0.00007
Po8 0.00038 -0.00225 0.00026

F13 moved by 0.00414 -0.01442 0.00000; energy -200136.842326
F1 0.00949 -0.01356 -0.00374
F2 0.00069 -0.00001 0.00014
F3 -0.00260 0.00929 -0.00164
F4 0.00009 0.00059 0.00145
F5 -0.00074 -0.00023 0.00186
F6 0.00847 -0.00159 -0.00660
F7 0.00922 0.00034 -0.00710
F8 0.00591 -0.02164 0.00188
F9 0.00062 -0.00010 0.00002
F10 -0.00057 -0.00010 0.00064
F11 0.02066 0.00066 0.01668
F12 -0.00009 -0.00042 0.00039
F13 -0.02773 0.07997 -0.02076
F14 0.00055 0.00074 0.00172
F15 -0.00414 -0.02335 0.00203
F16 -0.00005 -0.00032 0.00039
F17 -0.00127 0.00004 0.00111
F18 -0.00397 -0.00458 0.00198
F19 -0.01213 -0.00847 0.00903
F20 -0.00182 0.00842 -0.00135
F21 -0.00034 0.00003 -0.00002
F22 -0.00001 0.00007 0.00098
F23 -0.01126 -0.00604 -0.01205
F24 -0.00006 0.00005 0.00051
Cs1 0.00010 -0.00118 0.00269
Cs2 0.00060 -0.00190 -0.00081
Cs3 -0.00051 -0.00006 -0.00057
Cs4 -0.00139 -0.00320 0.00155
Cs5 -0.00001 0.00058 -0.00350
Cs6 -0.00101 0.00318 -0.00010
Cs7 0.00026 -0.00029 0.00007
Cs8 0.00082 0.00335 0.00021
Po1 0.00058 0.00011 -0.00440
Po2 0.00756 -0.03395 0.00052
Po3 -0.00038 -0.00050 -0.00006
Po4 0.00117 -0.00151 0.00012
Po5 0.00059 -0.00023 -0.00240
Po6 0.00320 0.01353 0.01954
Po7 0.00041 0.00005 -0.00057
Po8 -0.00093 0.00222 0.00017

F13 moved by -0.00336 -0.00319 0.01427; energy -200136.842401
F1 -0.00046 -0.00313 -0.00717
F2 0.00122 -0.00020 0.00235
F3 0.00357 0.00048 0.01949
F4 0.00033 0.00059 0.00290
F5 -0.00146 -0.00003 0.00317
F6 0.00287 0.00371 -0.01264
F7 -0.00091 -0.00018 -0.00088
F8 -0.00023 0.00050 -0.00222
F9 -0.00001 0.00035 0.00169
F10 -0.00061 -0.00040 0.00171
F11 0.01155 0.00167 0.01092
F12 0.00047 -0.00049 0.00190
F13 -0.01677 0.02567 -0.07592
F14 0.00102 0.00101 0.00265
F15 -0.00295 -0.00463 -0.00739
F16 -0.00010 -0.00022 0.00105
F17 -0.00153 -0.00074 0.00341
F18 0.00162 -0.00306 -0.00817
F19 -0.00668 -0.00372 0.00349
F20 0.00497 0.00298 -0.00166
F21 0.00030 0.00074 0.00199
F22 -0.00028 -0.00055 0.00229
F23 0.00166 0.00027 0.00166
F24 0.00012 -0.00005 0.00130
Cs1 0.00003 -0.00264 -0.00087
Cs2 -0.00035 -0.00065 -0.00301
Cs3 -0.00043 0.00000 -0.00153
Cs4 -0.00199 -0.00136 0.00484
Cs5 -0.00098 0.00245 -0.00237
Cs6 -0.00039 0.00103 -0.00221
Cs7 0.00032 -0.00034 -0.00099
Cs8 0.00064 0.00090 0.00191
Po1 0.00036 0.00043 -0.00854
Po2 0.00691 -0.02691 0.04224
Po3 -0.00077 -0.00050 -0.00084
Po4 0.00235 0.00016 0.00224
Po5 0.00014 -0.00045 -0.00858
Po6 -0.00152 0.00717 0.03183
Po7 -0.00076 -0.00013 -0.00150
Po8 -0.00127 0.00028 0.00145

F13 moved by 0.00336 0.00319 -0.01427; energy -200136.842435
F1 -0.00121 0.00304 0.00568
F2 -0.00009 0.00001 -0.00112
F3 -0.00278 0.00029 -0.01919
F4 0.00003 -0.00005 -0.00079
F5 -0.00049 0.00009 -0.00065
F6 -0.00095 -0.00349 0.01030
F7 0.00011 0.00013 0.00058
F8 0.00064 -0.00105 0.00154
F9 0.00130 -0.00068 -0.00173
F10 -0.00044 0.00040 -0.00104
F11 -0.01060 -0.00080 -0.01100
F12 -0.00135 -0.00030 -0.00242
F13 0.01480 -0.02434 0.07179
F14 -0.00009 0.00030 -0.00133
F15 0.00200 0.00376 0.00643
F16 -0.00007 -0.00035 -0.00058
F17 -0.00015 0.00041 -0.00141
F18 -0.00049 0.00446 0.00611
F19 0.00590 0.00314 -0.00416
F20 -0.00440 -0.00331 0.00101
F21 -0.00091 -0.00065 -0.00221
F22 0.00054 0.00078 -0.00141
F23 -0.00112 -0.00027 -0.00134
F24 -0.00015 0.00009 -0.00079
Cs1 -0.00030 0.00196 0.00125
Cs2 0.00068 0.00127 0.00216
Cs3 -0.00060 -0.00013 0.00110
Cs4 0.00306 0.00160 -0.00453
Cs5 0.00112 -0.00134 0.00215
Cs6 0.00003 -0.00112 0.00302
Cs7 0.00027 -0.00026 0.00134
Cs8 -0.00052 -0.00118 -0.00175
Po1 0.00154 -0.00011 0.00401
Po2 -0.00643 0.02462 -0.03603
Po3 0.00057 0.00004 0.00066
Po4 -0.00211 -0.00018 -0.00219
Po5 0.00040 0.00016 0.00430
Po6 0.00030 -0.00664 -0.02758
Po7 0.00123 0.00000 0.00089
Po8 0.00076 -0.00028 -0.00107

F14 moved by 0.01500 0.00002 -0.00002; energy -200136.842293
F1 -0.00030 -0.00001 -0.00012
F2 -0.00221 -0.00049 -0.00055
F3 0.00032 0.00045 0.00027
F4 -0.00351 0.00135 -0.00136
F5 0.00449 0.00135 -0.00345
F6 0.00031 0.00006 -0.00014
F7 -0.00058 0.00019 0.00054
F8 0.00020 -0.00023 0.00003
F9 -0.00111 -0.00021 -0.00020
F10 -0.00665 0.00701 0.00167
F11 0.00080 0.00031 0.00106
F12 0.02050 -0.00415 0.01597
F13 -0.00023 0.00003 -0.00031
F14 -0.08857 -0.04078 -0.05354
F15 -0.00011 -0.00018 0.00022
F16 0.00867 -0.00541 0.00623
F17 0.00084 0.00061 -0.00109
F18 0.00012 0.00052 -0.00037
F19 -0.00043 -0.00061 0.00059
F20 0.00026 -0.00018 0.00032
F21 0.00064 -0.00017 -0.00040
F22 -0.00836 -0.00363 -0.00082
F23 0.00057 0.00021 0.00122
F24 0.00252 0.00952 -0.00073
Cs1 -0.00002 -0.00030 0.00037
Cs2 0.00041 0.00165 -0.00219
Cs3 -0.00323 0.00031 0.00195
Cs4 0.00060 0.00014 -0.00047
Cs5 0.00275 0.00223 -0.00548
Cs6 -0.00045 -0.00141 -0.00118
Cs7 0.00143 0.00096 0.00005
Cs8 0.00005 -0.00016 -0.00059
Po1 0.06689 0.03301 0.03725
Po2 -0.00046 -0.00015 -0.00066
Po3 -0.00095 -0.00109 0.00134
Po4 0.00061 0.00041 -0.00049
Po5 0.00357 -0.00173 0.00312
Po6 -0.00087 -0.00018 -0.00047
Po7 0.00098 0.00094 0.00290
Po8 0.00049 -0.00022 -0.00049

F14 moved by -0.01500 -0.00002 0.00002; energy -200136.842261
F1 -0.00144 0.00005 -0.00144
F2 0.00334 0.00027 0.00182
F3 0.00041 0.00031 -0.00103
F4 0.00392 -0.00063 0.00354
F5 -0.00650 -0.00136 0.00586
F6 0.00160 0.00013 -0.00218
F7 -0.00029 -0.00025 -0.00078
F8 0.00019 -0.00022 -0.00073
F9 0.00238 -0.00013 0.00018
F10 0.00565 -0.00708 -0.00100
F11 0.00011 0.00052 -0.00121
F12 -0.02152 0.00342 -0.01652
F13 -0.00042 0.00014 -0.00149
F14 0.09312 0.04446 0.05886
F15 -0.00086 -0.00081 -0.00114
F16 -0.00913 0.00499 -0.00600
F17 -0.00253 -0.00094 0.00312
F18 0.00099 0.00084 -0.00177
F19 -0.00037 -0.00001 -0.00120
F20 0.00036 -0.00016 -0.00086
F21 -0.00124 0.00027 0.00021
F22 0.00870 0.00391 0.00186
F23 0.00005 -0.00018 -0.00082
F24 -0.00253 -0.00952 0.00127
Cs1 -0.00026 -0.00036 0.00008
Cs2 -0.00009 -0.00102 0.00131
Cs3 0.00233 -0.00051 -0.00246
Cs4 0.00064 0.00013 0.00075
Cs5 -0.00258 -0.00119 0.00543
Cs6 0.00009 0.00131 0.00198
Cs7 -0.00082 -0.00147 0.00025
Cs8 0.00007 -0.00013 0.00077
Po1 -0.06852 -0.03528 -0.04553
Po2 -0.00027 -0.00034 0.00553
Po3 0.00072 0.00064 -0.00154
Po4 -0.00035 -0.00041 0.00059
Po5 -0.00305 0.00140 -0.00756
Po6 -0.00039 0.00007 0.00450
Po7 -0.00051 -0.00109 -0.00350
Po8 -0.00101 0.00020 0.00089

F14 moved by -0.00414 0.01442 0.00000; energy -200136.842611
F1 -0.00080 0.00005 -0.00082
F2 -0.00133 0.00238 -0.00002
F3 0.00034 0.00037 -0.00023
F4 0.00570 0.01861 0.00475
F5 -0.00049 -0.00143 -0.00255
F6 0.00080 0.00011 -0.00089
F7 -0.00042 0.00006 -0.00003
F8 0.00019 -0.00022 -0.00026
F9 -0.00102 0.00072 0.00027
F10 -0.00017 0.00069 0.00011
F11 0.00053 0.00035 0.00022
F12 0.00793 -0.00167 0.00869
F13 -0.00027 0.00004 -0.00069
F14 -0.01538 -0.05319 -0.00386
F15 -0.00034 -0.00042 -0.00025
F16 -0.01289 -0.00274 -0.00913
F17 -0.00011 0.00082 0.00082
F18 0.00047 0.00065 -0.00093
F19 -0.00045 -0.00042 0.00004
F20 0.00028 -0.00018 -0.00018
F21 0.00152 0.00109 0.00030
F22 -0.00167 -0.00402 -0.00180
F23 0.00033 0.00010 0.00042
F24 0.00027 0.00321 0.00047
Cs1 0.00021 -0.00123 0.00013
Cs2 0.00047 0.00093 -0.00030
Cs3 -0.00154 0.00145 0.00066
Cs4 0.00061 0.00013 0.00000
Cs5 0.00072 0.00200 -0.00243
Cs6 -0.00011 -0.00083 -0.00011
Cs7 0.00244 0.00610 -0.00332
Cs8 0.00004 -0.00014 -0.00005
Po1 0.01359 0.03714 0.01353
Po2 -0.00035 -0.00012 0.00154
Po3 -0.00058 -0.00063 0.00019
Po4 0.00025 -0.00005 0.00010
Po5 0.00168 -0.00978 -0.00575
Po6 -0.00062 -0.00011 0.00155
Po7 0.00020 0.00023 -0.00033
Po8 -0.00007 -0.00007 0.00014

F14 moved by 0.00414 -0.01442 0.00000; energy -200136.842596
F1 -0.00094 -0.00001 -0.00072
F2 0.00243 -0.00257 0.00124
F3 0.00038 0.00040 -0.00052
F4 -0.00556 -0.01875 -0.00265
F5 -0.00141 0.00147 0.00502
F6 0.00111 0.00008 -0.00143
F7 -0.00046 -0.00011 -0.00020
F8 0.00021 -0.00023 -0.00044
F9 0.00230 -0.00104 -0.00032
F10 -0.00096 -0.00058 0.00059
F11 0.00039 0.00049 -0.00036
F12 -0.00859 0.00079 -0.00904
F13 -0.00039 0.00012 -0.00110
F14 0.01630 0.05433 0.00537
F15 -0.00062 -0.00057 -0.00066
F16 0.01242 0.00222 0.00944
F17 -0.00158 -0.00116 0.00121
F18 0.00065 0.00070 -0.00120
F19 -0.00036 -0.00021 -0.00064
F20 0.00033 -0.00016 -0.00036
F21 -0.00212 -0.00100 -0.00052
F22 0.00194 0.00419 0.00276
F23 0.00030 -0.00006 -0.00001
F24 -0.00028 -0.00302 0.00004
Cs1 -0.00049 0.00056 0.00029
Cs2 -0.00014 -0.00028 -0.00058
Cs3 0.00063 -0.00171 -0.00116
Cs4 0.00063 0.00015 0.00026
Cs5 -0.00055 -0.00089 0.00223
Cs6 -0.00025 0.00071 0.00089
Cs7 -0.00168 -0.00641 0.00348
Cs8 0.00009 -0.00014 0.00022
Po1 -0.01175 -0.03629 -0.01800
Po2 -0.00039 -0.00036 0.00330
Po3 0.00035 0.00016 -0.00038
Po4 0.00001 0.00004 0.00000
Po5 -0.00107 0.00945 0.00155
Po6 -0.00065 0.00000 0.00244
Po7 0.00023 -0.00037 -0.00030
Po8 -0.00046 0.00006 0.00026

F14 moved by -0.00336 -0.00319 0.01427; energy -200136.842511
F1 -0.00044 0.00016 0.00263
F2 0.00026 -0.00025 -0.00163
F3 0.00027 0.00032 0.00072
F4 -0.00205 -0.00778 -0.00577
F5 -0.00060 -0.00239 -0.01002
F6 0.00049 0.00019 -0.00015
F7 -0.00101 0.00019 0.00135
F8 0.00024 -0.00002 0.00028
F9 0.00196 -0.00062 -0.00063
F10 -0.00121 0.00194 -0.00069
F11 0.00115 0.00033 0.00155
F12 0.00517 -0.00220 0.00746
F13 0.00032 -0.00075 0.00086
F14 -0.02325 0.00483 -0.06751
F15 -0.00005 -0.00018 0.00038
F16 0.00434 -0.00246 -0.00151
F17 -0.00009 0.00047 -0.00193
F18 0.00077 0.00066 0.00043
F19 -0.00064 -0.00075 0.00095
F20 0.00049 -0.00029 0.00048
F21 -0.00179 -0.00085 -0.00084
F22 0.00856 0.00354 0.01251
F23 0.00097 0.00044 0.00196
F24 -0.00062 0.00451 -0.00076
Cs1 -0.00011 -0.00035 0.00051
Cs2 -0.00044 0.00125 -0.00249
Cs3 -0.00234 0.00057 0.00321
Cs4 0.00078 0.00029 -0.00083
Cs5 -0.00262 -0.00180 0.00875
Cs6 -0.00021 -0.00061 -0.00143
Cs7 -0.00316 -0.00816 0.00694
Cs8 0.00018 -0.00023 -0.00083
Po1 0.01555 0.00949 0.04467
Po2 -0.00097 0.00026 -0.00195
Po3 -0.00036 -0.00022 0.00102
Po4 0.00003 0.00019 -0.00075
Po5 0.00209 0.00103 0.00619
Po6 -0.00189 -0.00035 -0.00390
Po7 0.00053 -0.00003 0.00122
Po8 -0.00030 -0.00038 -0.00045

F14 moved by 0.00336 0.00319 -0.01427; energy -200136.842501
F1 -0.00130 -0.00011 -0.00409
F2 0.00085 0.00005 0.00285
F3 0.00046 0.00044 -0.00147
F4 0.00244 0.00836 0.00782
F5 -0.00143 0.00243 0.01248
F6 0.00143 0.00000 -0.00217
F7 0.00013 -0.00024 -0.00156
F8 0.00016 -0.00042 -0.00097
F9 -0.00068 0.00030 0.00061
F10 0.00009 -0.00185 0.00141
F11 -0.00023 0.00051 -0.00168
F12 -0.00576 0.00137 -0.00773
F13 -0.00096 0.00089 -0.00263
F14 0.02500 -0.00335 0.06872
F15 -0.00091 -0.00081 -0.00129
F16 -0.00450 0.00184 0.00204
F17 -0.00157 -0.00079 0.00391
F18 0.00036 0.00070 -0.00255
F19 -0.00017 0.00012 -0.00153
F20 0.00013 -0.00006 -0.00101
F21 0.00118 0.00094 0.00066
F22 -0.00857 -0.00340 -0.01226
F23 -0.00034 -0.00039 -0.00153
F24 0.00062 -0.00437 0.00127
Cs1 -0.00018 -0.00031 -0.00005
Cs2 0.00079 -0.00061 0.00158
Cs3 0.00135 -0.00074 -0.00363
Cs4 0.00046 -0.00001 0.00110
Cs5 0.00253 0.00268 -0.00810
Cs6 -0.00015 0.00049 0.00218
Cs7 0.00392 0.00796 -0.00672
Cs8 -0.00005 -0.00005 0.00099
Po1 -0.01440 -0.00950 -0.04934
Po2 0.00022 -0.00073 0.00675
Po3 0.00013 -0.00024 -0.00120
Po4 0.00022 -0.00019 0.00083
Po5 -0.00155 -0.00138 -0.01048
Po6 0.00059 0.00022 0.00780
Po7 -0.00009 -0.00013 -0.00183
Po8 -0.00024 0.00036 0.00084

F15 moved by 0.01500 0.00002 -0.00002; energy -200136.842476
F1 -0.00367 -0.00013 -0.00194
F2 0.00107 -0.00016 0.00112
F3 -0.01037 0.00938 0.00390
F4 0.00020 0.00042 0.00155
F5 -0.00155 -0.00010 0.00216
F6 0.00732 0.00158 -0.00444
F7 -0.00233 0.00040 -0.00019
F8 0.00243 -0.00385 0.00073
F9 0.00056 0.00012 0.00057
F10 -0.00052 -0.00011 0.00082
F11 0.01626 -0.00538 0.01100
F12 -0.00011 -0.00048 0.00073
F13 -0.00581 0.00216 -0.00432
F14 0.00084 0.00091 0.00126
F15 -0.06416 -0.04665 -0.03925
F16 -0.00009 -0.00029 0.00060
F17 -0.00118 -0.00033 0.00156
F18 0.00218 0.00163 -0.00308
F19 -0.00803 -0.00423 -0.00136
F20 0.00860 0.01719 -0.00184
F21 -0.00014 0.00034 0.00078
F22 0.00005 -0.00017 0.00125
F23 0.00134 0.00048 0.00010
F24 -0.00006 0.00001 0.00073
Cs1 0.00246 0.00115 -0.00508
Cs2 -0.00030 -0.00076 -0.00212
Cs3 -0.00055 -0.00005 -0.00074
Cs4 -0.00250 0.00122 0.00233
Cs5 0.00020 0.00051 0.00013
Cs6 0.00002 0.00094 -0.00083
Cs7 0.00029 -0.00032 -0.00043
Cs8 0.00162 0.00152 -0.00045
Po1 0.00084 0.00031 -0.00488
Po2 0.05129 0.02602 0.03461
Po3 0.00033 0.00017 -0.00065
Po4 -0.00075 -0.00085 0.00169
Po5 0.00011 -0.00032 -0.00431
Po6 0.00287 -0.00310 0.00617
Po7 0.00091 -0.00028 -0.00097
Po8 0.00033 0.00111 0.00309

F15 moved by -0.01500 -0.00002 0.00002; energy -200136.842500
F1 0.00193 0.00019 0.00039
F2 0.00006 -0.00004 0.00015
F3 0.01096 -0.00848 -0.00459
F4 0.00017 0.00013 0.00059
F5 -0.00040 0.00016 0.00037
F6 -0.00529 -0.00128 0.00223
F7 0.00147 -0.00044 -0.00005
F8 -0.00199 0.00336 -0.00140
F9 0.00073 -0.00044 -0.00060
F10 -0.00054 0.00011 -0.00014
F11 -0.01533 0.00615 -0.01120
F12 -0.00076 -0.00032 -0.00123
F13 0.00507 -0.00219 0.00246
F14 0.00009 0.00041 0.00008
F15 0.06128 0.04353 0.03590
F16 -0.00008 -0.00028 -0.00012
F17 -0.00050 0.00000 0.00047
F18 -0.00107 -0.00028 0.00094
F19 0.00716 0.00355 0.00059
F20 -0.00794 -0.01744 0.00126
F21 -0.00047 -0.00025 -0.00097
F22 0.00020 0.00039 -0.00035
F23 -0.00073 -0.00044 0.00030
F24 0.00005 0.00003 -0.00021
Cs1 -0.00278 -0.00180 0.00543
Cs2 0.00063 0.00139 0.00124
Cs3 -0.00048 -0.00007 0.00029
Cs4 0.00364 -0.00087 -0.00201
Cs5 -0.00005 0.00056 -0.00028
Cs6 -0.00037 -0.00105 0.00162
Cs7 0.00029 -0.00028 0.00077
Cs8 -0.00153 -0.00192 0.00069
Po1 0.00105 0.00001 0.00030
Po2 -0.04986 -0.02431 -0.02726
Po3 -0.00056 -0.00064 0.00045
Po4 0.00101 0.00085 -0.00159
Po5 0.00041 0.00003 -0.00005
Po6 -0.00413 0.00296 -0.00209
Po7 -0.00047 0.00014 0.00034
Po8 -0.00089 -0.00113 -0.00271

F15 moved by -0.00414 0.01442 0.00000; energy -200136.842583
F1 -0.00264 0.00262 -0.00128
F2 0.00066 -0.00006 0.00081
F3 0.00056 0.00091 -0.00088
F4 0.00025 0.00026 0.00137
F5 -0.00116 0.00000 0.00161
F6 0.00175 -0.00179 -0.00628
F7 -0.00177 0.00083 -0.00018
F8 -0.00472 0.00477 -0.00335
F9 0.00065 -0.00003 0.00016
F10 -0.00052 -0.00010 0.00055
F11 0.00966 -0.00230 0.00972
F12 -0.00032 -0.00045 0.00015
F13 0.00768 0.02422 0.00272
F14 0.00066 0.00075 0.00093
F15 -0.02664 -0.05942 -0.00843
F16 -0.00010 -0.00027 0.00039
F17 -0.00090 -0.00019 0.00123
F18 0.00113 0.00176 -0.00095
F19 -0.00280 -0.00540 -0.00311
F20 0.00092 0.00516 -0.00023
F21 -0.00026 0.00018 0.00023
F22 0.00005 0.00000 0.00088
F23 0.00183 0.00090 -0.00006
F24 -0.00001 0.00000 0.00042
Cs1 0.00052 0.00117 -0.00227
Cs2 0.00023 -0.00064 -0.00110
Cs3 -0.00051 -0.00006 -0.00041
Cs4 -0.00028 0.00141 0.00103
Cs5 0.00044 -0.00047 -0.00003
Cs6 0.00018 0.00085 0.00022
Cs7 0.00028 -0.00031 -0.00002
Cs8 0.00231 0.00626 -0.00302
Po1 0.00092 0.00029 -0.00345
Po2 0.00970 0.03238 0.01509
Po3 0.00003 -0.00026 -0.00010
Po4 -0.00043 -0.00051 0.00051
Po5 0.00016 -0.00020 -0.00304
Po6 0.00232 -0.01251 0.00025
Po7 0.00044 -0.00018 -0.00046
Po8 -0.00028 0.00044 0.00038

F15 moved by 0.00414 -0.01442 0.00000; energy -200136.842595
F1 0.00093 -0.00259 -0.00023
F2 0.00047 -0.00014 0.00044
F3 0.00030 -0.00029 0.00009
F4 0.00011 0.00029 0.00075
F5 -0.00079 0.00006 0.00092
F6 0.00012 0.00200 0.00399
F7 0.00090 -0.00090 -0.00004
F8 0.00523 -0.00530 0.00270
F9 0.00063 -0.00030 -0.00018
F10 -0.00053 0.00010 0.00013
F11 -0.00886 0.00320 -0.00993
F12 -0.00055 -0.00034 -0.00066
F13 -0.00801 -0.02312 -0.00450
F14 0.00027 0.00057 0.00041
F15 0.02531 0.05796 0.00707
F16 -0.00008 -0.00030 0.00009
F17 -0.00078 -0.00014 0.00080
F18 -0.00001 -0.00040 -0.00119
F19 0.00196 0.00484 0.00241
F20 -0.00040 -0.00577 -0.00029
F21 -0.00035 -0.00009 -0.00043
F22 0.00021 0.00022 0.00001
F23 -0.00121 -0.00086 0.00050
F24 -0.00001 0.00004 0.00010
Cs1 -0.00082 -0.00188 0.00276
Cs2 0.00011 0.00129 0.00023
Cs3 -0.00052 -0.00006 -0.00004
Cs4 0.00141 -0.00103 -0.00070
Cs5 -0.00030 0.00154 -0.00009
Cs6 -0.00053 -0.00097 0.00057
Cs7 0.00030 -0.00029 0.00036
Cs8 -0.00237 -0.00682 0.00339
Po1 0.00097 0.00003 -0.00111
Po2 -0.00999 -0.03283 -0.00999
Po3 -0.00025 -0.00020 -0.00010
Po4 0.00068 0.00051 -0.00041
Po5 0.00036 -0.00009 -0.00131
Po6 -0.00367 0.01248 0.00364
Po7 0.00000 0.00003 -0.00017
Po8 -0.00024 -0.00047 0.00002

F15 moved by -0.00336 -0.00319 0.01427; energy -200136.842493
F1 -0.00125 -0.00010 -0.00307
F2 0.00100 -0.00020 0.00419
F3 -0.00058 0.00176 -0.00121
F4 0.00065 -0.00007 0.00273
F5 -0.00145 0.00002 0.00229
F6 0.00066 -0.00356 -0.01133
F7 0.00088 -0.00029 -0.00074
F8 0.00153 -0.00156 -0.00150
F9 0.00013 0.00018 0.00148
F10 -0.00057 -0.00046 0.00149
F11 0.00457 -0.00154 0.00499
F12 0.00024 -0.00039 0.00135
F13 -0.00365 -0.00908 -0.00905
F14 0.00096 0.00095 0.00152
F15 -0.01298 0.00735 -0.06630
F16 -0.00010 -0.00008 0.00081
F17 -0.00056 -0.00030 0.00252
F18 0.00130 0.00127 -0.00410
F19 0.00855 0.00325 0.01581
F20 0.00257 0.00877 -0.00113
F21 0.00026 0.00061 0.00163
F22 -0.00016 -0.00030 0.00169
F23 -0.00130 -0.00051 -0.00035
F24 0.00033 -0.00021 0.00101
Cs1 -0.00274 -0.00217 0.00842
Cs2 0.00010 -0.00013 -0.00235
Cs3 -0.00035 0.00011 -0.00119
Cs4 -0.00078 0.00075 0.00338
Cs5 0.00007 0.00060 0.00023
Cs6 -0.00091 0.00083 -0.00167
Cs7 0.00043 -0.00040 -0.00076
Cs8 -0.00453 -0.00944 0.00764
Po1 0.00046 0.00050 -0.00630
Po2 0.00761 0.00378 0.04609
Po3 -0.00024 -0.00004 -0.00090
Po4 -0.00006 0.00011 0.00124
Po5 -0.00114 -0.00017 -0.00828
Po6 0.00082 0.00061 0.00912
Po7 0.00014 -0.00046 -0.00099
Po8 0.00010 -0.00003 0.00156

F15 moved by 0.00336 0.00319 -0.01427; energy -200136.842500
F1 -0.00047 0.00014 0.00156
F2 0.00013 0.00001 -0.00303
F3 0.00143 -0.00110 0.00040
F4 -0.00030 0.00063 -0.00063
F5 -0.00050 0.00004 0.00023
F6 0.00132 0.00376 0.00909
F7 -0.00174 0.00022 0.00050
F8 -0.00115 0.00114 0.00079
F9 0.00117 -0.00051 -0.00153
F10 -0.00048 0.00047 -0.00082
F11 -0.00389 0.00246 -0.00533
F12 -0.00112 -0.00040 -0.00187
F13 0.00294 0.00920 0.00737
F14 -0.00004 0.00036 -0.00019
F15 0.01140 -0.00837 0.06532
F16 -0.00008 -0.00049 -0.00034
F17 -0.00114 -0.00004 -0.00051
F18 -0.00021 0.00007 0.00201
F19 -0.00907 -0.00381 -0.01563
F20 -0.00202 -0.00928 0.00062
F21 -0.00087 -0.00054 -0.00186
F22 0.00042 0.00052 -0.00081
F23 0.00191 0.00055 0.00075
F24 -0.00036 0.00026 -0.00050
Cs1 0.00270 0.00166 -0.00880
Cs2 0.00024 0.00078 0.00152
Cs3 -0.00068 -0.00025 0.00075
Cs4 0.00198 -0.00043 -0.00313
Cs5 0.00007 0.00047 -0.00039
Cs6 0.00054 -0.00094 0.00248
Cs7 0.00015 -0.00020 0.00111
Cs8 0.00445 0.00871 -0.00733
Po1 0.00144 -0.00019 0.00177
Po2 -0.00783 -0.00392 -0.04116
Po3 0.00002 -0.00042 0.00071
Po4 0.00033 -0.00012 -0.00117
Po5 0.00171 -0.00012 0.00403
Po6 -0.00210 -0.00066 -0.00517
Po7 0.00031 0.00032 0.00038
Po8 -0.00062 0.00002 -0.00117

F16 moved by 0.01500 0.00002 -0.00002; energy -200136.842545
F1 -0.00089 0.00003 -0.00063
F2 -0.00035 0.00136 0.00073
F3 0.00043 0.00036 -0.00044
F4 0.00194 -0.00575 0.00204
F5 -0.00468 0.00754 -0.00021
F6 0.00125 0.00010 -0.00151
F7 -0.00032 -0.00003 -0.00022
F8 0.00023 -0.00020 -0.00040
F9 -0.00054 0.00108 -0.00040
F10 0.00206 -0.00735 0.00010
F11 0.00029 0.00047 -0.00023
F12 -0.00475 0.00984 0.00300
F13 -0.00026 0.00006 -0.00090
F14 0.00954 -0.01012 0.00515
F15 -0.00049 -0.00050 -0.00047
F16 -0.05509 0.04624 0.00523
F17 0.00079 -0.00418 -0.00010
F18 0.00075 0.00076 -0.00125
F19 -0.00030 -0.00022 -0.00043
F20 0.00036 -0.00015 -0.00032
F21 0.00135 -0.00471 0.00110
F22 0.00666 -0.00884 -0.00671
F23 0.00028 -0.00002 0.00017
F24 -0.00010 -0.00611 0.00011
Cs1 0.00004 -0.00016 0.00012
Cs2 0.00176 0.00004 -0.00122
Cs3 -0.00255 -0.00091 -0.00023
Cs4 0.00068 0.00014 0.00030
Cs5 0.00046 0.00070 -0.00118
Cs6 -0.00004 0.00013 0.00062
Cs7 -0.00308 -0.00192 0.00024
Cs8 0.00010 -0.00012 0.00020
Po1 0.04384 -0.03570 -0.00622
Po2 -0.00058 -0.00034 0.00286
Po3 -0.00036 -0.00016 0.00006
Po4 0.00020 -0.00001 -0.00008
Po5 0.00312 0.01920 -0.00310
Po6 -0.00089 -0.00008 0.00214
Po7 -0.00053 -0.00052 0.00197
Po8 -0.00032 0.00009 0.00010

F16 moved by -0.01500 -0.00002 0.00002; energy -200136.842549
F1 -0.00085 0.00002 -0.00090
F2 0.00148 -0.00157 0.00052
F3 0.00029 0.00041 -0.00031
F4 -0.00162 0.00641 0.00004
F5 0.00280 -0.00745 0.00276
F6 0.00066 0.00009 -0.00081
F7 -0.00056 -0.00003 -0.00001
F8 0.00017 -0.00025 -0.00030
F9 0.00182 -0.00142 0.00037
F10 -0.00317 0.00750 0.00062
F11 0.00062 0.00037 0.00008
F12 0.00393 -0.01064 -0.00356
F13 -0.00040 0.00010 -0.00090
F14 -0.00827 0.01109 -0.00360
F15 -0.00048 -0.00048 -0.00044
F16 0.05456 -0.04543 -0.00460
F17 -0.00250 0.00395 0.00217
F18 0.00037 0.00060 -0.00088
F19 -0.00050 -0.00040 -0.00017
F20 0.00025 -0.00019 -0.00022
F21 -0.00197 0.00491 -0.00135
F22 -0.00623 0.00881 0.00734
F23 0.00034 0.00006 0.00023
F24 0.00008 0.00618 0.00042
Cs1 -0.00033 -0.00050 0.00033
Cs2 -0.00144 0.00060 0.00033
Cs3 0.00153 0.00081 -0.00022
Cs4 0.00056 0.00014 -0.00003
Cs5 -0.00031 0.00037 0.00104
Cs6 -0.00032 -0.00024 0.00016
Cs7 0.00376 0.00132 0.00010
Cs8 0.00003 -0.00016 -0.00002
Po1 -0.04205 0.03501 0.00158
Po2 -0.00016 -0.00014 0.00199
Po3 0.00014 -0.00031 -0.00025
Po4 0.00006 0.00000 0.00018
Po5 -0.00271 -0.01979 -0.00121
Po6 -0.00038 -0.00003 0.00185
Po7 0.00097 0.00039 -0.00262
Po8 -0.00020 -0.00010 0.00030

F16 moved by -0.00414 0.01442 0.00000; energy -200136.841611
F1 -0.00086 0.00003 -0.00097
F2 0.00132 0.00768 0.00242
F3 0.00023 0.00028 -0.00044
F4 -0.00664 0.02135 -0.00310
F5 0.00419 0.00564 -0.00708
F6 0.00097 -0.00014 -0.00093
F7 -0.00038 0.00010 -0.00011
F8 0.00018 -0.00015 -0.00031
F9 0.00128 0.00785 -0.00329
F10 -0.01004 0.02697 0.00373
F11 0.00064 0.00012 0.00016
F12 0.00563 0.00230 0.00647
F13 -0.00038 0.00011 -0.00083
F14 -0.00699 -0.00028 -0.00474
F15 -0.00048 -0.00047 -0.00024
F16 0.05661 -0.16770 -0.01234
F17 -0.00470 0.00532 0.00402
F18 0.00044 0.00094 -0.00120
F19 -0.00048 -0.00045 0.00007
F20 0.00017 -0.00029 -0.00044
F21 -0.00349 0.00589 -0.00259
F22 -0.00526 -0.00263 0.00659
F23 0.00010 0.00023 0.00008
F24 -0.00276 0.01701 0.00012
Cs1 -0.00008 -0.00116 -0.00115
Cs2 -0.00051 0.00284 0.00253
Cs3 -0.00026 -0.00118 0.00025
Cs4 0.00055 0.00022 0.00002
Cs5 0.00005 0.00091 0.00144
Cs6 -0.00027 -0.00161 -0.00058
Cs7 -0.00148 0.00084 0.00034
Cs8 0.00002 -0.00024 0.00009
Po1 -0.04228 0.12881 0.00855
Po2 -0.00023 0.00023 0.00180
Po3 0.00001 -0.00188 0.00032
Po4 -0.00007 -0.00009 0.00032
Po5 0.01514 -0.05942 0.00061
Po6 -0.00035 -0.00029 0.00234
Po7 0.00066 0.00235 -0.00203
Po8 -0.00020 -0.00006 0.00013

F16 moved by 0.00414 -0.01442 0.00000; energy -200136.841538
F1 -0.00088 0.00001 -0.00056
F2 -0.00005 -0.00777 -0.00106
F3 0.00050 0.00048 -0.00032
F4 0.00706 -0.02071 0.00550
F5 -0.00618 -0.00560 0.00967
F6 0.00095 0.00033 -0.00140
F7 -0.00048 -0.00016 -0.00013
F8 0.00022 -0.00030 -0.00039
F9 0.00014 -0.00811 0.00311
F10 0.00916 -0.02693 -0.00332
F11 0.00027 0.00073 -0.00031
F12 -0.00655 -0.00300 -0.00699
F13 -0.00027 0.00005 -0.00096
F14 0.00792 0.00170 0.00611
F15 -0.00048 -0.00051 -0.00067
F16 -0.06225 0.18221 0.01416
F17 0.00284 -0.00559 -0.00181
F18 0.00067 0.00042 -0.00093
F19 -0.00032 -0.00016 -0.00069
F20 0.00044 -0.00006 -0.00010
F21 0.00274 -0.00579 0.00224
F22 0.00547 0.00300 -0.00569
F23 0.00052 -0.00020 0.00032
F24 0.00249 -0.01696 0.00040
Cs1 -0.00021 0.00051 0.00157
Cs2 0.00082 -0.00215 -0.00348
Cs3 -0.00083 0.00099 -0.00070
Cs4 0.00068 0.00006 0.00025
Cs5 0.00011 0.00013 -0.00156
Cs6 -0.00007 0.00149 0.00140
Cs7 0.00214 -0.00134 -0.00001
Cs8 0.00011 -0.00004 0.00010
Po1 0.04965 -0.14373 -0.01452
Po2 -0.00052 -0.00073 0.00306
Po3 -0.00020 0.00140 -0.00055
Po4 0.00032 0.00008 -0.00022
Po5 -0.01444 0.05849 -0.00492
Po6 -0.00093 0.00018 0.00169
Po7 -0.00025 -0.00247 0.00143
Po8 -0.00033 0.00005 0.00027

F16 moved by -0.00336 -0.00319 0.01427; energy -200136.842669
F1 -0.00045 0.00002 0.00001
F2 0.00016 0.00090 -0.00130
F3 0.00036 0.00060 0.00055
F4 -0.00027 -0.00076 -0.00080
F5 -0.00140 -0.01582 0.00499
F6 0.00002 0.00032 0.00031
F7 -0.00084 0.00004 0.00071
F8 0.00018 -0.00033 0.00008
F9 0.00089 -0.00629 0.00020
F10 0.00172 -0.00390 -0.00132
F11 0.00090 0.00063 0.00110
F12 0.00004 0.00825 -0.00049
F13 -0.00024 -0.00004 -0.00010
F14 0.00541 -0.00363 -0.00150
F15 -0.00014 -0.00025 0.00021
F16 0.00715 0.01331 -0.03622
F17 -0.00159 0.00280 -0.00022
F18 -0.00006 0.00017 0.00028
F19 -0.00054 -0.00058 0.00041
F20 0.00041 -0.00004 0.00073
F21 0.00115 -0.00308 -0.00059
F22 -0.00824 0.01236 0.00278
F23 0.00087 -0.00004 0.00143
F24 0.00070 -0.00130 -0.00030
Cs1 -0.00015 -0.00084 -0.00008
Cs2 -0.00060 0.00052 -0.00364
Cs3 0.00002 0.00044 0.00125
Cs4 0.00062 0.00006 -0.00063
Cs5 -0.00044 0.00111 -0.00134
Cs6 -0.00024 -0.00008 -0.00009
Cs7 0.00157 -0.00004 0.00226
Cs8 0.00005 -0.00006 -0.00062
Po1 -0.00450 -0.01015 0.02928
Po2 -0.00042 -0.00058 -0.00105
Po3 0.00004 0.00051 -0.00036
Po4 0.00015 0.00007 -0.00037
Po5 -0.00336 0.00613 0.00773
Po6 -0.00080 0.00014 -0.00139
Po7 0.00208 -0.00040 -0.00179
Po8 -0.00023 -0.00017 -0.00011

F16 moved by 0.00336 0.00319 -0.01427; energy -200136.842659
F1 -0.00129 0.00002 -0.00154
F2 0.00096 -0.00111 0.00254
F3 0.00037 0.00016 -0.00131
F4 0.00058 0.00143 0.00286
F5 -0.00067 0.01536 -0.00226
F6 0.00189 -0.00013 -0.00263
F7 -0.00004 -0.00009 -0.00094
F8 0.00021 -0.00011 -0.00078
F9 0.00041 0.00612 -0.00026
F10 -0.00285 0.00403 0.00206
F11 0.00001 0.00020 -0.00125
F12 -0.00095 -0.00911 0.00004
F13 -0.00042 0.00020 -0.00170
F14 -0.00445 0.00493 0.00277
F15 -0.00083 -0.00074 -0.00113
F16 -0.00715 -0.01426 0.03673
F17 -0.00010 -0.00310 0.00224
F18 0.00117 0.00119 -0.00241
F19 -0.00027 -0.00005 -0.00101
F20 0.00020 -0.00031 -0.00128
F21 -0.00178 0.00321 0.00041
F22 0.00879 -0.01235 -0.00199
F23 -0.00026 0.00009 -0.00103
F24 -0.00069 0.00144 0.00082
Cs1 -0.00014 0.00017 0.00053
Cs2 0.00094 0.00012 0.00269
Cs3 -0.00104 -0.00056 -0.00169
Cs4 0.00062 0.00022 0.00090
Cs5 0.00057 -0.00004 0.00120
Cs6 -0.00012 -0.00002 0.00086
Cs7 -0.00098 -0.00056 -0.00193
Cs8 0.00008 -0.00022 0.00080
Po1 0.00611 0.01129 -0.03380
Po2 -0.00030 0.00011 0.00591
Po3 -0.00027 -0.00096 0.00016
Po4 0.00010 -0.00008 0.00047
Po5 0.00395 -0.00666 -0.01211
Po6 -0.00046 -0.00026 0.00539
Po7 -0.00162 0.00025 0.00116
Po8 -0.00031 0.00015 0.00050

F17 moved by 0.01500 0.00002 -0.00002; energy -200136.842602
F1 -0.00152 -0.00006 -0.00139
F2 0.00697 0.00116 0.00018
F3 0.00051 0.00035 -0.00137
F4 -0.00071 0.00559 0.00453
F5 -0.00368 -0.00032 0.00533
F6 0.00278 0.00087 -0.00276
F7 0.00024 -0.00036 -0.00150
F8 0.00039 -0.00032 -0.00101
F9 0.01366 -0.00621 -0.00783
F10 -0.00076 0.01926 -0.00670
F11 0.00001 0.00060 -0.00151
F12 -0.00088 -0.00071 -0.00067
F13 -0.00022 0.00055 -0.00150
F14 0.00215 0.00190 0.00213
F15 -0.00082 -0.00065 -0.00027
F16 0.00156 -0.00375 -0.00095
F17 -0.04661 -0.02025 0.03706
F18 0.00285 0.00024 -0.00362
F19 -0.00017 0.00032 -0.00158
F20 0.00077 0.00023 -0.00165
F21 -0.00756 -0.00640 -0.00251
F22 0.00056 0.00143 0.00086
F23 -0.00027 -0.00044 -0.00152
F24 -0.00718 -0.00218 0.00523
Cs1 0.00156 -0.00006 -0.00083
Cs2 0.00035 0.00121 0.00171
Cs3 -0.00237 -0.00129 -0.00190
Cs4 0.00094 -0.00005 0.00120
Cs5 -0.00013 0.00041 -0.00147
Cs6 0.00063 -0.00013 0.00231
Cs7 -0.00133 0.00022 -0.00061
Cs8 0.00031 0.00019 0.00118
Po1 0.00499 -0.00294 -0.00797
Po2 -0.00143 -0.00134 0.00610
Po3 0.00161 0.00130 0.00089
Po4 -0.00189 -0.00068 -0.00162
Po5 0.03349 0.01344 -0.02486
Po6 -0.00162 0.00001 0.00687
Po7 0.00370 -0.00118 0.00115
Po8 -0.00088 0.00002 0.00088

F17 moved by -0.01500 -0.00002 0.00002; energy -200136.842631
F1 -0.00022 0.00010 -0.00014
F2 -0.00571 -0.00122 0.00086
F3 0.00022 0.00041 0.00062
F4 0.00106 -0.00507 -0.00242
F5 0.00173 0.00038 -0.00280
F6 -0.00086 -0.00067 0.00042
F7 -0.00111 0.00031 0.00128
F8 0.00001 -0.00013 0.00031
F9 -0.01250 0.00593 0.00792
F10 -0.00025 -0.01919 0.00737
F11 0.00090 0.00024 0.00136
F12 0.00000 -0.00009 0.00017
F13 -0.00043 -0.00040 -0.00030
F14 -0.00123 -0.00060 -0.00079
F15 -0.00014 -0.00033 -0.00065
F16 -0.00173 0.00315 0.00138
F17 0.04433 0.01888 -0.03339
F18 -0.00175 0.00112 0.00150
F19 -0.00063 -0.00094 0.00098
F20 -0.00016 -0.00058 0.00111
F21 0.00694 0.00644 0.00231
F22 -0.00032 -0.00123 0.00003
F23 0.00089 0.00048 0.00193
F24 0.00714 0.00223 -0.00468
Cs1 -0.00174 -0.00056 0.00140
Cs2 -0.00002 -0.00059 -0.00260
Cs3 0.00135 0.00116 0.00145
Cs4 0.00029 0.00033 -0.00093
Cs5 0.00028 0.00067 0.00133
Cs6 -0.00099 0.00002 -0.00153
Cs7 0.00173 -0.00087 0.00083
Cs8 -0.00018 -0.00048 -0.00100
Po1 -0.00307 0.00329 0.00338
Po2 0.00068 0.00086 -0.00124
Po3 -0.00191 -0.00178 -0.00111
Po4 0.00218 0.00072 0.00177
Po5 -0.03218 -0.01292 0.01898
Po6 0.00036 -0.00012 -0.00289
Po7 -0.00332 0.00106 -0.00178
Po8 0.00036 -0.00003 -0.00047

F17 moved by -0.00414 0.01442 0.00000; energy -200136.842668
F1 -0.00123 -0.00003 -0.00113
F2 0.00180 -0.00182 0.00463
F3 0.00055 -0.00006 -0.00088
F4 0.00226 0.00460 -0.00165
F5 -0.00186 0.00063 0.00251
F6 0.00217 0.00226 -0.00348
F7 -0.00032 -0.00014 -0.00058
F8 0.00011 0.00002 -0.00056
F9 0.01018 -0.00320 -0.00710
F10 -0.00125 0.00356 0.00016
F11 0.00022 0.00053 -0.00080
F12 -0.00046 0.00030 -0.00014
F13 -0.00013 -0.00020 -0.00128
F14 0.00074 0.00152 0.00134
F15 -0.00054 -0.00052 -0.00069
F16 -0.00439 0.00494 0.00354
F17 -0.00704 -0.04239 0.02671
F18 -0.00041 0.00201 -0.00047
F19 -0.00019 0.00021 -0.00102
F20 0.00048 -0.00052 -0.00083
F21 -0.00383 -0.00301 -0.00091
F22 -0.00021 0.00030 0.00080
F23 0.00009 -0.00017 -0.00047
F24 0.00049 0.00581 -0.00525
Cs1 -0.00013 0.00093 0.00008
Cs2 0.00039 0.00107 0.00030
Cs3 -0.00091 -0.00105 -0.00089
Cs4 0.00088 0.00018 0.00061
Cs5 0.00018 0.00015 -0.00036
Cs6 -0.00001 -0.00028 0.00140
Cs7 -0.00090 0.00100 -0.00100
Cs8 0.00000 -0.00019 0.00056
Po1 0.00339 -0.00829 -0.00403
Po2 -0.00151 -0.00036 0.00536
Po3 0.00021 0.00291 -0.00061
Po4 -0.00028 0.00257 -0.00081
Po5 0.00245 0.02353 -0.01585
Po6 -0.00015 0.00060 0.00303
Po7 -0.00069 0.00286 -0.00054
Po8 -0.00016 -0.00023 0.00027

F17 moved by 0.00414 -0.01442 0.00000; energy -200136.842665
F1 -0.00049 0.00007 -0.00039
F2 -0.00075 0.00165 -0.00345
F3 0.00017 0.00083 0.00015
F4 -0.00176 -0.00398 0.00362
F5 -0.00005 -0.00057 -0.00005
F6 -0.00029 -0.00210 0.00120
F7 -0.00057 0.00009 0.00037
F8 0.00029 -0.00047 -0.00013
F9 -0.00903 0.00297 0.00717
F10 0.00021 -0.00393 0.00067
F11 0.00071 0.00031 0.00067
F12 -0.00042 -0.00109 -0.00036
F13 -0.00053 0.00035 -0.00050
F14 0.00018 -0.00020 -0.00002
F15 -0.00042 -0.00046 -0.00023
F16 0.00434 -0.00563 -0.00317
F17 0.00531 0.04210 -0.02462
F18 0.00149 -0.00064 -0.00162
F19 -0.00062 -0.00085 0.00044
F20 0.00012 0.00017 0.00031
F21 0.00327 0.00317 0.00074
F22 0.00050 -0.00008 0.00007
F23 0.00054 0.00022 0.00091
F24 -0.00048 -0.00565 0.00551
Cs1 -0.00015 -0.00160 0.00040
Cs2 -0.00007 -0.00046 -0.00122
Cs3 -0.00009 0.00095 0.00048
Cs4 0.00035 0.00010 -0.00035
Cs5 -0.00004 0.00092 0.00024
Cs6 -0.00036 0.00019 -0.00065
Cs7 0.00150 -0.00162 0.00136
Cs8 0.00013 -0.00010 -0.00040
Po1 -0.00161 0.00873 -0.00042
Po2 0.00080 -0.00010 -0.00059
Po3 -0.00055 -0.00322 0.00052
Po4 0.00048 -0.00264 0.00101
Po5 -0.00173 -0.02380 0.01127
Po6 -0.00110 -0.00072 0.00088
Po7 0.00110 -0.00315 0.00001
Po8 -0.00038 0.00021 0.00014

F17 moved by -0.00336 -0.00319 0.01427; energy -200136.842197
F1 0.00059 0.00020 0.00096
F2 -0.00726 0.00278 -0.01243
F3 -0.00018 0.00100 0.00219
F4 0.00153 -0.00727 -0.00990
F5 0.00445 0.00018 -0.00765
F6 -0.00179 -0.00221 0.00445
F7 -0.00194 0.00067 0.00314
F8 0.00000 -0.00034 0.00116
F9 -0.02242 0.01080 0.01751
F10 0.00120 -0.03057 0.01164
F11 0.00182 -0.00005 0.00363
F12 -0.00024 -0.00053 0.00009
F13 -0.00068 -0.00016 0.00166
F14 -0.00207 -0.00065 -0.00345
F15 0.00015 -0.00008 0.00125
F16 -0.00069 0.00214 -0.00106
F17 0.04497 0.04813 -0.08553
F18 -0.00248 0.00056 0.00333
F19 -0.00106 -0.00204 0.00299
F20 -0.00015 -0.00020 0.00240
F21 0.00540 0.00531 0.00425
F22 0.00085 -0.00042 -0.00051
F23 0.00165 0.00104 0.00421
F24 0.00716 -0.00697 0.00034
Cs1 -0.00120 -0.00087 0.00310
Cs2 -0.00028 -0.00183 -0.00536
Cs3 0.00185 0.00197 0.00356
Cs4 0.00014 0.00027 -0.00229
Cs5 -0.00006 0.00055 0.00260
Cs6 -0.00156 0.00061 -0.00449
Cs7 0.00364 -0.00128 0.00526
Cs8 -0.00015 -0.00039 -0.00238
Po1 -0.00594 0.00868 0.01172
Po2 0.00131 0.00111 -0.00928
Po3 0.00035 -0.00256 0.00328
Po4 -0.00130 -0.00188 -0.00078
Po5 -0.02622 -0.02527 0.05770
Po6 0.00058 -0.00101 -0.00872
Po7 -0.00003 0.00052 0.00265
Po8 0.00005 0.00006 -0.00127

F17 moved by 0.00336 0.00319 -0.01427; energy -200136.842130
F1 -0.00233 -0.00015 -0.00250
F2 0.00839 -0.00308 0.01386
F3 0.00090 -0.00023 -0.00295
F4 -0.00123 0.00778 0.01218
F5 -0.00641 -0.00012 0.01019
F6 0.00370 0.00237 -0.00676
F7 0.00107 -0.00072 -0.00337
F8 0.00040 -0.00010 -0.00186
F9 0.02408 -0.01137 -0.01782
F10 -0.00232 0.03111 -0.01119
F11 -0.00091 0.00089 -0.00378
F12 -0.00063 -0.00025 -0.00057
F13 0.00002 0.00031 -0.00346
F14 0.00302 0.00198 0.00480
F15 -0.00111 -0.00091 -0.00219
F16 0.00048 -0.00263 0.00158
F17 -0.05048 -0.05168 0.09262
F18 0.00361 0.00078 -0.00549
F19 0.00025 0.00142 -0.00360
F20 0.00077 -0.00014 -0.00294
F21 -0.00600 -0.00522 -0.00442
F22 -0.00060 0.00067 0.00143
F23 -0.00104 -0.00101 -0.00381
F24 -0.00724 0.00706 0.00019
Cs1 0.00101 0.00025 -0.00250
Cs2 0.00062 0.00247 0.00447
Cs3 -0.00290 -0.00211 -0.00403
Cs4 0.00110 0.00001 0.00257
Cs5 0.00020 0.00052 -0.00273
Cs6 0.00121 -0.00071 0.00528
Cs7 -0.00319 0.00066 -0.00497
Cs8 0.00028 0.00011 0.00256
Po1 0.00791 -0.00852 -0.01643
Po2 -0.00203 -0.00159 0.01414
Po3 -0.00068 0.00216 -0.00333
Po4 0.00152 0.00179 0.00089
Po5 0.03058 0.02824 -0.06740
Po6 -0.00185 0.00090 0.01274
Po7 0.00044 -0.00083 -0.00310
Po8 -0.00062 -0.00009 0.00171

F18 moved by 0.01500 0.00002 -0.00002; energy -200136.842533
F1 0.00488 0.00109 -0.00009
F2 -0.00005 -0.00014 -0.00005
F3 -0.00184 0.01264 -0.00242
F4 0.00039 0.00050 0.00041
F5 0.00091 0.00093 -0.00043
F6 -0.00185 -0.00017 0.00303
F7 0.01760 -0.00507 -0.01133
F8 0.00537 -0.00661 -0.00735
F9 0.00131 -0.00061 -0.00150
F10 -0.00048 0.00042 -0.00079
F11 0.00012 -0.00031 -0.00040
F12 -0.00089 -0.00040 -0.00176
F13 -0.00137 0.00458 0.00097
F14 0.00003 0.00044 0.00073
F15 0.00115 0.00057 0.00096
F16 0.00010 -0.00035 -0.00038
F17 0.00146 -0.00049 -0.00173
F18 -0.05700 -0.01316 0.04998
F19 0.00035 0.00045 0.00019
F20 -0.00354 -0.00240 0.00304
F21 -0.00085 -0.00051 -0.00194
F22 0.00046 0.00070 -0.00089
F23 -0.00874 -0.00589 -0.00305
F24 0.00043 0.00019 -0.00124
Cs1 -0.00037 -0.00034 -0.00113
Cs2 0.00083 0.00006 0.00139
Cs3 -0.00019 -0.00024 0.00088
Cs4 -0.00095 -0.00106 -0.00151
Cs5 0.00198 0.00081 -0.00075
Cs6 0.00004 0.00113 0.00305
Cs7 0.00055 0.00002 0.00137
Cs8 -0.00176 0.00033 -0.00094
Po1 0.00006 -0.00066 0.00148
Po2 0.00478 -0.00197 -0.00376
Po3 -0.00227 -0.00084 -0.00170
Po4 0.00189 0.00120 0.00077
Po5 -0.00092 -0.00026 0.00320
Po6 0.03546 0.01707 -0.02841
Po7 -0.00036 -0.00001 0.00035
Po8 0.00325 -0.00167 0.00176

F18 moved by -0.01500 -0.00002 0.00002; energy -200136.842510
F1 -0.00670 -0.00114 -0.00123
F2 0.00118 -0.00006 0.00129
F3 0.00255 -0.01188 0.00166
F4 -0.00003 0.00005 0.00172
F5 -0.00287 -0.00089 0.00297
F6 0.00376 0.00036 -0.00535
F7 -0.01843 0.00499 0.01100
F8 -0.00504 0.00629 0.00686
F9 -0.00002 0.00028 0.00147
F10 -0.00058 -0.00041 0.00148
F11 0.00079 0.00115 0.00025
F12 0.00002 -0.00040 0.00126
F13 0.00073 -0.00439 -0.00276
F14 0.00090 0.00088 0.00061
F15 -0.00210 -0.00154 -0.00187
F16 -0.00028 -0.00022 0.00086
F17 -0.00313 0.00015 0.00375
F18 0.05931 0.01540 -0.05478
F19 -0.00114 -0.00105 -0.00080
F20 0.00415 0.00206 -0.00360
F21 0.00024 0.00060 0.00174
F22 -0.00020 -0.00048 0.00178
F23 0.00940 0.00599 0.00347
F24 -0.00045 -0.00015 0.00176
Cs1 0.00008 -0.00033 0.00157
Cs2 -0.00050 0.00057 -0.00226
Cs3 -0.00084 0.00011 -0.00133
Cs4 0.00219 0.00134 0.00177
Cs5 -0.00194 0.00020 0.00047
Cs6 -0.00040 -0.00123 -0.00225
Cs7 0.00004 -0.00061 -0.00103
Cs8 0.00206 -0.00057 0.00124
Po1 0.00184 0.00098 -0.00606
Po2 -0.00553 0.00141 0.00864
Po3 0.00201 0.00034 0.00145
Po4 -0.00156 -0.00119 -0.00065
Po5 0.00144 -0.00004 -0.00753
Po6 -0.03805 -0.01805 0.03480
Po7 0.00081 -0.00013 -0.00099
Po8 -0.00371 0.00163 -0.00136

F18 moved by -0.00414 0.01442 0.00000; energy -200136.842645
F1 -0.00001 -0.00146 0.00225
F2 0.00031 -0.00013 0.00040
F3 0.00006 0.00192 -0.00052
F4 0.00036 -0.00010 0.00074
F5 0.00008 0.00223 -0.00071
F6 0.00007 0.00071 0.00001
F7 0.00759 -0.00148 -0.00625
F8 -0.01056 0.00080 0.01212
F9 0.00072 -0.00025 -0.00035
F10 -0.00046 -0.00030 0.00011
F11 0.00006 0.00116 -0.00043
F12 -0.00061 -0.00035 -0.00076
F13 0.00137 0.00454 -0.00352
F14 0.00043 0.00065 0.00058
F15 -0.00001 0.00055 0.00029
F16 -0.00006 0.00002 -0.00004
F17 -0.00188 0.00112 0.00180
F18 0.00291 -0.04316 0.01239
F19 -0.00039 0.00020 -0.00048
F20 0.00052 0.00499 -0.00374
F21 -0.00043 -0.00013 -0.00055
F22 0.00038 0.00050 -0.00014
F23 -0.00236 -0.00227 -0.00042
F24 0.00025 -0.00033 -0.00007
Cs1 -0.00003 -0.00067 -0.00002
Cs2 0.00025 0.00020 0.00033
Cs3 -0.00027 -0.00003 0.00011
Cs4 0.00040 -0.00060 -0.00031
Cs5 -0.00013 0.00161 -0.00033
Cs6 -0.00002 0.00037 0.00062
Cs7 0.00021 -0.00032 0.00050
Cs8 -0.00041 0.00096 -0.00064
Po1 -0.00010 -0.00018 -0.00006
Po2 0.00045 -0.00725 0.00248
Po3 -0.00036 0.00196 -0.00114
Po4 0.00018 0.00319 -0.00002
Po5 0.00056 0.00066 -0.00163
Po6 0.00120 0.02552 -0.01046
Po7 0.00036 -0.00027 -0.00031
Po8 -0.00062 0.00542 -0.00182

F18 moved by 0.00414 -0.01442 0.00000; energy -200136.842632
F1 -0.00166 0.00148 -0.00370
F2 0.00081 -0.00007 0.00083
F3 0.00062 -0.00093 -0.00027
F4 0.00001 0.00065 0.00137
F5 -0.00200 -0.00214 0.00320
F6 0.00181 -0.00053 -0.00227
F7 -0.00820 0.00131 0.00582
F8 0.01066 -0.00112 -0.01251
F9 0.00058 -0.00008 0.00029
F10 -0.00059 0.00030 0.00056
F11 0.00086 -0.00033 0.00029
F12 -0.00027 -0.00044 0.00023
F13 -0.00215 -0.00450 0.00184
F14 0.00050 0.00067 0.00076
F15 -0.00095 -0.00155 -0.00118
F16 -0.00011 -0.00058 0.00050
F17 0.00024 -0.00146 0.00018
F18 -0.00188 0.04412 -0.01422
F19 -0.00043 -0.00083 -0.00011
F20 0.00010 -0.00545 0.00337
F21 -0.00019 0.00021 0.00032
F22 -0.00012 -0.00026 0.00101
F23 0.00291 0.00224 0.00078
F24 -0.00026 0.00037 0.00057
Cs1 -0.00026 0.00001 0.00044
Cs2 0.00010 0.00042 -0.00117
Cs3 -0.00075 -0.00010 -0.00053
Cs4 0.00082 0.00086 0.00055
Cs5 0.00028 -0.00055 0.00016
Cs6 -0.00033 -0.00045 0.00021
Cs7 0.00037 -0.00027 -0.00014
Cs8 0.00051 -0.00122 0.00079
Po1 0.00197 0.00047 -0.00443
Po2 -0.00109 0.00672 0.00223
Po3 0.00020 -0.00237 0.00084
Po4 0.00018 -0.00331 0.00002
Po5 -0.00006 -0.00094 -0.00261
Po6 -0.00250 -0.02524 0.01429
Po7 0.00010 0.00013 -0.00032
Po8 0.00015 -0.00523 0.00205

F18 moved by -0.00336 -0.00319 0.01427; energy -200136.841991
F1 -0.00870 0.00174 -0.01519
F2 0.00185 -0.00001 0.00229
F3 0.00414 -0.01905 0.00268
F4 -0.00039 0.00088 0.00372
F5 -0.00362 -0.00256 0.00677
F6 0.00644 -0.00005 -0.01003
F7 -0.03057 0.00890 0.02356
F8 -0.00485 0.00808 0.00048
F9 -0.00079 0.00071 0.00323
F10 -0.00073 -0.00038 0.00285
F11 0.00062 0.00088 0.00030
F12 0.00090 -0.00045 0.00336
F13 0.00071 -0.00488 -0.00837
F14 0.00126 0.00105 0.00240
F15 -0.00297 -0.00146 -0.00462
F16 -0.00032 -0.00052 0.00174
F17 -0.00370 -0.00049 0.00543
F18 0.06895 0.04300 -0.10968
F19 -0.00024 0.00008 -0.00092
F20 0.00404 -0.00603 -0.00089
F21 0.00091 0.00126 0.00389
F22 -0.00078 -0.00141 0.00370
F23 0.00756 0.00479 0.00466
F24 -0.00049 0.00016 0.00292
Cs1 -0.00026 -0.00047 0.00278
Cs2 -0.00089 0.00109 -0.00487
Cs3 -0.00097 0.00004 -0.00260
Cs4 0.00256 0.00205 0.00365
Cs5 -0.00103 0.00017 0.00272
Cs6 -0.00075 -0.00238 -0.00482
Cs7 0.00008 -0.00054 -0.00232
Cs8 0.00426 -0.00101 0.00542
Po1 0.00234 0.00148 -0.01337
Po2 -0.00650 0.00572 0.01714
Po3 -0.00145 -0.00194 -0.00109
Po4 0.00058 -0.00196 0.00320
Po5 0.00171 -0.00110 -0.01340
Po6 -0.03858 -0.03536 0.08127
Po7 0.00055 -0.00006 -0.00175
Po8 -0.00087 0.00003 0.00375

F18 moved by 0.00336 0.00319 -0.01427; energy -200136.842068
F1 0.00695 -0.00162 0.01345
F2 -0.00072 -0.00018 -0.00103
F3 -0.00336 0.01960 -0.00339
F4 0.00076 -0.00033 -0.00159
F5 0.00168 0.00263 -0.00424
F6 -0.00452 0.00024 0.00771
F7 0.02912 -0.00875 -0.02331
F8 0.00521 -0.00841 -0.00126
F9 0.00208 -0.00104 -0.00326
F10 -0.00033 0.00037 -0.00217
F11 0.00028 -0.00005 -0.00047
F12 -0.00177 -0.00035 -0.00386
F13 -0.00133 0.00510 0.00647
F14 -0.00033 0.00027 -0.00104
F15 0.00200 0.00047 0.00370
F16 0.00015 -0.00005 -0.00126
F17 0.00200 0.00016 -0.00339
F18 -0.06257 -0.03930 0.10141
F19 -0.00056 -0.00072 0.00029
F20 -0.00339 0.00568 0.00034
F21 -0.00152 -0.00117 -0.00408
F22 0.00104 0.00163 -0.00281
F23 -0.00694 -0.00475 -0.00429
F24 0.00047 -0.00013 -0.00240
Cs1 -0.00002 -0.00020 -0.00235
Cs2 0.00121 -0.00046 0.00400
Cs3 -0.00005 -0.00017 0.00215
Cs4 -0.00130 -0.00175 -0.00336
Cs5 0.00108 0.00086 -0.00301
Cs6 0.00038 0.00226 0.00561
Cs7 0.00050 -0.00006 0.00265
Cs8 -0.00400 0.00075 -0.00520
Po1 -0.00046 -0.00117 0.00878
Po2 0.00573 -0.00621 -0.01216
Po3 0.00127 0.00157 0.00088
Po4 -0.00022 0.00191 -0.00325
Po5 -0.00118 0.00081 0.00905
Po6 0.03235 0.03246 -0.07085
Po7 -0.00007 -0.00007 0.00109
Po8 0.00037 0.00013 -0.00351

F19 moved by 0.01500 0.00002 -0.00002; energy -200136.842516
F1 -0.00280 0.00066 -0.00041
F2 0.00061 -0.00007 0.00042
F3 -0.00580 -0.00347 0.00363
F4 0.00023 0.00032 0.00082
F5 -0.00059 -0.00014 0.00062
F6 0.01147 -0.00338 -0.01127
F7 -0.00291 0.00005 0.00087
F8 0.00273 -0.00468 -0.00274
F9 0.00124 0.00005 -0.00068
F10 0.00005 0.00032 -0.00005
F11 0.00815 0.00441 -0.00237
F12 -0.00091 -0.00026 -0.00035
F13 -0.00858 0.00992 -0.00730
F14 0.00043 0.00060 0.00040
F15 -0.00805 -0.00519 0.00601
F16 0.00002 -0.00034 0.00010
F17 -0.00061 0.00012 0.00044
F18 0.00130 0.00091 -0.00067
F19 -0.05869 -0.03424 0.03386
F20 0.00536 0.01062 0.00231
F21 -0.00011 -0.00039 0.00030
F22 0.00069 0.00023 -0.00011
F23 0.00212 0.00089 0.00086
F24 0.00011 0.00007 0.00052
Cs1 0.00019 0.00000 0.00081
Cs2 -0.00003 -0.00040 -0.00111
Cs3 -0.00036 -0.00007 0.00053
Cs4 -0.00321 0.00226 -0.00248
Cs5 0.00020 0.00030 0.00032
Cs6 0.00746 -0.00377 0.00623
Cs7 0.00043 -0.00022 0.00044
Cs8 0.00132 -0.00050 -0.00044
Po1 0.00033 -0.00009 -0.00114
Po2 0.04852 0.02753 -0.02681
Po3 0.00002 -0.00019 0.00011
Po4 -0.00048 -0.00083 0.00093
Po5 -0.00095 -0.00047 -0.00133
Po6 0.00193 -0.00134 -0.00213
Po7 0.00040 -0.00010 -0.00028
Po8 -0.00125 0.00086 0.00111

F19 moved by -0.01500 -0.00002 0.00002; energy -200136.842535
F1 0.00108 -0.00061 -0.00112
F2 0.00052 -0.00012 0.00083
F3 0.00654 0.00407 -0.00430
F4 0.00013 0.00023 0.00131
F5 -0.00137 0.00019 0.00192
F6 -0.00964 0.00356 0.00909
F7 0.00204 -0.00009 -0.00110
F8 -0.00230 0.00416 0.00198
F9 0.00004 -0.00037 0.00066
F10 -0.00111 -0.00032 0.00075
F11 -0.00695 -0.00335 0.00207
F12 0.00003 -0.00053 -0.00016
F13 0.00787 -0.00967 0.00544
F14 0.00050 0.00072 0.00094
F15 0.00712 0.00413 -0.00683
F16 -0.00019 -0.00023 0.00037
F17 -0.00107 -0.00046 0.00159
F18 -0.00019 0.00044 -0.00146
F19 0.05658 0.03238 -0.03301
F20 -0.00478 -0.01104 -0.00285
F21 -0.00050 0.00048 -0.00049
F22 -0.00044 -0.00002 0.00101
F23 -0.00151 -0.00086 -0.00046
F24 -0.00014 -0.00003 0.00001
Cs1 -0.00048 -0.00066 -0.00038
Cs2 0.00038 0.00103 0.00024
Cs3 -0.00067 -0.00006 -0.00098
Cs4 0.00445 -0.00201 0.00278
Cs5 -0.00006 0.00076 -0.00046
Cs6 -0.00760 0.00346 -0.00514
Cs7 0.00015 -0.00038 -0.00010
Cs8 -0.00126 0.00012 0.00057
Po1 0.00158 0.00040 -0.00345
Po2 -0.04833 -0.02641 0.02993
Po3 -0.00024 -0.00027 -0.00031
Po4 0.00074 0.00084 -0.00084
Po5 0.00148 0.00018 -0.00303
Po6 -0.00319 0.00125 0.00608
Po7 0.00004 -0.00005 -0.00035
Po8 0.00073 -0.00088 -0.00072

F19 moved by -0.00414 0.01442 0.00000; energy -200136.842525
F1 -0.00181 0.00116 -0.00015
F2 0.00016 -0.00006 -0.00011
F3 0.00408 0.02493 -0.00774
F4 0.00017 0.00007 0.00035
F5 -0.00026 -0.00019 0.00019
F6 0.01297 -0.00258 -0.01595
F7 -0.00311 0.00368 0.00180
F8 -0.00567 0.00602 0.00400
F9 0.00106 0.00010 -0.00063
F10 -0.00088 -0.00009 -0.00091
F11 0.00191 -0.00295 0.00515
F12 -0.00067 -0.00116 -0.00104
F13 -0.00291 0.00404 -0.00222
F14 0.00019 0.00049 0.00020
F15 -0.00212 -0.00540 -0.00087
F16 -0.00003 -0.00039 0.00000
F17 -0.00031 0.00045 -0.00027
F18 0.00108 0.00134 -0.00047
F19 -0.01691 -0.06485 0.03154
F20 0.00232 0.00718 0.00099
F21 -0.00093 0.00079 -0.00120
F22 0.00017 0.00005 0.00039
F23 0.00099 0.00192 0.00163
F24 -0.00024 -0.00001 -0.00095
Cs1 0.00018 -0.00018 0.00132
Cs2 -0.00042 -0.00078 -0.00156
Cs3 -0.00054 0.00019 0.00044
Cs4 0.00147 -0.00039 0.00057
Cs5 0.00011 0.00038 0.00009
Cs6 -0.00277 0.00280 -0.00212
Cs7 0.00026 -0.00060 0.00072
Cs8 0.00062 0.00231 0.00025
Po1 0.00109 0.00124 -0.00006
Po2 0.00830 0.03713 -0.01689
Po3 -0.00023 -0.00025 0.00041
Po4 -0.00023 -0.00103 0.00060
Po5 0.00081 -0.00083 0.00142
Po6 0.00329 -0.01563 0.00033
Po7 0.00011 -0.00023 -0.00018
Po8 -0.00131 0.00132 0.00092

F19 moved by 0.00414 -0.01442 0.00000; energy -200136.842534
F1 0.00006 -0.00114 -0.00141
F2 0.00097 -0.00014 0.00137
F3 -0.00323 -0.02313 0.00678
F4 0.00019 0.00048 0.00179
F5 -0.00170 0.00025 0.00235
F6 -0.01108 0.00280 0.01364
F7 0.00228 -0.00378 -0.00207
F8 0.00618 -0.00652 -0.00479
F9 0.00022 -0.00042 0.00061
F10 -0.00016 0.00009 0.00161
F11 -0.00106 0.00380 -0.00529
F12 -0.00021 0.00037 0.00054
F13 0.00237 -0.00405 0.00050
F14 0.00075 0.00083 0.00115
F15 0.00116 0.00441 0.00007
F16 -0.00015 -0.00018 0.00048
F17 -0.00138 -0.00079 0.00231
F18 0.00006 0.00002 -0.00172
F19 0.01510 0.06323 -0.03129
F20 -0.00177 -0.00773 -0.00157
F21 0.00033 -0.00070 0.00102
F22 0.00008 0.00017 0.00051
F23 -0.00037 -0.00189 -0.00123
F24 0.00022 0.00005 0.00148
Cs1 -0.00047 -0.00049 -0.00090
Cs2 0.00074 0.00143 0.00069
Cs3 -0.00048 -0.00032 -0.00090
Cs4 -0.00023 0.00070 -0.00030
Cs5 0.00004 0.00069 -0.00024
Cs6 0.00255 -0.00298 0.00307
Cs7 0.00033 0.00000 -0.00039
Cs8 -0.00059 -0.00272 -0.00015
Po1 0.00081 -0.00093 -0.00454
Po2 -0.00823 -0.03711 0.02086
Po3 0.00001 -0.00021 -0.00061
Po4 0.00049 0.00103 -0.00051
Po5 -0.00029 0.00055 -0.00580
Po6 -0.00466 0.01559 0.00384
Po7 0.00033 0.00009 -0.00044
Po8 0.00079 -0.00134 -0.00052

F19 moved by -0.00336 -0.00319 0.01427; energy -200136.842052
F1 -0.00012 -0.00077 -0.00166
F2 0.00143 -0.00023 0.00259
F3 0.00393 -0.00317 -0.00741
F4 0.00023 0.00042 0.00304
F5 -0.00282 0.00030 0.00440
F6 -0.01588 0.00560 0.01866
F7 0.00296 -0.00245 -0.00461
F8 -0.00141 0.00220 -0.00125
F9 -0.00048 -0.00051 0.00169
F10 -0.00056 -0.00050 0.00291
F11 -0.00271 0.00466 -0.01145
F12 0.00170 0.00056 0.00286
F13 0.00840 -0.01108 0.00472
F14 0.00139 0.00130 0.00243
F15 0.00112 -0.00104 0.01237
F16 -0.00025 0.00010 0.00109
F17 -0.00224 -0.00146 0.00424
F18 0.00070 0.00042 -0.00181
F19 0.04912 0.06120 -0.10049
F20 -0.00727 -0.02025 -0.00498
F21 0.00083 -0.00046 0.00212
F22 -0.00069 -0.00007 0.00173
F23 -0.00080 -0.00271 -0.00415
F24 0.00029 -0.00018 0.00229
Cs1 -0.00035 -0.00046 -0.00285
Cs2 -0.00038 -0.00009 0.00149
Cs3 -0.00050 -0.00020 -0.00290
Cs4 0.00222 -0.00052 0.00322
Cs5 0.00004 0.00079 -0.00143
Cs6 -0.00035 -0.00042 0.00305
Cs7 0.00027 -0.00010 -0.00138
Cs8 0.00262 0.00414 0.00637
Po1 0.00035 -0.00101 -0.00992
Po2 -0.03840 -0.04348 0.07744
Po3 0.00039 -0.00012 -0.00099
Po4 0.00099 0.00142 -0.00125
Po5 0.00012 0.00117 -0.01042
Po6 -0.00606 0.00829 0.01233
Po7 0.00061 0.00022 -0.00094
Po8 0.00158 -0.00155 -0.00114

F19 moved by 0.00336 0.00319 -0.01427; energy -200136.842022
F1 -0.00164 0.00082 0.00014
F2 -0.00029 0.00003 -0.00134
F3 -0.00326 0.00375 0.00678
F4 0.00013 0.00013 -0.00090
F5 0.00087 -0.00025 -0.00186
F6 0.01797 -0.00554 -0.02121
F7 -0.00386 0.00240 0.00436
F8 0.00179 -0.00262 0.00057
F9 0.00175 0.00018 -0.00171
F10 -0.00049 0.00050 -0.00221
F11 0.00354 -0.00392 0.01140
F12 -0.00256 -0.00135 -0.00335
F13 -0.00918 0.01132 -0.00656
F14 -0.00046 0.00002 -0.00108
F15 -0.00211 0.00013 -0.01385
F16 0.00008 -0.00066 -0.00061
F17 0.00055 0.00112 -0.00220
F18 0.00041 0.00095 -0.00029
F19 -0.05414 -0.06646 0.10504
F20 0.00802 0.02029 0.00453
F21 -0.00143 0.00055 -0.00231
F22 0.00095 0.00029 -0.00084
F23 0.00142 0.00275 0.00453
F24 -0.00031 0.00022 -0.00176
Cs1 0.00007 -0.00021 0.00329
Cs2 0.00072 0.00073 -0.00235
Cs3 -0.00053 0.00007 0.00243
Cs4 -0.00105 0.00083 -0.00298
Cs5 0.00011 0.00028 0.00127
Cs6 0.00014 0.00022 -0.00210
Cs7 0.00032 -0.00050 0.00171
Cs8 -0.00255 -0.00451 -0.00617
Po1 0.00154 0.00132 0.00531
Po2 0.04180 0.04764 -0.07735
Po3 -0.00061 -0.00034 0.00078
Po4 -0.00073 -0.00144 0.00136
Po5 0.00041 -0.00146 0.00605
Po6 0.00491 -0.00848 -0.00837
Po7 -0.00016 -0.00037 0.00031
Po8 -0.00212 0.00156 0.00155

F20 moved by 0.01500 0.00002 -0.00002; energy -200136.842458
F1 0.00662 0.00088 0.00420
F2 0.00053 -0.00010 0.00081
F3 0.01788 0.00835 -0.00637
F4 0.00019 0.00032 0.00118
F5 -0.00087 0.00000 0.00132
F6 -0.00457 -0.00494 0.00011
F7 0.00581 -0.00025 -0.00540
F8 0.00031 -0.00696 0.00002
F9 0.00072 0.00004 0.00008
F10 -0.00057 0.00007 0.00014
F11 -0.00572 -0.00871 0.00023
F12 -0.00060 -0.00078 -0.00033
F13 0.01161 0.00558 0.00794
F14 0.00041 0.00062 0.00083
F15 0.00789 0.00263 0.00466
F16 -0.00003 -0.00040 0.00033
F17 -0.00037 0.00016 0.00071
F18 -0.00326 -0.00022 0.00173
F19 0.00471 0.00332 -0.00642
F20 -0.06657 -0.02050 -0.00367
F21 -0.00064 0.00035 -0.00013
F22 0.00021 -0.00004 0.00064
F23 -0.00365 -0.00084 -0.00197
F24 -0.00003 0.00009 0.00001
Cs1 0.00006 -0.00044 -0.00101
Cs2 0.00183 0.00008 -0.00224
Cs3 -0.00049 -0.00004 0.00001
Cs4 -0.00241 -0.00013 0.00058
Cs5 -0.00004 0.00067 -0.00135
Cs6 0.00043 0.00031 0.00165
Cs7 0.00030 -0.00032 0.00029
Cs8 -0.00286 -0.00339 0.00036
Po1 0.00094 0.00057 -0.00246
Po2 0.02652 0.01602 0.00430
Po3 -0.00064 -0.00045 -0.00059
Po4 0.00220 0.00023 0.00158
Po5 0.00019 -0.00058 -0.00197
Po6 0.00416 0.00875 0.00162
Po7 -0.00044 -0.00034 -0.00096
Po8 0.00024 0.00041 -0.00047

F20 moved by -0.01500 -0.00002 0.00002; energy -200136.842437
F1 -0.00843 -0.00084 -0.00581
F2 0.00059 -0.00009 0.00044
F3 -0.01782 -0.00788 0.00600
F4 0.00017 0.00023 0.00095
F5 -0.00108 0.00006 0.00121
F6 0.00644 0.00519 -0.00241
F7 -0.00673 0.00021 0.00524
F8 0.00008 0.00673 -0.00073
F9 0.00056 -0.00036 -0.00012
F10 -0.00048 -0.00007 0.00054
F11 0.00655 0.00965 -0.00037
F12 -0.00027 -0.00001 -0.00018
F13 -0.01261 -0.00560 -0.01012
F14 0.00051 0.00070 0.00050
F15 -0.00871 -0.00353 -0.00546
F16 -0.00014 -0.00016 0.00014
F17 -0.00131 -0.00049 0.00132
F18 0.00444 0.00153 -0.00386
F19 -0.00543 -0.00386 0.00570
F20 0.06949 0.02139 0.00330
F21 0.00004 -0.00026 -0.00007
F22 0.00004 0.00026 0.00025
F23 0.00435 0.00081 0.00238
F24 0.00001 -0.00005 0.00051
Cs1 -0.00035 -0.00022 0.00145
Cs2 -0.00148 0.00056 0.00138
Cs3 -0.00053 -0.00009 -0.00045
Cs4 0.00391 0.00031 -0.00032
Cs5 0.00018 0.00039 0.00122
Cs6 -0.00080 -0.00043 -0.00086
Cs7 0.00028 -0.00028 0.00005
Cs8 0.00302 0.00310 -0.00018
Po1 0.00096 -0.00026 -0.00211
Po2 -0.02802 -0.01804 0.00044
Po3 0.00041 -0.00002 0.00039
Po4 -0.00192 -0.00022 -0.00151
Po5 0.00034 0.00030 -0.00237
Po6 -0.00639 -0.00841 0.00232
Po7 0.00087 0.00019 0.00033
Po8 -0.00076 -0.00042 0.00086

F20 moved by -0.00414 0.01442 0.00000; energy -200136.842506
F1 -0.01020 -0.00116 -0.00910
F2 0.00059 -0.00013 0.00100
F3 0.00001 -0.00918 -0.00060
F4 0.00025 0.00026 0.00108
F5 -0.00120 0.00034 0.00126
F6 -0.00185 0.00477 0.00665
F7 -0.00769 0.00051 0.00810
F8 -0.00274 0.01641 -0.00098
F9 0.00055 -0.00004 0.00029
F10 -0.00052 0.00013 0.00022
F11 -0.00106 0.01359 -0.00793
F12 -0.00063 -0.00059 -0.00037
F13 -0.00050 -0.00919 -0.00117
F14 0.00047 0.00066 0.00050
F15 0.01381 0.00887 0.01339
F16 -0.00008 -0.00036 0.00032
F17 -0.00058 -0.00050 0.00111
F18 -0.00056 0.00559 -0.00732
F19 0.00855 0.00911 -0.01427
F20 -0.00030 -0.06216 -0.00004
F21 -0.00027 0.00026 0.00017
F22 0.00029 -0.00010 0.00044
F23 -0.00441 0.00836 0.00504
F24 0.00001 0.00008 0.00012
Cs1 -0.00011 -0.00011 -0.00180
Cs2 -0.00034 0.00302 -0.00165
Cs3 -0.00050 -0.00012 -0.00007
Cs4 -0.00038 0.00437 -0.00010
Cs5 0.00010 0.00072 0.00124
Cs6 0.00077 -0.00290 0.00075
Cs7 0.00030 -0.00026 0.00006
Cs8 -0.00297 -0.00494 0.00061
Po1 0.00105 0.00032 -0.00201
Po2 -0.01531 0.02398 0.00160
Po3 -0.00016 -0.00012 -0.00061
Po4 -0.00052 0.00171 0.00107
Po5 0.00013 -0.00043 -0.00274
Po6 0.02528 -0.00852 0.00552
Po7 0.00017 -0.00011 -0.00016
Po8 0.00058 -0.00216 0.00034

F20 moved by 0.00414 -0.01442 0.00000; energy -200136.842504
F1 0.00827 0.00116 0.00738
F2 0.00054 -0.00007 0.00024
F3 0.00099 0.01001 -0.00021
F4 0.00011 0.00029 0.00105
F5 -0.00075 -0.00028 0.00126
F6 0.00374 -0.00472 -0.00910
F7 0.00667 -0.00058 -0.00816
F8 0.00313 -0.01666 0.00026
F9 0.00073 -0.00030 -0.00032
F10 -0.00053 -0.00013 0.00048
F11 0.00199 -0.01321 0.00808
F12 -0.00024 -0.00018 -0.00013
F13 0.00007 0.00939 -0.00053
F14 0.00046 0.00066 0.00084
F15 -0.01492 -0.00992 -0.01448
F16 -0.00009 -0.00021 0.00014
F17 -0.00111 0.00015 0.00092
F18 0.00163 -0.00411 0.00502
F19 -0.00942 -0.00979 0.01381
F20 0.00232 0.06428 -0.00055
F21 -0.00033 -0.00018 -0.00037
F22 -0.00004 0.00033 0.00044
F23 0.00490 -0.00808 -0.00444
F24 -0.00003 -0.00005 0.00041
Cs1 -0.00017 -0.00056 0.00225
Cs2 0.00067 -0.00237 0.00081
Cs3 -0.00052 -0.00001 -0.00038
Cs4 0.00185 -0.00419 0.00034
Cs5 0.00005 0.00035 -0.00136
Cs6 -0.00113 0.00279 0.00000
Cs7 0.00028 -0.00034 0.00028
Cs8 0.00314 0.00474 -0.00043
Po1 0.00085 -0.00002 -0.00256
Po2 0.01324 -0.02724 0.00308
Po3 -0.00005 -0.00033 0.00042
Po4 0.00076 -0.00171 -0.00102
Po5 0.00040 0.00016 -0.00161
Po6 -0.02662 0.00883 -0.00150
Po7 0.00029 -0.00003 -0.00045
Po8 -0.00113 0.00213 0.00008

F20 moved by -0.00336 -0.00319 0.01427; energy -200136.842608
F1 -0.00203 -0.00040 -0.00178
F2 0.00109 -0.00009 0.00140
F3 -0.01680 -0.00475 0.00004
F4 0.00019 0.00041 0.00204
F5 -0.00206 -0.00011 0.00302
F6 0.00499 0.00643 -0.00285
F7 0.00091 0.00019 -0.00231
F8 0.00058 -0.00184 -0.00098
F9 0.00023 0.00085 0.00167
F10 -0.00062 -0.00032 0.00112
F11 0.00105 -0.01032 0.00095
F12 0.00003 -0.00105 0.00143
F13 0.00869 0.00507 -0.00076
F14 0.00104 0.00092 0.00160
F15 -0.00745 -0.00382 -0.00623
F16 -0.00015 -0.00041 0.00115
F17 -0.00233 -0.00112 0.00323
F18 0.00500 -0.00270 -0.00097
F19 -0.00133 -0.00140 0.00070
F20 0.01679 0.01919 -0.04059
F21 -0.00033 0.00106 0.00169
F22 0.00016 -0.00079 0.00214
F23 -0.00180 0.00270 -0.00149
F24 -0.00025 -0.00007 0.00111
Cs1 -0.00029 -0.00058 0.00058
Cs2 -0.00024 -0.00055 0.00156
Cs3 -0.00063 -0.00004 -0.00121
Cs4 0.00129 -0.00055 0.00269
Cs5 0.00002 0.00066 -0.00046
Cs6 -0.00001 0.00060 -0.00039
Cs7 0.00001 -0.00044 -0.00080
Cs8 0.00119 0.00141 0.00150
Po1 0.00096 0.00130 -0.00705
Po2 -0.00297 -0.00856 0.02956
Po3 0.00061 -0.00011 0.00039
Po4 -0.00089 -0.00050 -0.00243
Po5 0.00118 -0.00072 -0.00720
Po6 -0.00651 -0.00032 0.01767
Po7 0.00103 0.00043 -0.00004
Po8 -0.00038 0.00031 0.00034

F20 moved by 0.00336 0.00319 -0.01427; energy -200136.842619
F1 0.00035 0.00044 0.00031
F2 0.00005 -0.00010 -0.00015
F3 0.01703 0.00539 -0.00078
F4 0.00017 0.00014 0.00009
F5 0.00011 0.00016 -0.00049
F6 -0.00309 -0.00635 0.00054
F7 -0.00175 -0.00024 0.00203
F8 -0.00020 0.00135 0.00029
F9 0.00107 -0.00116 -0.00170
F10 -0.00044 0.00032 -0.00044
F11 -0.00008 0.01089 -0.00111
F12 -0.00091 0.00024 -0.00194
F13 -0.00940 -0.00494 -0.00097
F14 -0.00011 0.00040 -0.00025
F15 0.00656 0.00287 0.00542
F16 -0.00002 -0.00016 -0.00067
F17 0.00066 0.00080 -0.00122
F18 -0.00399 0.00417 -0.00119
F19 0.00063 0.00087 -0.00147
F20 -0.01579 -0.01921 0.03982
F21 -0.00028 -0.00096 -0.00189
F22 0.00010 0.00100 -0.00124
F23 0.00241 -0.00264 0.00186
F24 0.00023 0.00011 -0.00059
Cs1 0.00000 -0.00008 -0.00017
Cs2 0.00058 0.00119 -0.00206
Cs3 -0.00040 -0.00009 0.00077
Cs4 -0.00006 0.00083 -0.00242
Cs5 0.00013 0.00041 0.00030
Cs6 -0.00034 -0.00070 0.00121
Cs7 0.00057 -0.00016 0.00114
Cs8 -0.00107 -0.00170 -0.00134
Po1 0.00093 -0.00096 0.00247
Po2 0.00213 0.00793 -0.02469
Po3 -0.00083 -0.00036 -0.00061
Po4 0.00118 0.00051 0.00254
Po5 -0.00065 0.00041 0.00287
Po6 0.00525 0.00028 -0.01373
Po7 -0.00060 -0.00058 -0.00061
Po8 -0.00014 -0.00032 0.00004

F21 moved by 0.01500 0.00002 -0.00002; energy -200136.842433
F1 -0.00059 0.00007 -0.00009
F2 0.01524 -0.00449 0.00720
F3 -0.00015 0.00066 0.00029
F4 -0.00197 0.01686 0.00997
F5 -0.00149 -0.00011 0.00128
F6 0.00054 0.00007 -0.00026
F7 -0.00091 0.00019 0.00180
F8 0.00009 -0.00024 0.00013
F9 0.01053 0.00196 0.00242
F10 -0.00197 0.00485 -0.00398
F11 0.00036 -0.00084 0.00047
F12 -0.00219 -0.00085 -0.00199
F13 -0.00029 0.00013 -0.00025
F14 0.00139 0.00281 -0.00019
F15 -0.00032 -0.00040 0.00019
F16 0.00157 -0.00305 0.00157
F17 -0.00809 -0.00596 0.00401
F18 0.00002 0.00040 0.00002
F19 -0.00020 -0.00091 0.00080
F20 -0.00003 -0.00024 -0.00039
F21 -0.06997 -0.02339 -0.03457
F22 0.00189 0.00157 -0.00011
F23 -0.00026 0.00046 0.00080
F24 -0.00655 -0.00757 -0.00693
Cs1 -0.00011 -0.00003 -0.00147
Cs2 0.00844 -0.00406 -0.00626
Cs3 -0.00231 -0.00139 0.00070
Cs4 0.00043 0.00010 -0.00025
Cs5 0.00012 0.00012 -0.00088
Cs6 0.00085 0.00132 -0.00048
Cs7 0.00060 0.00080 -0.00057
Cs8 -0.00019 -0.00019 -0.00027
Po1 0.00423 -0.00267 0.00214
Po2 0.00030 0.00045 0.00003
Po3 0.00073 -0.00020 -0.00003
Po4 0.00007 -0.00014 -0.00024
Po5 0.04918 0.02394 0.02753
Po6 0.00079 -0.00055 -0.00141
Po7 0.00051 0.00042 -0.00061
Po8 -0.00026 0.00008 -0.00012

F21 moved by -0.01500 -0.00002 0.00002; energy -200136.842448
F1 -0.00114 -0.00003 -0.00144
F2 -0.01428 0.00432 -0.00606
F3 0.00088 0.00010 -0.00105
F4 0.00235 -0.01622 -0.00778
F5 -0.00046 0.00016 0.00126
F6 0.00137 0.00012 -0.00207
F7 0.00005 -0.00024 -0.00205
F8 0.00031 -0.00021 -0.00084
F9 -0.00892 -0.00208 -0.00227
F10 0.00092 -0.00490 0.00469
F11 0.00055 0.00168 -0.00063
F12 0.00131 0.00007 0.00149
F13 -0.00036 0.00003 -0.00155
F14 -0.00049 -0.00152 0.00153
F15 -0.00065 -0.00059 -0.00111
F16 -0.00175 0.00246 -0.00106
F17 0.00640 0.00559 -0.00199
F18 0.00110 0.00096 -0.00215
F19 -0.00060 0.00028 -0.00140
F20 0.00065 -0.00010 -0.00015
F21 0.06817 0.02218 0.03233
F22 -0.00165 -0.00137 0.00101
F23 0.00088 -0.00042 -0.00038
F24 0.00656 0.00762 0.00741
Cs1 -0.00018 -0.00063 0.00192
Cs2 -0.00791 0.00445 0.00509
Cs3 0.00129 0.00126 -0.00116
Cs4 0.00081 0.00018 0.00053
Cs5 0.00003 0.00094 0.00073
Cs6 -0.00123 -0.00142 0.00126
Cs7 -0.00036 -0.00147 0.00112
Cs8 0.00032 -0.00009 0.00045
Po1 -0.00228 0.00302 -0.00669
Po2 -0.00104 -0.00094 0.00483
Po3 -0.00096 -0.00026 -0.00016
Po4 0.00019 0.00013 0.00034
Po5 -0.04748 -0.02281 -0.02989
Po6 -0.00208 0.00043 0.00541
Po7 -0.00007 -0.00057 -0.00001
Po8 -0.00027 -0.00009 0.00051

F21 moved by -0.00414 0.01442 0.00000; energy -200136.842590
F1 -0.00062 -0.00001 -0.00038
F2 0.01349 -0.00178 0.00783
F3 0.00039 0.00080 0.00090
F4 -0.00068 0.00504 0.00214
F5 -0.00067 0.00090 0.00078
F6 0.00071 0.00010 -0.00049
F7 -0.00067 -0.00066 0.00008
F8 0.00029 -0.00057 -0.00039
F9 0.00058 -0.00401 -0.00442
F10 -0.00024 0.00083 0.00184
F11 0.00097 0.00203 0.00035
F12 -0.00198 0.00256 -0.00157
F13 -0.00030 0.00010 -0.00036
F14 0.00001 0.00105 0.00018
F15 -0.00024 -0.00031 0.00005
F16 -0.00512 0.00494 -0.00334
F17 -0.00500 -0.00341 0.00295
F18 0.00018 0.00043 -0.00035
F19 -0.00088 0.00048 -0.00109
F20 0.00069 0.00015 0.00091
F21 -0.00336 -0.05213 -0.03782
F22 0.00035 0.00167 -0.00135
F23 0.00102 -0.00091 0.00075
F24 -0.00028 0.01299 0.01019
Cs1 0.00006 -0.00026 -0.00102
Cs2 -0.00393 0.00344 0.00261
Cs3 -0.00087 -0.00191 0.00049
Cs4 0.00073 -0.00006 -0.00050
Cs5 0.00011 0.00040 -0.00029
Cs6 -0.00202 0.00461 -0.00144
Cs7 -0.00246 0.00142 0.00241
Cs8 0.00020 0.00013 -0.00020
Po1 0.00338 -0.01184 0.00137
Po2 -0.00086 -0.00219 0.00066
Po3 0.00031 -0.00035 -0.00053
Po4 0.00022 -0.00004 -0.00017
Po5 0.00761 0.03476 0.01920
Po6 -0.00116 0.00122 0.00007
Po7 0.00020 0.00029 -0.00006
Po8 -0.00015 0.00011 0.00000

F21 moved by 0.00414 -0.01442 0.00000; energy -200136.842588
F1 -0.00112 0.00005 -0.00116
F2 -0.01243 0.00164 -0.00664
F3 0.00034 -0.00004 -0.00167
F4 0.00109 -0.00475 -0.00014
F5 -0.00128 -0.00085 0.00177
F6 0.00121 0.00009 -0.00185
F7 -0.00020 0.00060 -0.00033
F8 0.00011 0.00012 -0.00032
F9 0.00064 0.00372 0.00441
F10 -0.00076 -0.00093 -0.00103
F11 -0.00006 -0.00119 -0.00052
F12 0.00115 -0.00338 0.00111
F13 -0.00036 0.00006 -0.00145
F14 0.00095 0.00027 0.00118
F15 -0.00072 -0.00068 -0.00098
F16 0.00506 -0.00561 0.00391
F17 0.00333 0.00313 -0.00096
F18 0.00095 0.00093 -0.00180
F19 0.00007 -0.00110 0.00046
F20 -0.00008 -0.00050 -0.00148
F21 0.00228 0.05187 0.03726
F22 -0.00008 -0.00146 0.00226
F23 -0.00040 0.00096 -0.00036
F24 0.00017 -0.01251 -0.00925
Cs1 -0.00035 -0.00041 0.00149
Cs2 0.00446 -0.00293 -0.00371
Cs3 -0.00012 0.00181 -0.00096
Cs4 0.00051 0.00034 0.00078
Cs5 0.00003 0.00068 0.00016
Cs6 0.00154 -0.00444 0.00199
Cs7 0.00309 -0.00205 -0.00210
Cs8 -0.00007 -0.00042 0.00039
Po1 -0.00163 0.01226 -0.00606
Po2 0.00013 0.00171 0.00427
Po3 -0.00054 -0.00010 0.00033
Po4 0.00004 0.00003 0.00027
Po5 -0.00668 -0.03505 -0.02308
Po6 -0.00011 -0.00134 0.00397
Po7 0.00025 -0.00044 -0.00056
Po8 -0.00039 -0.00012 0.00041

F21 moved by -0.00336 -0.00319 0.01427; energy -200136.842600
F1 0.00029 0.00006 0.00108
F2 0.01008 -0.00353 0.00819
F3 0.00017 0.00102 0.00127
F4 -0.00200 0.01103 0.00775
F5 -0.00132 0.00013 0.00160
F6 -0.00052 0.00020 0.00154
F7 -0.00093 0.00035 0.00220
F8 0.00020 -0.00039 0.00073
F9 -0.00136 -0.00465 -0.01080
F10 -0.00179 0.00648 -0.00877
F11 0.00109 0.00030 0.00265
F12 -0.00198 -0.00026 -0.00464
F13 -0.00011 0.00006 0.00094
F14 0.00001 0.00027 0.00028
F15 0.00025 0.00000 0.00130
F16 0.00175 -0.00272 -0.00001
F17 -0.00007 0.00080 0.00322
F18 -0.00094 -0.00012 0.00182
F19 0.00003 -0.00130 0.00163
F20 0.00029 0.00003 0.00133
F21 -0.01224 -0.02870 -0.05944
F22 0.00030 0.00129 -0.00277
F23 0.00108 0.00050 0.00368
F24 -0.00224 0.00595 -0.00047
Cs1 -0.00006 -0.00023 -0.00233
Cs2 -0.00333 0.00189 0.00509
Cs3 -0.00148 -0.00071 0.00091
Cs4 0.00062 -0.00002 -0.00127
Cs5 0.00018 0.00036 -0.00167
Cs6 0.00015 -0.00057 0.00253
Cs7 -0.00582 -0.00108 0.00597
Cs8 -0.00001 -0.00001 -0.00129
Po1 0.00378 -0.00261 0.00538
Po2 -0.00070 -0.00031 -0.00487
Po3 0.00090 -0.00044 -0.00063
Po4 0.00064 0.00004 -0.00049
Po5 0.01503 0.01663 0.04681
Po6 -0.00096 -0.00074 -0.00674
Po7 0.00067 0.00073 -0.00110
Po8 0.00033 0.00026 -0.00059

F21 moved by 0.00336 0.00319 -0.01427; energy -200136.842601
F1 -0.00204 -0.00002 -0.00264
F2 -0.00913 0.00333 -0.00700
F3 0.00056 -0.00026 -0.00204
F4 0.00237 -0.01062 -0.00565
F5 -0.00062 -0.00008 0.00093
F6 0.00245 -0.00001 -0.00389
F7 0.00006 -0.00040 -0.00245
F8 0.00020 -0.00006 -0.00144
F9 0.00266 0.00428 0.01080
F10 0.00073 -0.00641 0.00945
F11 -0.00018 0.00053 -0.00283
F12 0.00111 -0.00053 0.00418
F13 -0.00054 0.00009 -0.00276
F14 0.00092 0.00104 0.00107
F15 -0.00122 -0.00099 -0.00223
F16 -0.00190 0.00215 0.00049
F17 -0.00146 -0.00099 -0.00115
F18 0.00207 0.00148 -0.00398
F19 -0.00083 0.00069 -0.00225
F20 0.00032 -0.00038 -0.00189
F21 0.01085 0.02792 0.05892
F22 -0.00005 -0.00108 0.00370
F23 -0.00047 -0.00046 -0.00332
F24 0.00225 -0.00590 0.00095
Cs1 -0.00023 -0.00043 0.00280
Cs2 0.00386 -0.00144 -0.00615
Cs3 0.00046 0.00059 -0.00137
Cs4 0.00061 0.00030 0.00155
Cs5 -0.00004 0.00071 0.00155
Cs6 -0.00058 0.00062 -0.00186
Cs7 0.00609 0.00042 -0.00552
Cs8 0.00014 -0.00028 0.00149
Po1 -0.00190 0.00297 -0.01005
Po2 -0.00003 -0.00018 0.00980
Po3 -0.00113 -0.00003 0.00044
Po4 -0.00039 -0.00004 0.00059
Po5 -0.01357 -0.01603 -0.05056
Po6 -0.00030 0.00064 0.01084
Po7 -0.00023 -0.00087 0.00048
Po8 -0.00087 -0.00028 0.00099

F22 moved by 0.01500 0.00002 -0.00002; energy -200136.842383
F1 -0.00087 0.00005 -0.00110
F2 -0.00116 0.00025 0.00114
F3 0.00102 0.00046 -0.00091
F4 -0.00453 0.00776 -0.00144
F5 0.01393 -0.00144 -0.01448
F6 0.00157 -0.00018 -0.00208
F7 0.00026 0.00020 -0.00098
F8 0.00031 -0.00017 -0.00054
F9 -0.00173 -0.00028 0.00101
F10 -0.00456 -0.00344 0.00342
F11 -0.00010 0.00059 -0.00037
F12 0.00507 0.00227 -0.00112
F13 -0.00032 0.00023 -0.00129
F14 -0.00806 -0.00363 0.00665
F15 -0.00056 -0.00060 -0.00081
F16 0.00628 -0.00398 -0.00789
F17 -0.00039 -0.00040 0.00182
F18 0.00089 0.00103 -0.00187
F19 0.00016 -0.00010 -0.00099
F20 0.00039 0.00002 -0.00018
F21 0.00148 0.00079 0.00068
F22 -0.07635 -0.03408 0.05758
F23 0.00046 -0.00048 0.00047
F24 0.00142 0.00656 0.00140
Cs1 -0.00005 -0.00040 0.00045
Cs2 0.00720 -0.00303 0.00442
Cs3 -0.00434 0.00178 -0.00328
Cs4 0.00081 0.00014 0.00106
Cs5 0.00060 0.00072 0.00078
Cs6 -0.00035 -0.00073 -0.00004
Cs7 0.00128 -0.00092 -0.00079
Cs8 0.00020 -0.00006 0.00049
Po1 0.06162 0.03346 -0.04322
Po2 -0.00114 -0.00061 0.00419
Po3 -0.00063 -0.00144 0.00075
Po4 0.00022 0.00001 0.00036
Po5 0.00310 -0.00109 -0.00793
Po6 -0.00180 -0.00042 0.00338
Po7 -0.00119 0.00117 0.00093
Po8 -0.00013 0.00000 0.00033

F22 moved by -0.01500 -0.00002 0.00002; energy -200136.842369
F1 -0.00087 -0.00001 -0.00043
F2 0.00227 -0.00046 0.00010
F3 -0.00029 0.00031 0.00015
F4 0.00491 -0.00725 0.00358
F5 -0.01587 0.00151 0.01692
F6 0.00035 0.00036 -0.00024
F7 -0.00113 -0.00025 0.00074
F8 0.00009 -0.00027 -0.00016
F9 0.00301 -0.00006 -0.00105
F10 0.00349 0.00357 -0.00279
F11 0.00102 0.00025 0.00023
F12 -0.00609 -0.00321 0.00080
F13 -0.00034 -0.00007 -0.00051
F14 0.00899 0.00502 -0.00539
F15 -0.00040 -0.00039 -0.00011
F16 -0.00660 0.00351 0.00864
F17 -0.00128 0.00008 0.00019
F18 0.00023 0.00032 -0.00026
F19 -0.00096 -0.00052 0.00038
F20 0.00023 -0.00036 -0.00036
F21 -0.00207 -0.00069 -0.00087
F22 0.07873 0.03587 -0.05966
F23 0.00016 0.00052 -0.00006
F24 -0.00142 -0.00648 -0.00088
Cs1 -0.00024 -0.00026 -0.00001
Cs2 -0.00709 0.00385 -0.00558
Cs3 0.00331 -0.00188 0.00279
Cs4 0.00044 0.00014 -0.00078
Cs5 -0.00045 0.00035 -0.00091
Cs6 -0.00003 0.00062 0.00083
Cs7 -0.00064 0.00038 0.00116
Cs8 -0.00007 -0.00023 -0.00031
Po1 -0.06138 -0.03512 0.04162
Po2 0.00038 0.00013 0.00068
Po3 0.00040 0.00097 -0.00095
Po4 0.00004 -0.00002 -0.00026
Po5 -0.00258 0.00076 0.00364
Po6 0.00052 0.00031 0.00063
Po7 0.00163 -0.00131 -0.00156
Po8 -0.00040 -0.00001 0.00007

F22 moved by -0.00414 0.01442 0.00000; energy -200136.842581
F1 -0.00121 0.00003 -0.00139
F2 -0.00075 0.00072 0.00087
F3 0.00017 -0.00010 -0.00146
F4 -0.00092 0.00315 0.00063
F5 0.01029 -0.00040 -0.01352
F6 0.00163 -0.00014 -0.00216
F7 0.00001 0.00020 -0.00074
F8 0.00017 0.00002 -0.00060
F9 -0.00226 0.00347 0.00211
F10 0.00228 0.01739 -0.00579
F11 0.00034 -0.00017 -0.00063
F12 0.00083 -0.00305 0.00434
F13 -0.00036 0.00007 -0.00147
F14 -0.00081 -0.00329 0.00047
F15 -0.00073 -0.00066 -0.00089
F16 -0.01042 -0.00448 0.01193
F17 0.00030 0.00045 0.00068
F18 0.00104 0.00113 -0.00214
F19 -0.00044 -0.00040 -0.00028
F20 0.00014 -0.00049 -0.00130
F21 0.00062 0.00182 0.00167
F22 -0.01169 -0.05575 0.02635
F23 -0.00032 0.00075 -0.00090
F24 0.00058 0.00415 0.00047
Cs1 -0.00011 -0.00043 0.00036
Cs2 -0.00259 0.00290 -0.00296
Cs3 0.00039 -0.00072 0.00032
Cs4 0.00058 0.00037 0.00068
Cs5 0.00038 0.00066 0.00083
Cs6 -0.00071 -0.00098 -0.00046
Cs7 0.00097 0.00226 0.00077
Cs8 0.00004 -0.00039 0.00055
Po1 0.01244 0.04298 -0.02495
Po2 -0.00023 0.00090 0.00464
Po3 -0.00043 -0.00111 0.00033
Po4 0.00003 -0.00002 0.00050
Po5 0.00203 -0.01114 -0.00226
Po6 -0.00029 -0.00062 0.00489
Po7 -0.00058 0.00100 0.00017
Po8 -0.00040 -0.00010 0.00036

F22 moved by 0.00414 -0.01442 0.00000; energy -200136.842580
F1 -0.00053 0.00001 -0.00016
F2 0.00188 -0.00091 0.00039
F3 0.00055 0.00086 0.00069
F4 0.00122 -0.00246 0.00147
F5 -0.01212 0.00039 0.01594
F6 0.00030 0.00032 -0.00018
F7 -0.00087 -0.00025 0.00050
F8 0.00023 -0.00046 -0.00011
F9 0.00351 -0.00376 -0.00210
F10 -0.00342 -0.01811 0.00665
F11 0.00057 0.00100 0.00048
F12 -0.00164 0.00225 -0.00481
F13 -0.00029 0.00009 -0.00034
F14 0.00173 0.00461 0.00079
F15 -0.00023 -0.00033 -0.00004
F16 0.01006 0.00394 -0.01127
F17 -0.00201 -0.00080 0.00139
F18 0.00009 0.00023 -0.00001
F19 -0.00037 -0.00022 -0.00033
F20 0.00047 0.00014 0.00074
F21 -0.00123 -0.00171 -0.00185
F22 0.01255 0.05597 -0.02579
F23 0.00093 -0.00071 0.00129
F24 -0.00060 -0.00399 0.00007
Cs1 -0.00017 -0.00023 0.00008
Cs2 0.00278 -0.00220 0.00193
Cs3 -0.00142 0.00056 -0.00077
Cs4 0.00066 -0.00009 -0.00040
Cs5 -0.00024 0.00041 -0.00095
Cs6 0.00035 0.00086 0.00125
Cs7 -0.00029 -0.00274 -0.00035
Cs8 0.00008 0.00010 -0.00036
Po1 -0.01098 -0.04233 0.02071
Po2 -0.00050 -0.00137 0.00026
Po3 0.00020 0.00064 -0.00053
Po4 0.00023 0.00001 -0.00040
Po5 -0.00139 0.01081 -0.00229
Po6 -0.00098 0.00050 -0.00084
Po7 0.00102 -0.00113 -0.00079
Po8 -0.00013 0.00008 0.00004

F22 moved by -0.00336 -0.00319 0.01427; energy -200136.841805
F1 -0.00001 -0.00004 0.00119
F2 0.00137 -0.00043 -0.00027
F3 -0.00005 0.00086 0.00208
F4 0.00513 -0.00893 0.00272
F5 -0.02203 0.00256 0.02868
F6 -0.00110 0.00064 0.00221
F7 -0.00177 -0.00040 0.00185
F8 0.00015 -0.00048 0.00053
F9 0.00405 -0.00243 -0.00461
F10 0.00172 -0.00144 -0.00479
F11 0.00257 0.00101 0.00298
F12 -0.00388 0.00309 -0.01326
F13 -0.00008 -0.00041 0.00114
F14 0.00191 0.00011 0.01070
F15 0.00035 0.00022 0.00130
F16 -0.00639 0.00591 0.00177
F17 -0.00082 0.00024 0.00007
F18 -0.00090 -0.00045 0.00214
F19 -0.00109 -0.00057 0.00100
F20 0.00051 -0.00010 0.00168
F21 -0.00155 -0.00249 -0.00449
F22 0.08372 0.06654 -0.12915
F23 0.00156 -0.00049 0.00260
F24 -0.00108 -0.01111 -0.00193
Cs1 -0.00014 -0.00028 -0.00094
Cs2 -0.00070 0.00068 0.00170
Cs3 0.00140 -0.00027 0.00314
Cs4 0.00062 0.00002 -0.00263
Cs5 -0.00040 0.00057 -0.00314
Cs6 -0.00086 -0.00058 0.00179
Cs7 0.00239 0.00378 0.00619
Cs8 0.00001 -0.00002 -0.00151
Po1 -0.06212 -0.06085 0.09623
Po2 -0.00079 -0.00114 -0.00594
Po3 0.00066 0.00161 -0.00126
Po4 0.00061 0.00014 -0.00089
Po5 -0.00511 0.00567 0.00938
Po6 -0.00049 0.00106 -0.00578
Po7 0.00248 -0.00197 -0.00196
Po8 0.00016 0.00015 -0.00053

F22 moved by 0.00336 0.00319 -0.01427; energy -200136.841838
F1 -0.00173 0.00008 -0.00272
F2 -0.00022 0.00022 0.00150
F3 0.00078 -0.00010 -0.00285
F4 -0.00471 0.00944 -0.00059
F5 0.01980 -0.00242 -0.02571
F6 0.00302 -0.00045 -0.00455
F7 0.00091 0.00035 -0.00209
F8 0.00025 0.00004 -0.00124
F9 -0.00274 0.00210 0.00459
F10 -0.00274 0.00160 0.00538
F11 -0.00167 -0.00018 -0.00313
F12 0.00306 -0.00380 0.01263
F13 -0.00057 0.00057 -0.00294
F14 -0.00099 0.00114 -0.00894
F15 -0.00132 -0.00121 -0.00223
F16 0.00612 -0.00639 -0.00129
F17 -0.00085 -0.00057 0.00192
F18 0.00203 0.00181 -0.00429
F19 0.00028 -0.00006 -0.00160
F20 0.00010 -0.00024 -0.00222
F21 0.00094 0.00258 0.00431
F22 -0.07704 -0.06162 0.12315
F23 -0.00094 0.00054 -0.00220
F24 0.00104 0.01099 0.00242
Cs1 -0.00015 -0.00039 0.00140
Cs2 0.00092 0.00002 -0.00271
Cs3 -0.00236 0.00011 -0.00355
Cs4 0.00062 0.00026 0.00292
Cs5 0.00054 0.00050 0.00300
Cs6 0.00050 0.00047 -0.00103
Cs7 -0.00176 -0.00431 -0.00587
Cs8 0.00012 -0.00027 0.00169
Po1 0.05790 0.05624 -0.09445
Po2 0.00005 0.00067 0.01082
Po3 -0.00088 -0.00205 0.00105
Po4 -0.00036 -0.00015 0.00099
Po5 0.00554 -0.00598 -0.01364
Po6 -0.00079 -0.00118 0.00980
Po7 -0.00201 0.00178 0.00132
Po8 -0.00070 -0.00016 0.00093

F23 moved by 0.01500 0.00002 -0.00002; energy -200136.842371
F1 0.01856 -0.00324 0.00857
F2 0.00086 -0.00008 0.00134
F3 -0.00128 0.00400 -0.00289
F4 0.00018 0.00057 0.00187
F5 -0.00147 -0.00009 0.00237
F6 0.00061 -0.00034 -0.00120
F7 0.00674 0.00112 0.00085
F8 0.00554 -0.00572 0.00671
F9 0.00012 0.00023 0.00212
F10 -0.00097 0.00003 0.00110
F11 -0.00129 -0.00020 -0.00195
F12 -0.00051 -0.00171 0.00036
F13 -0.00295 0.01146 0.00249
F14 0.00073 0.00075 0.00144
F15 0.00056 0.00141 -0.00149
F16 -0.00011 -0.00051 0.00077
F17 -0.00142 -0.00057 0.00220
F18 -0.00849 -0.00464 0.00321
F19 0.00142 0.00093 -0.00076
F20 -0.00370 -0.00615 -0.00474
F21 -0.00087 0.00062 0.00070
F22 0.00028 -0.00050 0.00165
F23 -0.07836 -0.01923 -0.05100
F24 -0.00050 0.00018 0.00023
Cs1 -0.00015 -0.00054 -0.00042
Cs2 0.00125 0.00106 -0.00098
Cs3 -0.00071 -0.00011 -0.00071
Cs4 -0.00093 -0.00126 0.00122
Cs5 0.00024 0.00061 -0.00208
Cs6 0.00735 -0.00391 -0.00434
Cs7 0.00001 -0.00036 -0.00028
Cs8 0.00037 0.00079 -0.00051
Po1 0.00141 0.00101 -0.00514
Po2 0.00430 -0.00131 0.00769
Po3 -0.00014 -0.00036 -0.00044
Po4 0.00099 -0.00010 0.00016
Po5 0.00194 -0.00078 -0.00602
Po6 0.05000 0.02618 0.03890
Po7 0.00028 0.00005 -0.00068
Po8 0.00015 0.00070 -0.00032

F23 moved by -0.01500 -0.00002 0.00002; energy -200136.842352
F1 -0.02022 0.00327 -0.01000
F2 0.00027 -0.00012 -0.00009
F3 0.00200 -0.00318 0.00213
F4 0.00019 -0.00002 0.00026
F5 -0.00047 0.00014 0.00016
F6 0.00131 0.00053 -0.00112
F7 -0.00779 -0.00132 -0.00127
F8 -0.00521 0.00536 -0.00763
F9 0.00116 -0.00055 -0.00214
F10 -0.00009 -0.00003 -0.00042
F11 0.00221 0.00102 0.00181
F12 -0.00036 0.00092 -0.00086
F13 0.00229 -0.01133 -0.00429
F14 0.00020 0.00057 -0.00010
F15 -0.00150 -0.00235 0.00057
F16 -0.00006 -0.00006 -0.00030
F17 -0.00026 0.00023 -0.00017
F18 0.00964 0.00605 -0.00538
F19 -0.00220 -0.00153 0.00016
F20 0.00429 0.00581 0.00422
F21 0.00026 -0.00053 -0.00092
F22 -0.00003 0.00072 -0.00076
F23 0.08083 0.02050 0.05459
F24 0.00047 -0.00014 0.00029
Cs1 -0.00013 -0.00012 0.00086
Cs2 -0.00091 -0.00044 0.00012
Cs3 -0.00031 -0.00002 0.00026
Cs4 0.00217 0.00154 -0.00095
Cs5 -0.00009 0.00045 0.00194
Cs6 -0.00791 0.00404 0.00540
Cs7 0.00057 -0.00024 0.00062
Cs8 0.00008 -0.00101 0.00048
Po1 0.00048 -0.00069 0.00056
Po2 -0.00507 0.00077 -0.00287
Po3 -0.00008 -0.00010 0.00024
Po4 -0.00072 0.00010 -0.00006
Po5 -0.00139 0.00049 0.00168
Po6 -0.05311 -0.02783 -0.03780
Po7 0.00016 -0.00020 0.00006
Po8 -0.00068 -0.00072 0.00071

F23 moved by -0.00414 0.01442 0.00000; energy -200136.842606
F1 0.01060 -0.00075 0.00624
F2 0.00077 -0.00012 0.00090
F3 0.00054 0.00137 0.00091
F4 0.00018 0.00040 0.00145
F5 -0.00102 0.00005 0.00157
F6 0.00088 0.00071 -0.00111
F7 -0.00027 -0.00307 -0.00380
F8 -0.01113 -0.00233 -0.01297
F9 0.00056 -0.00089 -0.00014
F10 -0.00037 -0.00003 0.00145
F11 -0.00124 0.00334 -0.00144
F12 0.00010 0.00131 0.00014
F13 -0.00090 0.00276 -0.00055
F14 0.00059 0.00077 0.00096
F15 -0.00034 -0.00001 -0.00039
F16 -0.00012 -0.00002 0.00006
F17 -0.00113 -0.00038 0.00156
F18 -0.00267 -0.00176 0.00038
F19 -0.00007 0.00150 -0.00227
F20 0.00064 0.00933 0.00515
F21 0.00028 -0.00092 0.00009
F22 -0.00039 0.00087 -0.00037
F23 0.00334 -0.04784 -0.02097
F24 0.00041 -0.00005 0.00124
Cs1 -0.00011 -0.00042 0.00009
Cs2 -0.00238 0.00680 -0.00382
Cs3 -0.00042 -0.00025 -0.00072
Cs4 0.00038 -0.00140 0.00066
Cs5 0.00026 0.00058 -0.00092
Cs6 -0.00434 0.00288 0.00348
Cs7 0.00045 -0.00001 -0.00001
Cs8 -0.00184 0.00120 0.00182
Po1 0.00053 -0.00168 -0.00290
Po2 -0.00032 -0.00985 0.00483
Po3 -0.00004 -0.00028 -0.00028
Po4 0.00043 -0.00005 -0.00021
Po5 -0.00041 0.00110 -0.00376
Po6 0.00861 0.03693 0.02362
Po7 0.00029 0.00004 -0.00045
Po8 -0.00034 0.00018 0.00050

F23 moved by 0.00414 -0.01442 0.00000; energy -200136.842609
F1 -0.01215 0.00071 -0.00765
F2 0.00037 -0.00008 0.00037
F3 0.00014 -0.00056 -0.00175
F4 0.00018 0.00015 0.00070
F5 -0.00094 0.00001 0.00099
F6 0.00103 -0.00053 -0.00123
F7 -0.00055 0.00298 0.00353
F8 0.01128 0.00197 0.01200
F9 0.00072 0.00058 0.00013
F10 -0.00069 0.00002 -0.00075
F11 0.00211 -0.00248 0.00125
F12 -0.00097 -0.00210 -0.00061
F13 0.00019 -0.00242 -0.00120
F14 0.00035 0.00055 0.00040
F15 -0.00064 -0.00099 -0.00055
F16 -0.00005 -0.00055 0.00042
F17 -0.00057 0.00004 0.00049
F18 0.00373 0.00307 -0.00247
F19 -0.00074 -0.00211 0.00164
F20 0.00003 -0.00996 -0.00592
F21 -0.00088 0.00102 -0.00027
F22 0.00066 -0.00066 0.00129
F23 -0.00247 0.04774 0.02110
F24 -0.00043 0.00008 -0.00070
Cs1 -0.00017 -0.00025 0.00034
Cs2 0.00286 -0.00650 0.00326
Cs3 -0.00061 0.00012 0.00026
Cs4 0.00083 0.00166 -0.00037
Cs5 -0.00011 0.00049 0.00074
Cs6 0.00379 -0.00286 -0.00247
Cs7 0.00013 -0.00059 0.00034
Cs8 0.00191 -0.00146 -0.00160
Po1 0.00135 0.00200 -0.00177
Po2 -0.00028 0.00933 0.00016
Po3 -0.00018 -0.00018 0.00007
Po4 -0.00016 0.00004 0.00031
Po5 0.00094 -0.00139 -0.00064
Po6 -0.00998 -0.03654 -0.01958
Po7 0.00016 -0.00019 -0.00018
Po8 -0.00019 -0.00018 -0.00011

F23 moved by -0.00336 -0.00319 0.01427; energy -200136.842539
F1 0.01212 -0.00224 0.01003
F2 0.00165 -0.00016 0.00244
F3 -0.00075 0.00400 -0.00610
F4 0.00024 0.00090 0.00305
F5 -0.00245 -0.00010 0.00402
F6 0.00074 -0.00010 -0.00092
F7 -0.00068 -0.00354 -0.01191
F8 0.00746 -0.00326 0.00267
F9 0.00024 0.00045 0.00241
F10 -0.00054 0.00003 0.00197
F11 -0.00104 0.00058 -0.00451
F12 0.00024 -0.00043 0.00260
F13 -0.00253 0.00767 0.00139
F14 0.00134 0.00110 0.00248
F15 -0.00091 -0.00143 -0.00083
F16 -0.00010 -0.00041 0.00133
F17 -0.00226 -0.00116 0.00394
F18 0.00066 0.00119 0.00081
F19 -0.00037 0.00054 -0.00359
F20 -0.00071 0.00351 -0.00145
F21 0.00030 0.00081 0.00345
F22 0.00046 -0.00090 0.00253
F23 -0.02726 -0.01856 -0.06937
F24 -0.00013 0.00013 0.00180
Cs1 -0.00006 -0.00033 -0.00130
Cs2 0.00125 -0.00223 0.00297
Cs3 -0.00055 -0.00021 -0.00165
Cs4 -0.00027 -0.00053 0.00138
Cs5 0.00030 0.00046 -0.00279
Cs6 -0.00305 0.00119 0.00571
Cs7 0.00021 -0.00020 -0.00124
Cs8 -0.00651 -0.00085 0.00596
Po1 0.00054 0.00047 -0.00958
Po2 0.00230 -0.00193 0.01082
Po3 0.00044 -0.00021 -0.00069
Po4 0.00104 -0.00023 -0.00027
Po5 0.00013 -0.00112 -0.01133
Po6 0.01738 0.01605 0.05554
Po7 0.00083 0.00026 -0.00112
Po8 0.00026 0.00081 -0.00063

F23 moved by 0.00336 0.00319 -0.01427; energy -200136.842535
F1 -0.01369 0.00229 -0.01154
F2 -0.00050 -0.00004 -0.00118
F3 0.00148 -0.00327 0.00532
F4 0.00012 -0.00035 -0.00090
F5 0.00049 0.00016 -0.00146
F6 0.00117 0.00029 -0.00139
F7 -0.00024 0.00352 0.01168
F8 -0.00723 0.00284 -0.00340
F9 0.00104 -0.00076 -0.00242
F10 -0.00051 -0.00003 -0.00127
F11 0.00195 0.00025 0.00432
F12 -0.00110 -0.00036 -0.00307
F13 0.00186 -0.00741 -0.00317
F14 -0.00040 0.00022 -0.00112
F15 -0.00006 0.00046 -0.00010
F16 -0.00008 -0.00016 -0.00084
F17 0.00056 0.00082 -0.00188
F18 0.00027 0.00005 -0.00295
F19 -0.00043 -0.00115 0.00295
F20 0.00130 -0.00382 0.00093
F21 -0.00090 -0.00071 -0.00360
F22 -0.00020 0.00111 -0.00161
F23 0.02921 0.01950 0.07040
F24 0.00010 -0.00009 -0.00127
Cs1 -0.00023 -0.00033 0.00173
Cs2 -0.00083 0.00266 -0.00370
Cs3 -0.00048 0.00008 0.00119
Cs4 0.00150 0.00080 -0.00110
Cs5 -0.00015 0.00061 0.00262
Cs6 0.00252 -0.00115 -0.00477
Cs7 0.00037 -0.00040 0.00157
Cs8 0.00696 0.00063 -0.00591
Po1 0.00135 -0.00015 0.00493
Po2 -0.00304 0.00139 -0.00587
Po3 -0.00065 -0.00025 0.00049
Po4 -0.00077 0.00023 0.00036
Po5 0.00039 0.00081 0.00689
Po6 -0.02001 -0.01706 -0.05238
Po7 -0.00038 -0.00041 0.00048
Po8 -0.00078 -0.00082 0.00103

F24 moved by 0.01500 0.00002 -0.00002; energy -200136.842293
F1 -0.00090 0.00004 -0.00067
F2 0.01824 0.00188 0.01364
F3 0.00030 0.00035 -0.00056
F4 0.01116 0.00613 0.01026
F5 -0.00392 -0.00373 0.00083
F6 0.00116 -0.00001 -0.00108
F7 -0.00030 0.00020 -0.00004
F8 0.00021 -0.00010 -0.00024
F9 0.01416 -0.00143 -0.01376
F10 0.01685 0.00710 -0.00605
F11 0.00038 -0.00009 0.00003
F12 -0.00421 -0.00750 0.00032
F13 -0.00032 0.00014 -0.00074
F14 0.00294 0.00166 0.00081
F15 -0.00054 -0.00051 -0.00011
F16 -0.00015 -0.00312 0.00033
F17 -0.00806 -0.00167 0.00654
F18 0.00100 0.00107 -0.00139
F19 -0.00027 -0.00051 0.00000
F20 0.00028 -0.00016 -0.00052
F21 -0.00693 -0.00201 -0.00446
F22 0.00151 0.00111 -0.00007
F23 -0.00018 0.00032 0.00003
F24 -0.08951 0.01116 -0.00337
Cs1 -0.00008 -0.00020 -0.00203
Cs2 0.00056 0.00182 0.00099
Cs3 -0.00627 -0.00017 0.00056
Cs4 0.00064 0.00018 0.00032
Cs5 0.00023 0.00027 -0.00070
Cs6 0.00148 -0.00045 -0.00202
Cs7 -0.00304 -0.00155 0.00045
Cs8 0.00005 -0.00017 0.00027
Po1 0.01983 0.00769 -0.00105
Po2 -0.00048 0.00017 0.00203
Po3 0.00228 -0.00039 0.00198
Po4 -0.00045 -0.00031 -0.00049
Po5 0.03337 -0.01739 -0.00067
Po6 -0.00058 -0.00060 0.00227
Po7 0.00050 0.00098 -0.00106
Po8 -0.00096 -0.00022 -0.00058

F24 moved by -0.01500 -0.00002 0.00002; energy -200136.842317
F1 -0.00084 0.00000 -0.00086
F2 -0.01691 -0.00202 -0.01220
F3 0.00043 0.00041 -0.00020
F4 -0.01051 -0.00544 -0.00779
F5 0.00202 0.00375 0.00168
F6 0.00076 0.00020 -0.00124
F7 -0.00057 -0.00025 -0.00019
F8 0.00019 -0.00034 -0.00046
F9 -0.01275 0.00112 0.01354
F10 -0.01728 -0.00687 0.00639
F11 0.00053 0.00092 -0.00017
F12 0.00341 0.00665 -0.00083
F13 -0.00033 0.00002 -0.00105
F14 -0.00213 -0.00039 0.00046
F15 -0.00043 -0.00048 -0.00080
F16 0.00003 0.00237 0.00014
F17 0.00626 0.00141 -0.00452
F18 0.00012 0.00029 -0.00074
F19 -0.00052 -0.00011 -0.00060
F20 0.00033 -0.00018 -0.00002
F21 0.00618 0.00222 0.00427
F22 -0.00133 -0.00094 0.00105
F23 0.00079 -0.00027 0.00037
F24 0.08475 -0.00975 0.00358
Cs1 -0.00019 -0.00046 0.00245
Cs2 -0.00022 -0.00117 -0.00187
Cs3 0.00510 0.00008 -0.00101
Cs4 0.00060 0.00010 -0.00005
Cs5 -0.00008 0.00080 0.00056
Cs6 -0.00187 0.00034 0.00278
Cs7 0.00354 0.00091 -0.00011
Cs8 0.00007 -0.00012 -0.00009
Po1 -0.01761 -0.00656 -0.00347
Po2 -0.00026 -0.00065 0.00281
Po3 -0.00253 -0.00008 -0.00215
Po4 0.00071 0.00031 0.00059
Po5 -0.02914 0.01464 -0.00339
Po6 -0.00068 0.00048 0.00172
Po7 -0.00007 -0.00112 0.00045
Po8 0.00044 0.00020 0.00098

F24 moved by -0.00414 0.01442 0.00000; energy -200136.842517
F1 -0.00087 0.00001 -0.00056
F2 -0.01570 -0.00154 -0.01343
F3 0.00041 0.00048 -0.00035
F4 0.00385 -0.00792 0.00126
F5 -0.00245 0.00462 0.00734
F6 0.00072 0.00040 -0.00124
F7 -0.00060 -0.00019 0.00002
F8 0.00021 -0.00033 -0.00038
F9 -0.01120 0.00150 0.01383
F10 0.00326 -0.00850 0.00039
F11 0.00032 0.00060 -0.00028
F12 -0.00078 0.01002 -0.00512
F13 -0.00030 0.00004 -0.00101
F14 0.00901 0.00616 0.00863
F15 -0.00047 -0.00051 -0.00079
F16 -0.00603 0.01584 0.00085
F17 -0.00095 0.00532 -0.00689
F18 0.00061 0.00027 -0.00086
F19 -0.00038 -0.00028 -0.00057
F20 0.00038 -0.00009 -0.00026
F21 -0.00569 0.01111 0.00762
F22 0.00604 0.00572 -0.00787
F23 0.00060 -0.00008 0.00039
F24 0.03290 -0.05151 0.00032
Cs1 -0.00024 -0.00019 0.00218
Cs2 0.00063 -0.00264 -0.00091
Cs3 0.00257 0.00252 -0.00099
Cs4 0.00063 0.00006 0.00020
Cs5 -0.00007 0.00071 -0.00139
Cs6 -0.00093 0.00259 0.00148
Cs7 0.00027 -0.00109 0.00043
Cs8 0.00009 -0.00006 -0.00003
Po1 -0.01642 -0.02212 -0.00537
Po2 -0.00026 -0.00054 0.00305
Po3 -0.00095 0.00153 -0.00099
Po4 0.00021 0.00017 -0.00018
Po5 0.00163 0.02996 -0.00064
Po6 -0.00076 0.00016 0.00153
Po7 0.00087 -0.00224 -0.00006
Po8 -0.00013 -0.00001 0.00065

F24 moved by 0.00414 -0.01442 0.00000; energy -200136.842507
F1 -0.00087 0.00004 -0.00097
F2 0.01701 0.00135 0.01486
F3 0.00032 0.00028 -0.00041
F4 -0.00371 0.00838 0.00076
F5 0.00048 -0.00445 -0.00465
F6 0.00119 -0.00021 -0.00108
F7 -0.00027 0.00014 -0.00025
F8 0.00019 -0.00012 -0.00031
F9 0.01260 -0.00183 -0.01402
F10 -0.00459 0.00841 0.00034
F11 0.00059 0.00022 0.00013
F12 -0.00013 -0.01050 0.00441
F13 -0.00035 0.00012 -0.00079
F14 -0.00790 -0.00477 -0.00712
F15 -0.00049 -0.00048 -0.00012
F16 0.00577 -0.01624 -0.00036
F17 -0.00064 -0.00576 0.00905
F18 0.00052 0.00109 -0.00128
F19 -0.00042 -0.00035 -0.00002
F20 0.00023 -0.00025 -0.00029
F21 0.00530 -0.01137 -0.00809
F22 -0.00568 -0.00544 0.00860
F23 0.00002 0.00013 0.00002
F24 -0.03537 0.05277 0.00025
Cs1 -0.00004 -0.00049 -0.00175
Cs2 -0.00029 0.00326 0.00007
Cs3 -0.00370 -0.00256 0.00055
Cs4 0.00061 0.00022 0.00007
Cs5 0.00021 0.00037 0.00122
Cs6 0.00057 -0.00267 -0.00074
Cs7 0.00016 0.00030 -0.00008
Cs8 0.00004 -0.00022 0.00021
Po1 0.01817 0.02284 0.00078
Po2 -0.00048 0.00007 0.00181
Po3 0.00074 -0.00198 0.00084
Po4 0.00004 -0.00017 0.00027
Po5 0.00146 -0.03193 -0.00354
Po6 -0.00050 -0.00029 0.00247
Po7 -0.00040 0.00209 -0.00059
Po8 -0.00040 -0.00001 -0.00026

F24 moved by -0.00336 -0.00319 0.01427; energy -200136.842639
F1 -0.00026 0.00008 0.00010
F2 -0.00256 -0.00080 -0.00149
F3 0.00019 0.00040 0.00036
F4 0.00944 0.00304 0.00115
F5 0.00143 0.00402 -0.00030
F6 -0.00012 0.00011 0.00055
F7 -0.00090 0.00078 0.00151
F8 0.00002 0.00000 0.00062
F9 0.00276 -0.00030 -0.00288
F10 -0.01860 -0.00238 0.00064
F11 0.00091 -0.00047 0.00170
F12 -0.00054 -0.00656 -0.00063
F13 -0.00020 -0.00013 0.00011
F14 -0.00309 -0.00090 -0.00239
F15 -0.00002 -0.00020 0.00044
F16 0.00110 -0.00322 -0.00057
F17 0.00602 -0.00502 0.00152
F18 -0.00101 -0.00007 0.00114
F19 -0.00020 -0.00139 0.00150
F20 0.00006 -0.00041 0.00055
F21 -0.00404 0.00579 -0.00116
F22 -0.00051 -0.00091 0.00065
F23 0.00036 0.00090 0.00195
F24 0.01378 0.00753 -0.03995
Cs1 -0.00025 -0.00022 -0.00005
Cs2 0.00050 0.00063 -0.00112
Cs3 0.00012 -0.00054 0.00220
Cs4 0.00051 0.00017 -0.00085
Cs5 0.00003 0.00032 0.00001
Cs6 -0.00072 -0.00032 0.00163
Cs7 0.00073 -0.00015 0.00183
Cs8 -0.00021 -0.00030 -0.00090
Po1 0.00081 0.00364 0.01390
Po2 -0.00021 0.00092 -0.00236
Po3 -0.00125 -0.00077 -0.00236
Po4 0.00085 0.00016 0.00062
Po5 -0.00586 -0.00320 0.02504
Po6 0.00022 -0.00091 -0.00305
Po7 0.00016 0.00026 -0.00015
Po8 0.00052 0.00042 0.00043

F24 moved by 0.00336 0.00319 -0.01427; energy -200136.842630
F1 -0.00148 -0.00004 -0.00164
F2 0.00352 0.00059 0.00259
F3 0.00054 0.00036 -0.00111
F4 -0.00902 -0.00247 0.00091
F5 -0.00337 -0.00391 0.00282
F6 0.00203 0.00008 -0.00288
F7 0.00002 -0.00085 -0.00175
F8 0.00038 -0.00045 -0.00133
F9 -0.00159 -0.00003 0.00300
F10 0.01805 0.00251 0.00003
F11 0.00000 0.00132 -0.00185
F12 -0.00036 0.00591 0.00015
F13 -0.00046 0.00028 -0.00191
F14 0.00400 0.00221 0.00369
F15 -0.00095 -0.00078 -0.00137
F16 -0.00126 0.00267 0.00103
F17 -0.00755 0.00450 0.00056
F18 0.00211 0.00142 -0.00327
F19 -0.00061 0.00078 -0.00211
F20 0.00055 0.00006 -0.00108
F21 0.00345 -0.00577 0.00103
F22 0.00073 0.00112 0.00030
F23 0.00027 -0.00087 -0.00154
F24 -0.01405 -0.00770 0.04073
Cs1 -0.00003 -0.00045 0.00052
Cs2 -0.00018 -0.00001 0.00021
Cs3 -0.00114 0.00043 -0.00265
Cs4 0.00073 0.00010 0.00111
Cs5 0.00012 0.00075 -0.00013
Cs6 0.00034 0.00023 -0.00125
Cs7 -0.00013 -0.00048 -0.00149
Cs8 0.00034 0.00002 0.00107
Po1 0.00107 -0.00325 -0.01854
Po2 -0.00053 -0.00142 0.00723
Po3 0.00098 0.00030 0.00216
Po4 -0.00059 -0.00015 -0.00050
Po5 0.00632 0.00303 -0.02937
Po6 -0.00148 0.00082 0.00705
Po7 0.00027 -0.00041 -0.00046
Po8 -0.00105 -0.00043 -0.00001

Cs1 moved by 0.01500 0.00002 -0.00002; energy -200136.842722
F1 -0.00075 0.00014 -0.00068
F2 0.00413 -0.00042 -0.00194
F3 0.00059 0.00001 -0.00052
F4 0.00120 0.00039 0.00026
F5 -0.00134 0.00009 0.00125
F6 0.00347 -0.00002 -0.00139
F7 -0.00039 -0.00002 -0.00006
F8 0.00024 0.00016 -0.00061
F9 0.00126 -0.00031 -0.00006
F10 -0.00055 0.00036 0.00007
F11 0.00076 0.00028 0.00015
F12 -0.00053 -0.00042 -0.00021
F13 0.00099 0.00023 -0.00037
F14 0.00058 0.00106 0.00082
F15 0.00216 0.00096 -0.00236
F16 0.00010 -0.00017 0.00030
F17 0.00075 0.00030 0.00031
F18 0.00034 0.00074 -0.00125
F19 -0.00007 0.00012 -0.00034
F20 0.00052 -0.00007 -0.00036
F21 -0.00027 0.00027 0.00005
F22 0.00022 0.00017 0.00049
F23 0.00030 0.00005 0.00030
F24 0.00004 -0.00007 0.00014
Cs1 -0.03134 -0.00339 -0.00293
Cs2 0.00017 0.00033 -0.00054
Cs3 -0.00038 0.00036 -0.00073
Cs4 0.00151 0.00005 -0.00022
Cs5 -0.00030 -0.00160 0.00019
Cs6 -0.00017 -0.00005 0.00031
Cs7 0.00107 -0.00047 -0.00027
Cs8 0.00022 0.00023 -0.00030
Po1 0.00101 -0.00056 -0.00225
Po2 -0.00595 -0.00076 0.00459
Po3 0.01024 -0.00331 0.00207
Po4 0.00395 0.00522 0.00121
Po5 -0.00491 -0.00071 0.00081
Po6 -0.00078 -0.00076 0.00173
Po7 0.00329 0.00514 0.00046
Po8 0.00859 -0.00355 0.00188

Cs1 moved by -0.01500 -0.00002 0.00002; energy -200136.842726
F1 -0.00099 -0.00010 -0.00085
F2 -0.00303 0.00023 0.00312
F3 0.00013 0.00076 -0.00023
F4 -0.00086 0.00017 0.00185
F5 -0.00062 -0.00004 0.00130
F6 -0.00141 0.00023 -0.00081
F7 -0.00048 -0.00003 -0.00018
F8 0.00016 -0.00061 -0.00010
F9 0.00002 -0.00001 0.00003
F10 -0.00051 -0.00036 0.00062
F11 0.00017 0.00056 -0.00029
F12 -0.00034 -0.00038 -0.00029
F13 -0.00164 -0.00006 -0.00140
F14 0.00035 0.00026 0.00052
F15 -0.00309 -0.00194 0.00149
F16 -0.00028 -0.00040 0.00017
F17 -0.00255 -0.00068 0.00164
F18 0.00079 0.00063 -0.00091
F19 -0.00073 -0.00074 -0.00026
F20 0.00010 -0.00026 -0.00019
F21 -0.00034 -0.00018 -0.00025
F22 0.00003 0.00005 0.00041
F23 0.00032 -0.00001 0.00011
F24 -0.00007 0.00011 0.00038
Cs1 0.03105 0.00270 0.00340
Cs2 0.00016 0.00030 -0.00034
Cs3 -0.00065 -0.00049 0.00027
Cs4 -0.00027 0.00023 0.00051
Cs5 0.00045 0.00266 -0.00034
Cs6 -0.00019 -0.00005 0.00048
Cs7 -0.00050 -0.00013 0.00060
Cs8 -0.00008 -0.00051 0.00048
Po1 0.00090 0.00087 -0.00234
Po2 0.00514 0.00025 0.00022
Po3 -0.01079 0.00300 -0.00237
Po4 -0.00363 -0.00510 -0.00109
Po5 0.00551 0.00043 -0.00511
Po6 -0.00051 0.00063 0.00229
Po7 -0.00289 -0.00539 -0.00110
Po8 -0.00883 0.00340 -0.00142

Cs1 moved by -0.00414 0.01442 0.00000; energy -200136.842809
F1 -0.00055 -0.00089 -0.00065
F2 -0.00067 0.00086 0.00151
F3 0.00016 0.00054 -0.00062
F4 0.00047 0.00123 0.00341
F5 -0.00060 -0.00034 0.00092
F6 0.00025 0.00121 -0.00061
F7 -0.00022 -0.00011 -0.00019
F8 0.00054 -0.00104 0.00025
F9 0.00033 -0.00014 0.00003
F10 -0.00041 0.00011 0.00062
F11 0.00035 0.00038 -0.00020
F12 -0.00038 -0.00046 -0.00018
F13 -0.00110 0.00076 -0.00329
F14 0.00047 -0.00034 0.00043
F15 0.00022 0.00106 -0.00113
F16 0.00003 -0.00110 -0.00042
F17 -0.00106 0.00104 0.00099
F18 0.00061 0.00032 -0.00124
F19 -0.00018 -0.00019 -0.00029
F20 0.00014 0.00001 -0.00048
F21 -0.00002 0.00014 0.00007
F22 0.00004 -0.00003 0.00045
F23 0.00011 -0.00013 0.00009
F24 0.00010 0.00023 0.00048
Cs1 0.00559 -0.01883 0.00049
Cs2 0.00019 0.00033 -0.00038
Cs3 -0.00010 0.00017 -0.00065
Cs4 0.00018 -0.00006 0.00049
Cs5 -0.00190 0.00779 -0.00014
Cs6 -0.00020 -0.00007 0.00034
Cs7 -0.00007 -0.00038 0.00070
Cs8 0.00038 0.00018 -0.00043
Po1 -0.00001 0.00280 -0.00265
Po2 0.00084 -0.00405 0.00345
Po3 -0.00606 0.00085 -0.00135
Po4 0.00409 0.00376 0.00115
Po5 0.00119 -0.00391 -0.00362
Po6 -0.00116 0.00263 0.00279
Po7 0.00430 0.00436 0.00081
Po8 -0.00589 0.00129 -0.00095

Cs1 moved by 0.00414 -0.01442 0.00000; energy -200136.842819
F1 -0.00119 0.00094 -0.00091
F2 0.00175 -0.00103 -0.00021
F3 0.00056 0.00023 -0.00013
F4 -0.00013 -0.00062 -0.00132
F5 -0.00134 0.00039 0.00162
F6 0.00165 -0.00102 -0.00173
F7 -0.00065 0.00005 -0.00005
F8 -0.00014 0.00059 -0.00096
F9 0.00095 -0.00018 -0.00006
F10 -0.00064 -0.00010 0.00007
F11 0.00057 0.00046 0.00005
F12 -0.00049 -0.00033 -0.00031
F13 0.00043 -0.00054 0.00153
F14 0.00046 0.00166 0.00093
F15 -0.00116 -0.00200 0.00016
F16 -0.00020 0.00053 0.00090
F17 -0.00062 -0.00136 0.00105
F18 0.00050 0.00103 -0.00090
F19 -0.00062 -0.00044 -0.00032
F20 0.00047 -0.00034 -0.00006
F21 -0.00058 -0.00006 -0.00026
F22 0.00022 0.00024 0.00045
F23 0.00051 0.00017 0.00031
F24 -0.00012 -0.00019 0.00004
Cs1 -0.00579 0.01793 -0.00005
Cs2 0.00014 0.00030 -0.00050
Cs3 -0.00092 -0.00030 0.00019
Cs4 0.00105 0.00033 -0.00022
Cs5 0.00201 -0.00660 0.00000
Cs6 -0.00016 -0.00003 0.00045
Cs7 0.00066 -0.00022 -0.00036
Cs8 -0.00025 -0.00046 0.00061
Po1 0.00189 -0.00249 -0.00197
Po2 -0.00159 0.00352 0.00136
Po3 0.00571 -0.00132 0.00112
Po4 -0.00375 -0.00371 -0.00103
Po5 -0.00064 0.00359 -0.00067
Po6 -0.00009 -0.00275 0.00126
Po7 -0.00396 -0.00458 -0.00147
Po8 0.00552 -0.00131 0.00138

Cs1 moved by -0.00336 -0.00319 0.01427; energy -200136.842663
F1 -0.00088 0.00030 -0.00052
F2 -0.00649 0.00062 0.00788
F3 0.00126 -0.00124 -0.00206
F4 -0.00200 0.00193 -0.00111
F5 -0.00241 0.00020 0.00348
F6 -0.00006 -0.00043 0.00170
F7 -0.00014 -0.00011 -0.00116
F8 -0.00065 0.00095 -0.00106
F9 0.00161 -0.00074 -0.00265
F10 -0.00056 0.00174 -0.00137
F11 -0.00193 0.00105 -0.00331
F12 -0.00111 -0.00044 -0.00194
F13 -0.00112 -0.00276 -0.00225
F14 0.00056 0.00072 0.00098
F15 -0.00653 -0.00527 0.00725
F16 -0.00026 -0.00151 -0.00027
F17 -0.00235 -0.00104 0.00359
F18 -0.00068 0.00014 0.00117
F19 0.00002 0.00080 -0.00295
F20 -0.00089 -0.00259 -0.00062
F21 -0.00198 -0.00174 -0.00349
F22 0.00034 0.00033 -0.00064
F23 -0.00025 -0.00025 -0.00152
F24 -0.00217 0.00132 -0.00025
Cs1 0.00442 0.00403 -0.03982
Cs2 0.00034 0.00081 0.00220
Cs3 -0.00186 -0.00155 0.00066
Cs4 -0.00052 0.00083 0.00083
Cs5 0.00086 -0.00047 -0.00365
Cs6 0.00020 -0.00041 0.00306
Cs7 -0.00093 0.00046 0.00109
Cs8 -0.00116 -0.00173 0.00115
Po1 0.00348 -0.00170 -0.00034
Po2 0.00797 0.00605 0.02152
Po3 0.00190 -0.00049 -0.00143
Po4 0.00044 -0.00003 -0.00140
Po5 0.01024 0.00019 0.01688
Po6 0.00079 0.00212 0.00378
Po7 0.00052 0.00024 -0.00207
Po8 0.00197 -0.00032 -0.00135

Cs1 moved by 0.00336 0.00319 -0.01427; energy -200136.842653
F1 -0.00085 -0.00025 -0.00100
F2 0.00798 -0.00085 -0.00754
F3 -0.00052 0.00199 0.00130
F4 0.00237 -0.00134 0.00313
F5 0.00047 -0.00014 -0.00099
F6 0.00204 0.00064 -0.00386
F7 -0.00074 0.00006 0.00094
F8 0.00104 -0.00138 0.00036
F9 -0.00032 0.00042 0.00263
F10 -0.00049 -0.00175 0.00206
F11 0.00282 -0.00020 0.00314
F12 0.00024 -0.00035 0.00143
F13 0.00045 0.00292 0.00055
F14 0.00036 0.00059 0.00034
F15 0.00525 0.00408 -0.00725
F16 0.00009 0.00096 0.00074
F17 0.00062 0.00070 -0.00170
F18 0.00178 0.00121 -0.00326
F19 -0.00082 -0.00142 0.00234
F20 0.00149 0.00221 0.00009
F21 0.00139 0.00185 0.00331
F22 -0.00008 -0.00010 0.00153
F23 0.00088 0.00029 0.00193
F24 0.00217 -0.00130 0.00076
Cs1 -0.00473 -0.00461 0.04026
Cs2 0.00000 -0.00018 -0.00308
Cs3 0.00086 0.00145 -0.00111
Cs4 0.00174 -0.00054 -0.00057
Cs5 -0.00071 0.00152 0.00351
Cs6 -0.00056 0.00031 -0.00228
Cs7 0.00154 -0.00107 -0.00075
Cs8 0.00127 0.00142 -0.00096
Po1 -0.00161 0.00204 -0.00420
Po2 -0.00855 -0.00641 -0.01645
Po3 -0.00207 0.00002 0.00127
Po4 -0.00021 0.00000 0.00147
Po5 -0.00991 -0.00050 -0.02145
Po6 -0.00205 -0.00223 0.00017
Po7 -0.00005 -0.00036 0.00147
Po8 -0.00254 0.00033 0.00171

Cs2 moved by 0.01500 0.00002 -0.00002; energy -200136.842802
F1 -0.00190 -0.00005 -0.00138
F2 0.00160 -0.00050 0.00083
F3 0.00309 -0.00010 -0.00166
F4 -0.00012 0.00121 0.00128
F5 0.00016 0.00000 -0.00016
F6 0.00180 0.00016 -0.00207
F7 -0.00270 0.00009 -0.00019
F8 -0.00004 0.00041 -0.00052
F9 0.00481 0.00159 0.00028
F10 -0.00008 0.00111 -0.00030
F11 0.00271 0.00017 0.00073
F12 0.00333 0.00219 -0.00096
F13 -0.00020 -0.00034 -0.00150
F14 0.00072 0.00106 0.00018
F15 -0.00095 -0.00057 -0.00066
F16 0.00152 -0.00052 -0.00024
F17 -0.00066 0.00012 0.00066
F18 0.00121 0.00094 -0.00195
F19 -0.00061 -0.00097 -0.00107
F20 0.00195 -0.00023 -0.00033
F21 0.00778 -0.00187 -0.00228
F22 0.00737 -0.00071 0.00121
F23 0.00139 -0.00236 0.00097
F24 0.00038 0.00061 0.00085
Cs1 -0.00014 -0.00031 0.00041
Cs2 -0.02094 0.00772 -0.00642
Cs3 0.00004 0.00021 -0.00035
Cs4 0.00172 -0.00011 -0.00107
Cs5 0.00010 0.00051 0.00029
Cs6 0.00018 -0.00166 0.00038
Cs7 0.00265 0.00034 0.00121
Cs8 0.00021 0.00042 -0.00055
Po1 -0.00635 -0.00485 0.00362
Po2 -0.00443 0.00281 0.00670
Po3 -0.00010 -0.00030 -0.00006
Po4 -0.00004 -0.00003 0.00019
Po5 -0.00726 -0.00366 -0.00499
Po6 0.00209 -0.00251 0.00874
Po7 0.00012 0.00000 -0.00022
Po8 -0.00040 -0.00007 0.00042

Cs2 moved by -0.01500 -0.00002 0.00002; energy -200136.842797
F1 0.00016 0.00009 -0.00016
F2 -0.00047 0.00030 0.00042
F3 -0.00252 0.00082 0.00078
F4 0.00048 -0.00067 0.00084
F5 -0.00210 0.00005 0.00268
F6 0.00012 0.00003 -0.00026
F7 0.00181 -0.00016 0.00000
F8 0.00043 -0.00086 -0.00018
F9 -0.00355 -0.00187 -0.00025
F10 -0.00097 -0.00110 0.00099
F11 -0.00182 0.00066 -0.00090
F12 -0.00416 -0.00302 0.00051
F13 -0.00046 0.00050 -0.00030
F14 0.00022 0.00027 0.00117
F15 -0.00002 -0.00042 -0.00027
F16 -0.00168 -0.00006 0.00072
F17 -0.00103 -0.00046 0.00137
F18 -0.00010 0.00041 -0.00018
F19 -0.00020 0.00035 0.00048
F20 -0.00136 -0.00013 -0.00022
F21 -0.00858 0.00216 0.00235
F22 -0.00690 0.00077 -0.00010
F23 -0.00078 0.00244 -0.00063
F24 -0.00041 -0.00057 -0.00032
Cs1 -0.00014 -0.00035 0.00004
Cs2 0.02137 -0.00719 0.00512
Cs3 -0.00106 -0.00034 -0.00010
Cs4 -0.00049 0.00038 0.00133
Cs5 0.00005 0.00056 -0.00043
Cs6 -0.00054 0.00159 0.00040
Cs7 -0.00207 -0.00093 -0.00084
Cs8 -0.00009 -0.00071 0.00073
Po1 0.00815 0.00517 -0.00820
Po2 0.00379 -0.00328 -0.00181
Po3 -0.00012 -0.00016 -0.00014
Po4 0.00029 0.00002 -0.00009
Po5 0.00784 0.00336 0.00063
Po6 -0.00327 0.00243 -0.00477
Po7 0.00033 -0.00015 -0.00040
Po8 -0.00013 0.00006 -0.00002

Cs2 moved by -0.00414 0.01442 0.00000; energy -200136.842644
F1 0.00049 0.00017 0.00042
F2 -0.00063 0.00008 -0.00096
F3 -0.00013 0.00261 -0.00054
F4 0.00072 -0.00305 0.00035
F5 -0.00224 -0.00004 0.00308
F6 0.00130 0.00005 -0.00202
F7 0.00004 0.00016 0.00065
F8 0.00069 -0.00149 0.00000
F9 0.00402 0.00400 0.00076
F10 0.00018 -0.00361 0.00048
F11 -0.00327 0.00394 -0.00084
F12 0.00280 0.00329 -0.00063
F13 -0.00095 0.00225 -0.00138
F14 0.00168 0.00152 0.00227
F15 -0.00139 -0.00174 -0.00139
F16 -0.00080 0.00218 0.00105
F17 -0.00002 0.00077 -0.00064
F18 0.00013 0.00043 -0.00014
F19 -0.00103 -0.00144 -0.00095
F20 -0.00039 0.00246 -0.00061
F21 -0.00678 0.00269 0.00186
F22 -0.00505 0.00186 0.00028
F23 0.00065 0.00773 -0.00096
F24 0.00132 -0.00268 0.00019
Cs1 -0.00013 -0.00032 0.00068
Cs2 0.01333 -0.04005 0.00008
Cs3 0.00004 0.00100 -0.00068
Cs4 -0.00047 -0.00024 0.00168
Cs5 0.00005 0.00054 -0.00048
Cs6 -0.00191 0.00687 0.00029
Cs7 -0.00019 -0.00167 0.00062
Cs8 0.00116 0.00078 -0.00124
Po1 -0.00121 0.00651 -0.01782
Po2 0.00579 -0.00017 0.01199
Po3 -0.00024 0.00001 0.00000
Po4 0.00018 -0.00015 0.00004
Po5 -0.00161 0.00824 0.01221
Po6 -0.00615 -0.00327 -0.00756
Po7 0.00037 -0.00050 -0.00035
Po8 -0.00034 0.00025 0.00019

Cs2 moved by 0.00414 -0.01442 0.00000; energy -200136.842637
F1 -0.00222 -0.00013 -0.00195
F2 0.00175 -0.00027 0.00220
F3 0.00086 -0.00186 -0.00026
F4 -0.00035 0.00360 0.00177
F5 0.00029 0.00009 -0.00056
F6 0.00062 0.00014 -0.00031
F7 -0.00089 -0.00019 -0.00088
F8 -0.00030 0.00106 -0.00070
F9 -0.00263 -0.00413 -0.00057
F10 -0.00124 0.00361 0.00017
F11 0.00426 -0.00340 0.00047
F12 -0.00378 -0.00431 0.00035
F13 0.00029 -0.00209 -0.00042
F14 -0.00076 -0.00021 -0.00093
F15 0.00043 0.00075 0.00047
F16 0.00063 -0.00278 -0.00056
F17 -0.00165 -0.00109 0.00265
F18 0.00098 0.00093 -0.00200
F19 0.00023 0.00080 0.00036
F20 0.00099 -0.00283 0.00005
F21 0.00591 -0.00244 -0.00176
F22 0.00551 -0.00174 0.00082
F23 -0.00017 -0.00730 0.00103
F24 -0.00134 0.00272 0.00032
Cs1 -0.00015 -0.00034 -0.00024
Cs2 -0.01277 0.04057 -0.00139
Cs3 -0.00107 -0.00113 0.00023
Cs4 0.00171 0.00054 -0.00141
Cs5 0.00009 0.00053 0.00034
Cs6 0.00151 -0.00699 0.00050
Cs7 0.00077 0.00106 -0.00029
Cs8 -0.00103 -0.00108 0.00142
Po1 0.00310 -0.00614 0.01335
Po2 -0.00657 -0.00021 -0.00716
Po3 0.00001 -0.00047 -0.00020
Po4 0.00007 0.00014 0.00006
Po5 0.00215 -0.00855 -0.01644
Po6 0.00486 0.00307 0.01151
Po7 0.00008 0.00035 -0.00027
Po8 -0.00019 -0.00026 0.00020

Cs2 moved by -0.00336 -0.00319 0.01427; energy -200136.842606
F1 -0.00266 0.00006 -0.00327
F2 -0.00074 -0.00022 -0.00155
F3 0.00046 -0.00053 -0.00069
F4 -0.00015 0.00018 -0.00152
F5 0.00166 0.00060 -0.00308
F6 0.00290 -0.00030 -0.00481
F7 -0.00017 0.00065 0.00053
F8 -0.00013 0.00081 -0.00101
F9 0.00214 0.00146 0.00291
F10 -0.00069 0.00054 0.00120
F11 -0.00119 0.00084 0.00138
F12 -0.00490 -0.00498 0.00414
F13 -0.00080 -0.00007 -0.00329
F14 -0.00155 0.00002 -0.00204
F15 -0.00175 -0.00131 -0.00276
F16 -0.00114 0.00200 -0.00249
F17 0.00097 0.00088 -0.00265
F18 0.00220 0.00189 -0.00477
F19 -0.00084 -0.00117 0.00152
F20 -0.00173 -0.00245 0.00065
F21 -0.00675 0.00175 0.00498
F22 0.00409 -0.00119 0.00349
F23 -0.00066 -0.00448 0.00249
F24 0.00094 0.00036 -0.00026
Cs1 -0.00024 -0.00031 0.00269
Cs2 -0.00204 0.00630 -0.04796
Cs3 -0.00067 -0.00063 0.00099
Cs4 -0.00061 0.00100 0.00224
Cs5 0.00001 0.00046 0.00253
Cs6 0.00004 -0.00099 -0.00479
Cs7 0.00104 0.00054 0.00152
Cs8 -0.00111 -0.00175 0.00210
Po1 0.00621 -0.01185 0.01360
Po2 0.00510 0.00894 0.01200
Po3 -0.00102 -0.00044 0.00064
Po4 -0.00070 -0.00014 0.00110
Po5 -0.00066 0.00787 0.00916
Po6 0.00721 -0.00355 0.01318
Po7 -0.00089 -0.00044 0.00080
Po8 -0.00118 -0.00033 0.00109

Cs2 moved by 0.00336 0.00319 -0.01427; energy -200136.842623
F1 0.00093 -0.00002 0.00174
F2 0.00187 0.00002 0.00281
F3 0.00026 0.00129 -0.00012
F4 0.00051 0.00038 0.00365
F5 -0.00362 -0.00054 0.00562
F6 -0.00098 0.00049 0.00248
F7 -0.00069 -0.00070 -0.00079
F8 0.00053 -0.00126 0.00030
F9 -0.00084 -0.00168 -0.00283
F10 -0.00038 -0.00053 -0.00049
F11 0.00209 -0.00007 -0.00162
F12 0.00386 0.00375 -0.00431
F13 0.00015 0.00024 0.00149
F14 0.00247 0.00130 0.00339
F15 0.00078 0.00033 0.00184
F16 0.00095 -0.00256 0.00305
F17 -0.00266 -0.00122 0.00469
F18 -0.00108 -0.00054 0.00263
F19 0.00004 0.00055 -0.00216
F20 0.00234 0.00212 -0.00157
F21 0.00589 -0.00141 -0.00494
F22 -0.00368 0.00129 -0.00243
F23 0.00116 0.00477 -0.00228
F24 -0.00096 -0.00031 0.00079
Cs1 -0.00005 -0.00035 -0.00225
Cs2 0.00276 -0.00554 0.04683
Cs3 -0.00036 0.00050 -0.00144
Cs4 0.00187 -0.00074 -0.00197
Cs5 0.00013 0.00061 -0.00267
Cs6 -0.00039 0.00089 0.00558
Cs7 -0.00046 -0.00113 -0.00120
Cs8 0.00126 0.00149 -0.00193
Po1 -0.00418 0.01200 -0.01810
Po2 -0.00590 -0.00953 -0.00710
Po3 0.00080 -0.00002 -0.00084
Po4 0.00096 0.00014 -0.00100
Po5 0.00122 -0.00809 -0.01356
Po6 -0.00859 0.00348 -0.00920
Po7 0.00133 0.00030 -0.00143
Po8 0.00065 0.00031 -0.00069

Cs3 moved by 0.01500 0.00002 -0.00002; energy -200136.842622
F1 -0.00084 0.00004 -0.00059
F2 0.00031 -0.00051 -0.00034
F3 0.00041 0.00035 -0.00044
F4 -0.00122 -0.00003 -0.00133
F5 -0.00052 0.00072 0.00595
F6 0.00129 -0.00004 -0.00136
F7 -0.00030 0.00006 -0.00016
F8 0.00023 -0.00016 -0.00036
F9 0.00023 -0.00170 -0.00012
F10 0.00114 0.00039 0.00509
F11 0.00032 0.00031 -0.00008
F12 -0.00092 0.00143 -0.00700
F13 -0.00028 0.00009 -0.00079
F14 -0.00242 -0.00122 -0.00232
F15 -0.00051 -0.00050 -0.00030
F16 -0.00213 -0.00060 0.00025
F17 -0.00269 -0.00112 0.00284
F18 0.00088 0.00102 -0.00140
F19 -0.00024 -0.00030 -0.00024
F20 0.00033 -0.00016 -0.00038
F21 -0.00210 -0.00086 -0.00174
F22 -0.00371 -0.00006 0.00150
F23 0.00011 0.00006 0.00013
F24 -0.00562 0.00163 -0.00006
Cs1 -0.00001 0.00014 -0.00107
Cs2 0.00072 0.00106 -0.00032
Cs3 -0.04433 -0.00903 -0.00263
Cs4 0.00067 0.00016 0.00032
Cs5 0.00102 0.00029 -0.00112
Cs6 0.00094 -0.00085 -0.00077
Cs7 -0.00118 -0.00285 0.00026
Cs8 0.00009 -0.00014 0.00023
Po1 0.04139 0.00103 -0.00103
Po2 -0.00059 -0.00016 0.00244
Po3 0.00235 -0.00270 0.00410
Po4 0.00007 -0.00005 0.00008
Po5 0.01859 0.01281 -0.00074
Po6 -0.00087 -0.00028 0.00221
Po7 -0.00003 0.00187 0.00146
Po8 -0.00059 -0.00016 -0.00017

Cs3 moved by -0.01500 -0.00002 0.00002; energy -200136.842637
F1 -0.00089 0.00000 -0.00095
F2 0.00074 0.00025 0.00159
F3 0.00032 0.00041 -0.00031
F4 0.00131 0.00054 0.00358
F5 -0.00107 -0.00055 -0.00322
F6 0.00062 0.00023 -0.00096
F7 -0.00057 -0.00011 -0.00007
F8 0.00017 -0.00029 -0.00034
F9 0.00099 0.00136 0.00010
F10 -0.00261 -0.00049 -0.00465
F11 0.00060 0.00052 -0.00006
F12 0.00041 -0.00206 0.00626
F13 -0.00038 0.00007 -0.00100
F14 0.00315 0.00263 0.00373
F15 -0.00045 -0.00049 -0.00062
F16 0.00196 -0.00001 0.00022
F17 0.00102 0.00080 -0.00085
F18 0.00023 0.00033 -0.00074
F19 -0.00056 -0.00033 -0.00036
F20 0.00029 -0.00019 -0.00016
F21 0.00151 0.00097 0.00157
F22 0.00392 0.00026 -0.00058
F23 0.00051 -0.00002 0.00028
F24 0.00577 -0.00163 0.00057
Cs1 -0.00027 -0.00080 0.00152
Cs2 -0.00039 -0.00042 -0.00057
Cs3 0.04340 0.00888 0.00225
Cs4 0.00057 0.00011 -0.00005
Cs5 -0.00088 0.00078 0.00100
Cs6 -0.00131 0.00074 0.00153
Cs7 0.00177 0.00227 0.00008
Cs8 0.00004 -0.00015 -0.00005
Po1 -0.03945 -0.00047 -0.00359
Po2 -0.00015 -0.00032 0.00241
Po3 -0.00258 0.00219 -0.00421
Po4 0.00019 0.00005 0.00002
Po5 -0.01805 -0.01338 -0.00361
Po6 -0.00040 0.00017 0.00179
Po7 0.00044 -0.00202 -0.00207
Po8 0.00007 0.00015 0.00056

Cs3 moved by -0.00414 0.01442 0.00000; energy -200136.842833
F1 -0.00093 0.00002 -0.00098
F2 -0.00105 0.00179 -0.00106
F3 0.00030 0.00032 -0.00016
F4 -0.00007 0.00322 0.00136
F5 -0.00015 0.00108 0.00039
F6 0.00125 0.00005 -0.00133
F7 -0.00043 -0.00019 -0.00022
F8 0.00019 -0.00023 -0.00042
F9 -0.00144 -0.00174 -0.00057
F10 -0.00035 0.00256 0.00017
F11 0.00052 0.00058 -0.00010
F12 0.00028 0.00103 -0.00021
F13 -0.00032 0.00008 -0.00086
F14 0.00156 0.00296 0.00269
F15 -0.00046 -0.00049 -0.00032
F16 -0.00035 -0.00151 0.00025
F17 -0.00151 -0.00124 0.00199
F18 0.00030 0.00057 -0.00091
F19 -0.00045 -0.00006 -0.00040
F20 0.00033 -0.00023 -0.00022
F21 -0.00109 -0.00193 -0.00109
F22 0.00295 0.00004 0.00035
F23 0.00032 -0.00019 0.00002
F24 0.00149 0.00203 0.00039
Cs1 0.00023 -0.00011 -0.00076
Cs2 0.00028 0.00125 -0.00073
Cs3 0.00310 -0.01648 0.00015
Cs4 0.00063 0.00014 -0.00002
Cs5 -0.00028 0.00029 0.00091
Cs6 -0.00064 -0.00043 0.00143
Cs7 -0.00182 0.00814 0.00032
Cs8 0.00004 -0.00015 0.00023
Po1 -0.00879 -0.00744 -0.00285
Po2 -0.00047 -0.00047 0.00236
Po3 -0.00232 0.00096 -0.00395
Po4 0.00011 -0.00002 0.00011
Po5 0.00873 0.00302 -0.00105
Po6 -0.00043 0.00029 0.00216
Po7 0.00109 0.00230 0.00275
Po8 -0.00033 0.00018 0.00016

Cs3 moved by 0.00414 -0.01442 0.00000; energy -200136.842830
F1 -0.00081 0.00002 -0.00056
F2 0.00211 -0.00220 0.00240
F3 0.00043 0.00044 -0.00060
F4 0.00045 -0.00269 0.00075
F5 -0.00181 -0.00104 0.00212
F6 0.00066 0.00014 -0.00100
F7 -0.00045 0.00013 -0.00001
F8 0.00021 -0.00021 -0.00029
F9 0.00274 0.00138 0.00054
F10 -0.00069 -0.00258 0.00055
F11 0.00039 0.00026 -0.00005
F12 -0.00111 -0.00184 -0.00026
F13 -0.00033 0.00008 -0.00094
F14 -0.00076 -0.00149 -0.00125
F15 -0.00050 -0.00050 -0.00060
F16 0.00018 0.00097 0.00023
F17 -0.00018 0.00091 0.00003
F18 0.00081 0.00079 -0.00122
F19 -0.00035 -0.00056 -0.00021
F20 0.00029 -0.00012 -0.00032
F21 0.00047 0.00202 0.00090
F22 -0.00268 0.00022 0.00054
F23 0.00030 0.00023 0.00038
F24 -0.00140 -0.00207 0.00013
Cs1 -0.00051 -0.00055 0.00121
Cs2 0.00005 -0.00063 -0.00015
Cs3 -0.00392 0.01656 -0.00091
Cs4 0.00061 0.00013 0.00029
Cs5 0.00042 0.00077 -0.00105
Cs6 0.00027 0.00035 -0.00065
Cs7 0.00241 -0.00878 0.00001
Cs8 0.00009 -0.00014 -0.00004
Po1 0.01049 0.00765 -0.00177
Po2 -0.00027 -0.00002 0.00251
Po3 0.00214 -0.00144 0.00383
Po4 0.00014 0.00001 -0.00002
Po5 -0.00824 -0.00321 -0.00332
Po6 -0.00084 -0.00040 0.00184
Po7 -0.00062 -0.00241 -0.00330
Po8 -0.00019 -0.00019 0.00025

Cs3 moved by -0.00336 -0.00319 0.01427; energy -200136.842827
F1 -0.00162 -0.00006 -0.00196
F2 0.00297 -0.00056 0.00514
F3 0.00070 0.00043 -0.00167
F4 0.00088 0.00013 0.00623
F5 -0.00179 0.00001 0.00601
F6 0.00206 0.00000 -0.00309
F7 0.00019 -0.00036 -0.00157
F8 0.00030 -0.00029 -0.00106
F9 -0.00129 -0.00079 0.00243
F10 -0.00016 -0.00154 0.00401
F11 -0.00010 0.00078 -0.00169
F12 0.00084 -0.00257 0.00785
F13 -0.00052 0.00036 -0.00223
F14 0.00308 0.00223 0.00535
F15 -0.00096 -0.00082 -0.00169
F16 0.00055 0.00054 0.00180
F17 -0.00176 -0.00079 0.00345
F18 0.00157 0.00122 -0.00300
F19 0.00028 0.00049 -0.00259
F20 0.00051 0.00005 -0.00114
F21 0.00127 0.00171 0.00215
F22 -0.00229 -0.00011 0.00276
F23 -0.00010 -0.00056 -0.00141
F24 0.00205 -0.00144 0.00280
Cs1 -0.00074 -0.00107 0.00147
Cs2 -0.00013 -0.00058 0.00067
Cs3 0.00870 0.00599 -0.01493
Cs4 0.00078 0.00003 0.00138
Cs5 -0.00055 0.00094 0.00074
Cs6 -0.00153 0.00133 0.00266
Cs7 0.00126 -0.00147 -0.00249
Cs8 0.00022 0.00008 0.00127
Po1 -0.01019 0.00090 -0.02087
Po2 -0.00101 -0.00113 0.00810
Po3 0.00364 -0.00266 0.00299
Po4 -0.00064 -0.00021 0.00013
Po5 -0.00634 -0.00274 -0.01675
Po6 -0.00095 0.00012 0.00689
Po7 0.00175 0.00265 0.00100
Po8 -0.00088 -0.00023 0.00086

Cs3 moved by 0.00336 0.00319 -0.01427; energy -200136.842829
F1 -0.00012 0.00010 0.00042
F2 -0.00188 0.00024 -0.00383
F3 0.00003 0.00033 0.00092
F4 -0.00064 0.00039 -0.00403
F5 -0.00015 0.00005 -0.00347
F6 -0.00015 0.00019 0.00078
F7 -0.00106 0.00031 0.00134
F8 0.00010 -0.00016 0.00036
F9 0.00256 0.00045 -0.00247
F10 -0.00091 0.00153 -0.00330
F11 0.00102 0.00005 0.00154
F12 -0.00140 0.00193 -0.00859
F13 -0.00013 -0.00021 0.00043
F14 -0.00220 -0.00090 -0.00400
F15 0.00000 -0.00017 0.00078
F16 -0.00072 -0.00111 -0.00133
F17 0.00007 0.00045 -0.00140
F18 -0.00045 0.00013 0.00087
F19 -0.00109 -0.00112 0.00200
F20 0.00010 -0.00040 0.00060
F21 -0.00187 -0.00163 -0.00236
F22 0.00254 0.00034 -0.00189
F23 0.00072 0.00060 0.00181
F24 -0.00205 0.00148 -0.00228
Cs1 0.00045 0.00040 -0.00102
Cs2 0.00047 0.00122 -0.00154
Cs3 -0.01005 -0.00611 0.01443
Cs4 0.00046 0.00025 -0.00112
Cs5 0.00068 0.00013 -0.00089
Cs6 0.00119 -0.00145 -0.00188
Cs7 -0.00068 0.00088 0.00283
Cs8 -0.00009 -0.00037 -0.00110
Po1 0.01218 -0.00060 0.01638
Po2 0.00028 0.00065 -0.00326
Po3 -0.00376 0.00213 -0.00309
Po4 0.00091 0.00021 -0.00003
Po5 0.00691 0.00251 0.01234
Po6 -0.00031 -0.00022 -0.00290
Po7 -0.00128 -0.00275 -0.00160
Po8 0.00037 0.00022 -0.00045

Cs4 moved by 0.01500 0.00002 -0.00002; energy -200136.842620
F1 -0.00130 -0.00063 -0.00155
F2 0.00061 -0.00010 0.00081
F3 0.00124 0.00311 0.00515
F4 0.00023 0.00030 0.00117
F5 -0.00068 -0.00007 0.00110
F6 0.00071 0.00104 0.00330
F7 -0.00100 -0.00146 -0.00011
F8 -0.00037 -0.00267 -0.00031
F9 0.00077 -0.00007 -0.00003
F10 -0.00050 0.00003 0.00027
F11 -0.00035 0.00249 -0.00670
F12 -0.00059 -0.00051 -0.00027
F13 -0.00251 0.00149 -0.00384
F14 0.00044 0.00064 0.00083
F15 -0.00346 -0.00229 -0.00305
F16 -0.00003 -0.00033 0.00024
F17 -0.00052 0.00020 0.00067
F18 -0.00102 0.00000 0.00045
F19 -0.00420 -0.00051 0.00045
F20 -0.00301 -0.00217 -0.00075
F21 -0.00049 0.00010 -0.00013
F22 0.00031 0.00012 0.00050
F23 -0.00125 -0.00067 -0.00125
F24 0.00001 0.00003 0.00015
Cs1 0.00075 -0.00053 -0.00081
Cs2 0.00128 -0.00049 -0.00165
Cs3 -0.00046 -0.00004 -0.00004
Cs4 -0.04563 -0.00626 -0.00237
Cs5 0.00023 0.00099 -0.00131
Cs6 0.00047 0.00064 0.00048
Cs7 0.00032 -0.00030 0.00030
Cs8 -0.00144 -0.00292 0.00020
Po1 0.00073 0.00028 -0.00231
Po2 0.04738 0.00076 0.00398
Po3 -0.00016 -0.00027 -0.00010
Po4 0.00245 -0.00234 0.00430
Po5 0.00001 -0.00036 -0.00199
Po6 0.01164 0.01117 0.00294
Po7 -0.00007 -0.00025 -0.00068
Po8 -0.00055 0.00183 0.00196

Cs4 moved by -0.01500 -0.00002 0.00002; energy -200136.842601
F1 -0.00036 0.00072 0.00001
F2 0.00052 -0.00010 0.00043
F3 -0.00009 -0.00225 -0.00567
F4 0.00013 0.00025 0.00096
F5 -0.00127 0.00013 0.00143
F6 0.00083 -0.00097 -0.00580
F7 0.00018 0.00143 -0.00013
F8 0.00077 0.00223 -0.00038
F9 0.00052 -0.00026 -0.00001
F10 -0.00056 -0.00003 0.00042
F11 0.00087 -0.00182 0.00680
F12 -0.00028 -0.00028 -0.00024
F13 0.00211 -0.00130 0.00195
F14 0.00049 0.00067 0.00051
F15 0.00268 0.00123 0.00209
F16 -0.00015 -0.00024 0.00023
F17 -0.00117 -0.00053 0.00136
F18 0.00212 0.00134 -0.00257
F19 0.00345 -0.00008 -0.00109
F20 0.00331 0.00195 0.00024
F21 -0.00011 -0.00001 -0.00008
F22 -0.00006 0.00010 0.00040
F23 0.00186 0.00070 0.00165
F24 -0.00003 0.00001 0.00037
Cs1 -0.00103 -0.00013 0.00123
Cs2 -0.00094 0.00114 0.00080
Cs3 -0.00057 -0.00009 -0.00041
Cs4 0.04699 0.00656 0.00254
Cs5 -0.00009 0.00008 0.00116
Cs6 -0.00083 -0.00076 0.00032
Cs7 0.00026 -0.00030 0.00004
Cs8 0.00156 0.00262 -0.00003
Po1 0.00117 0.00004 -0.00227
Po2 -0.04813 -0.00148 0.00092
Po3 -0.00006 -0.00019 -0.00009
Po4 -0.00219 0.00238 -0.00429
Po5 0.00053 0.00007 -0.00235
Po6 -0.01297 -0.01109 0.00106
Po7 0.00050 0.00010 0.00005
Po8 0.00005 -0.00184 -0.00158

Cs4 moved by -0.00414 0.01442 0.00000; energy -200136.842829
F1 -0.00263 0.00158 -0.00261
F2 0.00052 -0.00008 0.00043
F3 0.00038 0.00258 -0.00024
F4 0.00018 0.00027 0.00108
F5 -0.00069 0.00001 0.00110
F6 0.00159 0.00118 -0.00154
F7 -0.00260 -0.00142 -0.00019
F8 -0.00018 -0.00284 -0.00035
F9 0.00066 -0.00034 -0.00014
F10 -0.00058 -0.00015 0.00058
F11 0.00087 0.00201 -0.00050
F12 -0.00036 -0.00024 -0.00026
F13 -0.00051 0.00280 -0.00109
F14 0.00048 0.00065 0.00078
F15 0.00142 0.00143 0.00138
F16 -0.00010 -0.00019 0.00017
F17 -0.00111 -0.00028 0.00119
F18 -0.00016 -0.00019 -0.00006
F19 0.00270 -0.00023 -0.00070
F20 0.00088 0.00466 0.00006
F21 -0.00029 -0.00018 -0.00030
F22 0.00008 0.00033 0.00037
F23 -0.00060 -0.00170 -0.00082
F24 0.00002 -0.00006 0.00032
Cs1 -0.00047 -0.00049 0.00112
Cs2 -0.00038 0.00007 0.00062
Cs3 -0.00050 -0.00006 -0.00038
Cs4 0.00720 -0.01589 0.00111
Cs5 0.00043 0.00068 -0.00093
Cs6 -0.00006 0.00080 0.00009
Cs7 0.00026 -0.00029 0.00030
Cs8 -0.00195 0.00808 0.00016
Po1 0.00084 -0.00010 -0.00228
Po2 -0.01235 -0.01083 0.00204
Po3 -0.00012 -0.00026 -0.00003
Po4 -0.00213 0.00117 -0.00390
Po5 0.00046 0.00025 -0.00211
Po6 0.00811 0.00502 0.00293
Po7 0.00017 0.00009 -0.00036
Po8 0.00056 0.00216 0.00297

Cs4 moved by 0.00414 -0.01442 0.00000; energy -200136.842831
F1 0.00095 -0.00135 0.00099
F2 0.00061 -0.00012 0.00082
F3 0.00034 -0.00181 -0.00054
F4 0.00018 0.00028 0.00105
F5 -0.00126 0.00005 0.00144
F6 0.00035 -0.00097 -0.00076
F7 0.00172 0.00140 -0.00003
F8 0.00058 0.00239 -0.00035
F9 0.00063 0.00002 0.00011
F10 -0.00048 0.00015 0.00011
F11 0.00001 -0.00115 0.00032
F12 -0.00051 -0.00055 -0.00024
F13 -0.00015 -0.00263 -0.00069
F14 0.00046 0.00067 0.00057
F15 -0.00228 -0.00255 -0.00238
F16 -0.00007 -0.00037 0.00031
F17 -0.00057 -0.00005 0.00083
F18 0.00128 0.00155 -0.00206
F19 -0.00352 -0.00044 0.00010
F20 -0.00044 -0.00491 -0.00060
F21 -0.00032 0.00027 0.00011
F22 0.00018 -0.00012 0.00054
F23 0.00123 0.00175 0.00121
F24 -0.00004 0.00009 0.00021
Cs1 0.00019 -0.00017 -0.00068
Cs2 0.00071 0.00054 -0.00150
Cs3 -0.00052 -0.00007 -0.00007
Cs4 -0.00607 0.01597 -0.00056
Cs5 -0.00028 0.00038 0.00078
Cs6 -0.00029 -0.00089 0.00070
Cs7 0.00032 -0.00031 0.00004
Cs8 0.00209 -0.00837 0.00002
Po1 0.00106 0.00042 -0.00232
Po2 0.01177 0.01043 0.00286
Po3 -0.00010 -0.00020 -0.00016
Po4 0.00234 -0.00116 0.00392
Po5 0.00007 -0.00054 -0.00224
Po6 -0.00931 -0.00519 0.00108
Po7 0.00027 -0.00025 -0.00027
Po8 -0.00111 -0.00221 -0.00263

Cs4 moved by -0.00336 -0.00319 0.01427; energy -200136.842829
F1 0.00168 0.00005 0.00344
F2 -0.00013 -0.00011 -0.00054
F3 0.00064 0.00026 0.00296
F4 0.00013 0.00015 -0.00023
F5 0.00016 0.00011 -0.00072
F6 0.00014 0.00048 0.00358
F7 -0.00236 -0.00070 0.00240
F8 0.00047 0.00110 0.00089
F9 0.00122 -0.00062 -0.00147
F10 -0.00032 0.00056 -0.00096
F11 0.00129 -0.00255 0.00840
F12 -0.00100 -0.00017 -0.00185
F13 0.00134 -0.00202 0.00459
F14 -0.00011 0.00037 -0.00057
F15 0.00207 0.00101 0.00392
F16 0.00006 -0.00036 -0.00050
F17 0.00013 0.00052 -0.00095
F18 -0.00039 0.00019 0.00122
F19 -0.00249 -0.00057 0.00203
F20 0.00149 -0.00074 0.00243
F21 -0.00062 -0.00066 -0.00171
F22 0.00096 0.00084 -0.00195
F23 0.00199 0.00140 0.00251
F24 0.00016 0.00015 -0.00063
Cs1 -0.00067 0.00001 0.00099
Cs2 -0.00118 0.00181 0.00178
Cs3 -0.00035 -0.00017 0.00103
Cs4 0.01016 0.00563 -0.01446
Cs5 -0.00053 -0.00015 0.00113
Cs6 -0.00054 -0.00103 0.00154
Cs7 0.00045 -0.00008 0.00135
Cs8 0.00105 -0.00133 -0.00258
Po1 0.00028 -0.00063 0.00331
Po2 -0.01288 0.00123 -0.01807
Po3 -0.00091 -0.00043 0.00000
Po4 0.00385 -0.00237 0.00320
Po5 -0.00016 -0.00011 0.00296
Po6 -0.00580 -0.00326 -0.01018
Po7 -0.00044 -0.00034 0.00030
Po8 0.00117 0.00252 0.00141

Cs4 moved by 0.00336 0.00319 -0.01427; energy -200136.842830
F1 -0.00338 0.00010 -0.00504
F2 0.00126 -0.00008 0.00178
F3 0.00010 0.00050 -0.00374
F4 0.00023 0.00040 0.00236
F5 -0.00210 -0.00006 0.00325
F6 0.00176 -0.00029 -0.00591
F7 0.00150 0.00066 -0.00263
F8 -0.00007 -0.00154 -0.00159
F9 0.00007 0.00029 0.00144
F10 -0.00073 -0.00055 0.00164
F11 -0.00070 0.00323 -0.00831
F12 0.00013 -0.00063 0.00134
F13 -0.00187 0.00221 -0.00645
F14 0.00104 0.00095 0.00190
F15 -0.00299 -0.00201 -0.00485
F16 -0.00023 -0.00020 0.00097
F17 -0.00181 -0.00085 0.00297
F18 0.00151 0.00117 -0.00337
F19 0.00170 -0.00007 -0.00261
F20 -0.00089 0.00039 -0.00298
F21 0.00002 0.00075 0.00151
F22 -0.00070 -0.00062 0.00283
F23 -0.00137 -0.00136 -0.00209
F24 -0.00018 -0.00011 0.00115
Cs1 0.00039 -0.00067 -0.00054
Cs2 0.00150 -0.00116 -0.00266
Cs3 -0.00068 0.00005 -0.00147
Cs4 -0.00857 -0.00536 0.01479
Cs5 0.00068 0.00123 -0.00128
Cs6 0.00017 0.00092 -0.00076
Cs7 0.00014 -0.00052 -0.00101
Cs8 -0.00092 0.00104 0.00276
Po1 0.00160 0.00094 -0.00787
Po2 0.01204 -0.00168 0.02287
Po3 0.00068 -0.00003 -0.00019
Po4 -0.00369 0.00244 -0.00321
Po5 0.00068 -0.00019 -0.00729
Po6 0.00451 0.00310 0.01423
Po7 0.00087 0.00019 -0.00094
Po8 -0.00172 -0.00257 -0.00104

Cs5 moved by 0.01500 0.00002 -0.00002; energy -200136.842728
F1 0.00293 -0.00029 -0.00347
F2 0.00067 0.00004 0.00072
F3 0.00036 0.00056 -0.00055
F4 0.00140 0.00056 0.00151
F5 0.00164 0.00022 0.00117
F6 0.00057 0.00019 -0.00118
F7 0.00027 -0.00013 -0.00026
F8 0.00071 -0.00024 -0.00035
F9 0.00064 -0.00014 0.00009
F10 -0.00037 -0.00027 0.00034
F11 0.00029 0.00039 -0.00011
F12 -0.00018 -0.00052 0.00000
F13 0.00057 0.00039 -0.00170
F14 0.00312 0.00209 -0.00113
F15 -0.00036 -0.00007 -0.00034
F16 0.00030 -0.00021 -0.00018
F17 -0.00105 -0.00012 0.00085
F18 0.00258 0.00105 -0.00160
F19 -0.00027 -0.00024 -0.00029
F20 0.00020 -0.00018 -0.00036
F21 -0.00026 0.00010 0.00004
F22 0.00065 0.00058 0.00019
F23 0.00048 0.00027 0.00054
F24 0.00014 -0.00008 0.00023
Cs1 -0.00052 -0.00247 0.00048
Cs2 0.00019 0.00030 -0.00050
Cs3 0.00044 -0.00016 -0.00068
Cs4 0.00079 0.00056 -0.00037
Cs5 -0.03071 -0.00281 -0.00347
Cs6 -0.00017 -0.00004 0.00030
Cs7 0.00040 -0.00001 -0.00015
Cs8 0.00077 -0.00031 -0.00027
Po1 -0.00485 -0.00054 0.00058
Po2 -0.00013 -0.00103 0.00290
Po3 0.00414 0.00538 0.00119
Po4 0.01148 -0.00318 0.00247
Po5 0.00000 -0.00069 -0.00274
Po6 -0.00662 -0.00056 0.00429
Po7 0.00750 -0.00308 0.00099
Po8 0.00231 0.00467 0.00082

Cs5 moved by -0.01500 -0.00002 0.00002; energy -200136.842726
F1 -0.00464 0.00033 0.00203
F2 0.00046 -0.00024 0.00052
F3 0.00037 0.00020 -0.00021
F4 -0.00104 -0.00003 0.00060
F5 -0.00375 -0.00019 0.00123
F6 0.00136 0.00000 -0.00116
F7 -0.00114 0.00007 0.00003
F8 -0.00030 -0.00021 -0.00035
F9 0.00065 -0.00018 -0.00012
F10 -0.00068 0.00027 0.00035
F11 0.00063 0.00044 -0.00004
F12 -0.00070 -0.00028 -0.00050
F13 -0.00120 -0.00025 -0.00007
F14 -0.00222 -0.00078 0.00242
F15 -0.00061 -0.00092 -0.00058
F16 -0.00048 -0.00036 0.00066
F17 -0.00065 -0.00023 0.00120
F18 -0.00135 0.00035 -0.00045
F19 -0.00053 -0.00039 -0.00031
F20 0.00041 -0.00017 -0.00019
F21 -0.00035 -0.00001 -0.00024
F22 -0.00040 -0.00036 0.00071
F23 0.00015 -0.00022 -0.00013
F24 -0.00017 0.00011 0.00029
Cs1 0.00023 0.00181 -0.00004
Cs2 0.00014 0.00033 -0.00037
Cs3 -0.00147 0.00003 0.00021
Cs4 0.00046 -0.00028 0.00064
Cs5 0.03082 0.00395 0.00329
Cs6 -0.00019 -0.00006 0.00048
Cs7 0.00018 -0.00059 0.00049
Cs8 -0.00063 0.00003 0.00046
Po1 0.00682 0.00087 -0.00512
Po2 -0.00063 0.00055 0.00196
Po3 -0.00443 -0.00597 -0.00142
Po4 -0.01087 0.00302 -0.00227
Po5 0.00055 0.00043 -0.00160
Po6 0.00528 0.00044 -0.00033
Po7 -0.00729 0.00305 -0.00167
Po8 -0.00281 -0.00460 -0.00040

Cs5 moved by -0.00414 0.01442 0.00000; energy -200136.842827
F1 -0.00233 0.00088 0.00053
F2 0.00097 -0.00106 0.00069
F3 0.00044 0.00056 -0.00006
F4 -0.00041 0.00013 -0.00131
F5 -0.00161 0.00099 0.00163
F6 0.00148 -0.00030 -0.00163
F7 -0.00056 0.00002 -0.00025
F8 -0.00009 0.00019 -0.00112
F9 0.00103 -0.00024 -0.00023
F10 -0.00069 0.00025 0.00001
F11 0.00076 0.00038 0.00023
F12 -0.00028 -0.00036 -0.00010
F13 0.00026 0.00019 0.00151
F14 0.00136 0.00216 -0.00028
F15 -0.00054 -0.00162 -0.00067
F16 -0.00004 0.00014 0.00107
F17 -0.00091 -0.00060 0.00096
F18 0.00031 0.00174 -0.00094
F19 -0.00066 -0.00055 -0.00015
F20 0.00047 0.00005 -0.00004
F21 -0.00071 -0.00022 -0.00046
F22 0.00016 0.00015 0.00063
F23 0.00034 0.00003 0.00007
F24 -0.00030 0.00014 0.00002
Cs1 -0.00208 0.00680 0.00013
Cs2 0.00014 0.00032 -0.00050
Cs3 -0.00101 -0.00034 0.00018
Cs4 0.00101 0.00030 -0.00026
Cs5 0.00528 -0.01712 -0.00028
Cs6 -0.00016 -0.00001 0.00047
Cs7 0.00060 0.00011 -0.00030
Cs8 -0.00026 -0.00012 0.00060
Po1 0.00165 -0.00396 -0.00337
Po2 -0.00171 0.00222 0.00080
Po3 0.00416 0.00371 0.00109
Po4 -0.00603 0.00099 -0.00123
Po5 0.00019 0.00253 -0.00012
Po6 0.00099 -0.00390 0.00271
Po7 -0.00467 0.00119 -0.00126
Po8 0.00347 0.00423 0.00125

Cs5 moved by 0.00414 -0.01442 0.00000; energy -200136.842811
F1 0.00064 -0.00087 -0.00210
F2 0.00016 0.00085 0.00058
F3 0.00030 0.00019 -0.00070
F4 0.00078 0.00036 0.00340
F5 -0.00033 -0.00094 0.00092
F6 0.00043 0.00049 -0.00070
F7 -0.00031 -0.00007 0.00002
F8 0.00049 -0.00062 0.00042
F9 0.00026 -0.00008 0.00021
F10 -0.00036 -0.00026 0.00068
F11 0.00014 0.00045 -0.00039
F12 -0.00060 -0.00043 -0.00040
F13 -0.00089 -0.00009 -0.00326
F14 -0.00045 -0.00089 0.00165
F15 -0.00043 0.00063 -0.00027
F16 -0.00014 -0.00070 -0.00059
F17 -0.00077 0.00027 0.00108
F18 0.00080 -0.00039 -0.00121
F19 -0.00014 -0.00007 -0.00046
F20 0.00014 -0.00040 -0.00050
F21 0.00011 0.00032 0.00027
F22 0.00010 0.00007 0.00026
F23 0.00028 0.00002 0.00034
F24 0.00029 -0.00011 0.00051
Cs1 0.00183 -0.00759 0.00031
Cs2 0.00020 0.00031 -0.00037
Cs3 -0.00001 0.00022 -0.00063
Cs4 0.00023 -0.00002 0.00053
Cs5 -0.00523 0.01845 0.00013
Cs6 -0.00020 -0.00009 0.00031
Cs7 -0.00001 -0.00071 0.00063
Cs8 0.00039 -0.00017 -0.00042
Po1 0.00026 0.00430 -0.00114
Po2 0.00099 -0.00270 0.00411
Po3 -0.00447 -0.00423 -0.00131
Po4 0.00642 -0.00099 0.00136
Po5 0.00032 -0.00282 -0.00427
Po6 -0.00228 0.00380 0.00123
Po7 0.00497 -0.00133 0.00060
Po8 -0.00390 -0.00417 -0.00082

Cs5 moved by -0.00336 -0.00319 0.01427; energy -200136.842646
F1 -0.00858 0.00075 0.00748
F2 0.00067 0.00006 0.00093
F3 0.00003 0.00166 -0.00168
F4 -0.00051 -0.00331 -0.00062
F5 -0.00160 -0.00037 0.00425
F6 -0.00061 0.00034 0.00117
F7 0.00061 -0.00038 -0.00263
F8 -0.00020 -0.00190 -0.00139
F9 0.00109 -0.00023 -0.00120
F10 -0.00015 -0.00139 -0.00086
F11 -0.00046 0.00041 -0.00197
F12 -0.00294 -0.00024 -0.00366
F13 -0.00289 0.00267 -0.00330
F14 -0.00551 -0.00376 0.00730
F15 -0.00031 -0.00028 -0.00007
F16 -0.00126 0.00078 -0.00107
F17 -0.00210 -0.00076 0.00326
F18 -0.00050 -0.00006 0.00178
F19 -0.00001 -0.00001 -0.00154
F20 -0.00093 0.00072 -0.00076
F21 -0.00099 -0.00036 -0.00195
F22 0.00077 0.00107 -0.00215
F23 -0.00167 -0.00143 -0.00334
F24 -0.00058 -0.00144 -0.00008
Cs1 0.00064 -0.00131 -0.00336
Cs2 0.00051 0.00002 0.00221
Cs3 -0.00167 0.00070 0.00054
Cs4 -0.00070 -0.00121 0.00103
Cs5 0.00445 0.00419 -0.04158
Cs6 -0.00003 0.00036 0.00302
Cs7 -0.00080 -0.00170 0.00102
Cs8 -0.00105 0.00056 0.00086
Po1 0.00944 0.00401 0.01683
Po2 0.00309 -0.00340 0.00584
Po3 0.00019 -0.00029 -0.00164
Po4 0.00204 -0.00024 -0.00125
Po5 0.00171 0.00350 0.00075
Po6 0.00845 0.00233 0.02099
Po7 0.00223 -0.00032 -0.00170
Po8 0.00011 0.00024 -0.00147

Cs5 moved by 0.00336 0.00319 -0.01427; energy -200136.842652
F1 0.00647 -0.00063 -0.00815
F2 0.00045 -0.00026 0.00030
F3 0.00069 -0.00088 0.00093
F4 0.00089 0.00384 0.00266
F5 -0.00044 0.00040 -0.00188
F6 0.00251 -0.00015 -0.00346
F7 -0.00148 0.00033 0.00239
F8 0.00059 0.00143 0.00068
F9 0.00020 -0.00010 0.00116
F10 -0.00091 0.00141 0.00154
F11 0.00138 0.00043 0.00182
F12 0.00209 -0.00056 0.00318
F13 0.00224 -0.00256 0.00162
F14 0.00676 0.00531 -0.00685
F15 -0.00065 -0.00070 -0.00083
F16 0.00110 -0.00135 0.00156
F17 0.00042 0.00043 -0.00127
F18 0.00167 0.00143 -0.00377
F19 -0.00079 -0.00061 0.00094
F20 0.00153 -0.00105 0.00022
F21 0.00038 0.00044 0.00175
F22 -0.00052 -0.00085 0.00305
F23 0.00227 0.00145 0.00372
F24 0.00057 0.00149 0.00059
Cs1 -0.00093 0.00066 0.00379
Cs2 -0.00018 0.00062 -0.00309
Cs3 0.00066 -0.00083 -0.00099
Cs4 0.00192 0.00147 -0.00075
Cs5 -0.00423 -0.00331 0.04144
Cs6 -0.00033 -0.00046 -0.00223
Cs7 0.00139 0.00112 -0.00068
Cs8 0.00116 -0.00084 -0.00068
Po1 -0.00772 -0.00379 -0.02164
Po2 -0.00380 0.00288 -0.00101
Po3 -0.00039 -0.00014 0.00146
Po4 -0.00183 0.00024 0.00132
Po5 -0.00119 -0.00381 -0.00505
Po6 -0.00954 -0.00239 -0.01677
Po7 -0.00175 0.00016 0.00111
Po8 -0.00066 -0.00028 0.00184

Cs6 moved by 0.01500 0.00002 -0.00002; energy -200136.842800
F1 0.00031 -0.00017 -0.00040
F2 -0.00049 -0.00014 0.00003
F3 0.00072 0.00149 -0.00095
F4 0.00027 -0.00027 0.00024
F5 -0.00035 0.00010 0.00061
F6 0.00202 -0.00019 -0.00233
F7 0.00342 0.00161 -0.00025
F8 0.00183 -0.00050 -0.00036
F9 -0.00157 0.00010 -0.00016
F10 0.00167 0.00089 -0.00089
F11 0.00450 0.00316 -0.00124
F12 0.00180 -0.00099 0.00022
F13 -0.00074 0.00082 -0.00105
F14 0.00020 0.00065 0.00058
F15 -0.00029 -0.00007 -0.00107
F16 0.00006 -0.00034 0.00020
F17 -0.00003 0.00025 -0.00015
F18 0.00078 0.00090 -0.00156
F19 0.00701 -0.00083 0.00095
F20 0.00092 0.00098 0.00031
F21 0.00075 -0.00152 0.00021
F22 -0.00003 -0.00049 -0.00045
F23 0.00804 -0.00211 -0.00151
F24 0.00168 -0.00028 0.00004
Cs1 -0.00013 -0.00035 0.00062
Cs2 0.00052 -0.00137 -0.00049
Cs3 0.00062 -0.00021 -0.00142
Cs4 0.00127 0.00045 -0.00002
Cs5 0.00008 0.00055 0.00009
Cs6 -0.02098 0.00704 -0.00423
Cs7 0.00039 0.00022 -0.00048
Cs8 0.00233 0.00057 0.00118
Po1 -0.00252 0.00261 0.00027
Po2 -0.00731 -0.00573 0.00757
Po3 -0.00030 -0.00022 0.00006
Po4 0.00012 -0.00005 0.00010
Po5 0.00221 -0.00316 0.00649
Po6 -0.00856 -0.00324 -0.00090
Po7 0.00011 -0.00020 -0.00010
Po8 -0.00036 0.00006 0.00028

Cs6 moved by -0.01500 -0.00002 0.00002; energy -200136.842805
F1 -0.00205 0.00022 -0.00113
F2 0.00162 -0.00005 0.00122
F3 0.00001 -0.00074 0.00020
F4 0.00009 0.00082 0.00189
F5 -0.00161 -0.00004 0.00193
F6 -0.00011 0.00039 0.00002
F7 -0.00428 -0.00171 -0.00004
F8 -0.00143 0.00004 -0.00035
F9 0.00288 -0.00041 0.00009
F10 -0.00257 -0.00085 0.00170
F11 -0.00364 -0.00229 0.00104
F12 -0.00264 0.00020 -0.00070
F13 0.00009 -0.00066 -0.00075
F14 0.00074 0.00067 0.00077
F15 -0.00068 -0.00092 0.00015
F16 -0.00023 -0.00022 0.00028
F17 -0.00165 -0.00058 0.00218
F18 0.00034 0.00045 -0.00058
F19 -0.00804 0.00037 -0.00180
F20 -0.00031 -0.00133 -0.00085
F21 -0.00134 0.00157 -0.00035
F22 0.00030 0.00071 0.00133
F23 -0.00723 0.00196 0.00168
F24 -0.00167 0.00031 0.00049
Cs1 -0.00016 -0.00031 -0.00018
Cs2 -0.00020 0.00197 -0.00038
Cs3 -0.00163 0.00009 0.00098
Cs4 -0.00003 -0.00017 0.00029
Cs5 0.00006 0.00051 -0.00024
Cs6 0.02053 -0.00706 0.00544
Cs7 0.00021 -0.00081 0.00081
Cs8 -0.00220 -0.00086 -0.00102
Po1 0.00433 -0.00232 -0.00489
Po2 0.00665 0.00526 -0.00270
Po3 0.00008 -0.00024 -0.00027
Po4 0.00013 0.00004 0.00000
Po5 -0.00178 0.00284 -0.01078
Po6 0.00724 0.00315 0.00492
Po7 0.00034 0.00005 -0.00053
Po8 -0.00017 -0.00007 0.00012

Cs6 moved by -0.00414 0.01442 0.00000; energy -200136.842645
F1 -0.00225 -0.00008 -0.00242
F2 0.00163 -0.00013 0.00162
F3 0.00134 -0.00309 -0.00049
F4 -0.00009 0.00257 0.00158
F5 -0.00060 0.00014 0.00044
F6 -0.00019 0.00039 0.00049
F7 0.00250 0.00328 -0.00046
F8 -0.00049 0.00225 -0.00115
F9 0.00104 -0.00013 0.00083
F10 -0.00064 0.00248 0.00027
F11 0.00414 0.00496 -0.00147
F12 -0.00484 0.00522 0.00073
F13 0.00078 -0.00308 -0.00020
F14 -0.00077 -0.00048 -0.00042
F15 0.00042 0.00058 0.00109
F16 0.00005 -0.00176 -0.00008
F17 -0.00114 -0.00054 0.00193
F18 0.00163 0.00135 -0.00284
F19 -0.00606 0.00180 -0.00152
F20 0.00049 -0.00324 -0.00030
F21 0.00077 0.00522 0.00074
F22 -0.00048 -0.00083 -0.00025
F23 -0.00549 0.00228 0.00119
F24 -0.00084 0.00262 0.00053
Cs1 -0.00015 -0.00035 -0.00026
Cs2 -0.00148 0.00726 -0.00029
Cs3 -0.00158 -0.00064 0.00120
Cs4 0.00111 0.00109 -0.00042
Cs5 0.00008 0.00057 0.00031
Cs6 0.01228 -0.03993 -0.00006
Cs7 0.00147 0.00066 -0.00123
Cs8 -0.00042 -0.00154 0.00045
Po1 0.00713 0.00099 0.00684
Po2 -0.00275 0.00785 -0.01177
Po3 -0.00001 -0.00036 -0.00021
Po4 0.00006 0.00025 0.00007
Po5 -0.00483 -0.00412 -0.01200
Po6 -0.00179 0.00674 0.01763
Po7 0.00013 0.00019 -0.00031
Po8 -0.00016 -0.00044 0.00020

Cs6 moved by 0.00414 -0.01442 0.00000; energy -200136.842645
F1 0.00052 0.00012 0.00089
F2 -0.00050 -0.00006 -0.00037
F3 -0.00061 0.00386 -0.00023
F4 0.00046 -0.00202 0.00056
F5 -0.00135 -0.00008 0.00210
F6 0.00210 -0.00020 -0.00281
F7 -0.00347 -0.00350 0.00005
F8 0.00089 -0.00272 0.00043
F9 0.00023 -0.00022 -0.00087
F10 -0.00041 -0.00248 0.00046
F11 -0.00311 -0.00389 0.00106
F12 0.00389 -0.00565 -0.00092
F13 -0.00144 0.00324 -0.00159
F14 0.00169 0.00180 0.00176
F15 -0.00138 -0.00156 -0.00201
F16 -0.00023 0.00120 0.00055
F17 -0.00055 0.00020 0.00010
F18 -0.00052 0.00000 0.00071
F19 0.00505 -0.00232 0.00068
F20 0.00012 0.00289 -0.00024
F21 -0.00127 -0.00544 -0.00071
F22 0.00073 0.00106 0.00112
F23 0.00637 -0.00240 -0.00104
F24 0.00085 -0.00259 0.00002
Cs1 -0.00014 -0.00032 0.00070
Cs2 0.00186 -0.00662 -0.00058
Cs3 0.00056 0.00050 -0.00165
Cs4 0.00013 -0.00081 0.00069
Cs5 0.00007 0.00049 -0.00045
Cs6 -0.01281 0.03974 0.00129
Cs7 -0.00089 -0.00125 0.00158
Cs8 0.00056 0.00126 -0.00027
Po1 -0.00520 -0.00075 -0.01137
Po2 0.00202 -0.00836 0.01653
Po3 -0.00021 -0.00010 0.00001
Po4 0.00020 -0.00025 0.00003
Po5 0.00536 0.00393 0.00769
Po6 0.00049 -0.00680 -0.01375
Po7 0.00032 -0.00033 -0.00032
Po8 -0.00037 0.00042 0.00019

Cs6 moved by -0.00336 -0.00319 0.01427; energy -200136.842622
F1 -0.00250 -0.00048 -0.00308
F2 -0.00133 0.00004 -0.00200
F3 0.00020 0.00088 0.00053
F4 -0.00015 -0.00061 -0.00152
F5 0.00073 -0.00015 -0.00207
F6 0.00341 0.00005 -0.00525
F7 0.00051 0.00109 0.00248
F8 0.00073 -0.00350 -0.00278
F9 0.00052 0.00063 0.00105
F10 -0.00079 -0.00012 0.00002
F11 -0.00468 -0.00437 0.00459
F12 -0.00263 0.00117 0.00174
F13 -0.00101 0.00087 -0.00369
F14 -0.00068 -0.00001 -0.00142
F15 -0.00190 -0.00136 -0.00309
F16 0.00006 -0.00085 -0.00031
F17 0.00081 0.00134 -0.00297
F18 0.00278 0.00140 -0.00496
F19 0.00399 -0.00153 0.00307
F20 0.00128 0.00089 -0.00079
F21 -0.00161 -0.00271 0.00131
F22 -0.00010 -0.00048 0.00196
F23 -0.00507 0.00159 0.00481
F24 -0.00258 -0.00003 0.00145
Cs1 -0.00022 -0.00040 0.00285
Cs2 0.00041 -0.00085 -0.00566
Cs3 -0.00170 0.00082 0.00197
Cs4 0.00041 -0.00044 0.00141
Cs5 -0.00002 0.00057 0.00241
Cs6 -0.00186 0.00459 -0.04686
Cs7 -0.00098 -0.00207 0.00224
Cs8 0.00086 0.00068 0.00147
Po1 0.00483 0.00759 0.00558
Po2 0.00349 -0.00996 0.01773
Po3 -0.00099 -0.00031 0.00101
Po4 -0.00079 -0.00017 0.00075
Po5 0.01052 -0.00395 0.01064
Po6 -0.00190 0.01105 0.01341
Po7 -0.00063 -0.00055 0.00055
Po8 -0.00139 -0.00036 0.00135

Cs6 moved by 0.00336 0.00319 -0.01427; energy -200136.842607
F1 0.00076 0.00052 0.00153
F2 0.00246 -0.00024 0.00324
F3 0.00054 -0.00013 -0.00131
F4 0.00051 0.00115 0.00365
F5 -0.00269 0.00020 0.00461
F6 -0.00149 0.00014 0.00292
F7 -0.00138 -0.00122 -0.00281
F8 -0.00032 0.00310 0.00197
F9 0.00075 -0.00095 -0.00104
F10 -0.00025 0.00011 0.00073
F11 0.00579 0.00571 -0.00513
F12 0.00176 -0.00185 -0.00214
F13 0.00036 -0.00072 0.00189
F14 0.00162 0.00133 0.00277
F15 0.00094 0.00037 0.00217
F16 -0.00023 0.00029 0.00079
F17 -0.00250 -0.00167 0.00500
F18 -0.00165 -0.00003 0.00281
F19 -0.00499 0.00106 -0.00387
F20 -0.00067 -0.00124 0.00024
F21 0.00109 0.00263 -0.00135
F22 0.00036 0.00069 -0.00104
F23 0.00591 -0.00177 -0.00462
F24 0.00256 0.00006 -0.00057
Cs1 -0.00006 -0.00026 -0.00241
Cs2 -0.00009 0.00148 0.00479
Cs3 0.00066 -0.00094 -0.00242
Cs4 0.00084 0.00073 -0.00113
Cs5 0.00016 0.00049 -0.00255
Cs6 0.00116 -0.00499 0.04794
Cs7 0.00155 0.00144 -0.00190
Cs8 -0.00073 -0.00097 -0.00127
Po1 -0.00291 -0.00720 -0.01022
Po2 -0.00435 0.00959 -0.01295
Po3 0.00077 -0.00015 -0.00121
Po4 0.00104 0.00017 -0.00066
Po5 -0.00982 0.00361 -0.01496
Po6 0.00061 -0.01130 -0.00936
Po7 0.00108 0.00040 -0.00117
Po8 0.00086 0.00035 -0.00095

Cs7 moved by 0.01500 0.00002 -0.00002; energy -200136.842634
F1 -0.00093 0.00003 -0.00067
F2 0.00353 -0.00329 -0.00683
F3 0.00025 0.00040 -0.00042
F4 -0.00064 -0.00095 0.00085
F5 -0.00262 -0.00052 0.00302
F6 0.00126 0.00022 -0.00140
F7 -0.00031 -0.00001 0.00005
F8 0.00021 -0.00020 -0.00035
F9 0.00120 -0.00115 0.00577
F10 -0.00131 -0.00127 0.00088
F11 0.00033 0.00020 -0.00022
F12 -0.00255 -0.00068 -0.00162
F13 -0.00028 0.00012 -0.00085
F14 0.00155 0.00306 -0.00224
F15 -0.00048 -0.00051 -0.00031
F16 -0.00355 -0.00311 0.00013
F17 -0.00225 -0.00182 0.00392
F18 0.00081 0.00067 -0.00123
F19 -0.00026 -0.00031 -0.00029
F20 0.00032 -0.00016 -0.00056
F21 0.00040 -0.00266 -0.00701
F22 0.00104 0.00097 0.00304
F23 0.00003 0.00010 0.00007
F24 -0.00325 -0.00085 -0.00026
Cs1 0.00064 -0.00048 -0.00092
Cs2 0.00253 0.00048 0.00093
Cs3 -0.00199 -0.00267 -0.00014
Cs4 0.00065 0.00012 0.00030
Cs5 0.00018 0.00088 -0.00112
Cs6 -0.00010 0.00121 -0.00064
Cs7 -0.04340 -0.00483 0.00316
Cs8 0.00005 -0.00012 0.00030
Po1 0.01023 0.01405 -0.00250
Po2 -0.00047 -0.00022 0.00270
Po3 -0.00010 0.00124 0.00160
Po4 -0.00021 -0.00009 -0.00040
Po5 0.03887 0.00394 -0.00083
Po6 -0.00054 -0.00018 0.00205
Po7 0.00161 -0.00161 0.00177
Po8 -0.00041 0.00002 0.00029

Cs7 moved by -0.01500 -0.00002 0.00002; energy -200136.842624
F1 -0.00080 0.00001 -0.00086
F2 -0.00292 0.00343 0.00838
F3 0.00048 0.00036 -0.00034
F4 0.00100 0.00145 0.00125
F5 0.00067 0.00059 -0.00050
F6 0.00066 -0.00003 -0.00092
F7 -0.00056 -0.00004 -0.00029
F8 0.00019 -0.00024 -0.00035
F9 -0.00037 0.00104 -0.00604
F10 0.00025 0.00122 -0.00017
F11 0.00058 0.00064 0.00007
F12 0.00166 -0.00010 0.00111
F13 -0.00038 0.00004 -0.00095
F14 -0.00069 -0.00190 0.00361
F15 -0.00048 -0.00048 -0.00061
F16 0.00329 0.00262 0.00034
F17 0.00080 0.00155 -0.00178
F18 0.00030 0.00069 -0.00090
F19 -0.00054 -0.00031 -0.00031
F20 0.00029 -0.00018 0.00002
F21 -0.00056 0.00283 0.00652
F22 -0.00089 -0.00091 -0.00219
F23 0.00059 -0.00006 0.00034
F24 0.00333 0.00092 0.00078
Cs1 -0.00093 -0.00018 0.00138
Cs2 -0.00219 0.00013 -0.00184
Cs3 0.00096 0.00256 -0.00031
Cs4 0.00059 0.00016 -0.00003
Cs5 -0.00003 0.00019 0.00098
Cs6 -0.00028 -0.00131 0.00142
Cs7 0.04432 0.00361 -0.00274
Cs8 0.00008 -0.00016 -0.00012
Po1 -0.00821 -0.01382 -0.00207
Po2 -0.00027 -0.00026 0.00215
Po3 -0.00015 -0.00170 -0.00179
Po4 0.00048 0.00009 0.00050
Po5 -0.03829 -0.00393 -0.00347
Po6 -0.00074 0.00007 0.00194
Po7 -0.00116 0.00143 -0.00233
Po8 -0.00011 -0.00003 0.00011

Cs7 moved by -0.00414 0.01442 0.00000; energy -200136.842682
F1 -0.00082 0.00002 -0.00056
F2 -0.00464 0.00428 0.00615
F3 0.00047 0.00038 -0.00066
F4 0.00058 -0.00264 0.00074
F5 -0.00237 -0.00050 0.00272
F6 0.00070 0.00013 -0.00104
F7 -0.00046 0.00021 -0.00003
F8 0.00021 -0.00019 -0.00028
F9 -0.00131 0.00254 -0.00333
F10 -0.00029 -0.00292 0.00047
F11 0.00036 0.00021 -0.00004
F12 -0.00146 -0.00135 -0.00133
F13 -0.00032 0.00007 -0.00095
F14 0.00121 0.00639 -0.00481
F15 -0.00050 -0.00050 -0.00061
F16 -0.00070 0.00113 0.00031
F17 0.00011 0.00176 -0.00031
F18 0.00079 0.00075 -0.00118
F19 -0.00036 -0.00059 -0.00015
F20 0.00028 -0.00014 -0.00033
F21 0.00068 0.00287 0.00174
F22 -0.00082 0.00209 0.00413
F23 0.00033 0.00027 0.00039
F24 -0.00024 -0.00069 0.00006
Cs1 -0.00052 -0.00042 0.00125
Cs2 0.00013 -0.00092 -0.00010
Cs3 -0.00258 0.00843 -0.00028
Cs4 0.00061 0.00015 0.00032
Cs5 0.00032 0.00093 -0.00103
Cs6 0.00029 0.00069 -0.00074
Cs7 0.00888 -0.03534 0.00002
Cs8 0.00008 -0.00015 -0.00007
Po1 0.01278 0.01261 -0.00279
Po2 -0.00028 0.00008 0.00252
Po3 0.00054 0.00122 0.00221
Po4 0.00017 0.00003 0.00004
Po5 -0.01014 -0.00040 -0.00252
Po6 -0.00084 -0.00045 0.00186
Po7 -0.00062 0.00013 -0.00199
Po8 -0.00023 -0.00019 0.00019

Cs7 moved by 0.00414 -0.01442 0.00000; energy -200136.842694
F1 -0.00092 0.00002 -0.00098
F2 0.00542 -0.00434 -0.00466
F3 0.00026 0.00037 -0.00010
F4 -0.00021 0.00322 0.00139
F5 0.00042 0.00055 -0.00020
F6 0.00122 0.00006 -0.00128
F7 -0.00041 -0.00026 -0.00022
F8 0.00019 -0.00025 -0.00043
F9 0.00238 -0.00281 0.00318
F10 -0.00075 0.00295 0.00021
F11 0.00056 0.00062 -0.00011
F12 0.00058 0.00055 0.00085
F13 -0.00033 0.00009 -0.00085
F14 -0.00048 -0.00542 0.00639
F15 -0.00046 -0.00048 -0.00031
F16 0.00053 -0.00173 0.00017
F17 -0.00177 -0.00208 0.00233
F18 0.00033 0.00061 -0.00096
F19 -0.00044 -0.00004 -0.00046
F20 0.00033 -0.00021 -0.00021
F21 -0.00124 -0.00274 -0.00190
F22 0.00095 -0.00204 -0.00334
F23 0.00029 -0.00023 0.00001
F24 0.00031 0.00088 0.00046
Cs1 0.00023 -0.00025 -0.00080
Cs2 0.00020 0.00156 -0.00077
Cs3 0.00155 -0.00852 -0.00016
Cs4 0.00062 0.00013 -0.00005
Cs5 -0.00018 0.00014 0.00090
Cs6 -0.00065 -0.00081 0.00152
Cs7 -0.00727 0.03494 0.00000
Cs8 0.00004 -0.00013 0.00025
Po1 -0.01099 -0.01232 -0.00180
Po2 -0.00046 -0.00056 0.00234
Po3 -0.00075 -0.00166 -0.00237
Po4 0.00009 -0.00004 0.00006
Po5 0.01046 -0.00002 -0.00187
Po6 -0.00043 0.00034 0.00215
Po7 0.00108 -0.00028 0.00139
Po8 -0.00030 0.00018 0.00020

Cs7 moved by -0.00336 -0.00319 0.01427; energy -200136.842774
F1 -0.00150 -0.00001 -0.00201
F2 -0.00071 0.00200 0.00836
F3 0.00076 0.00000 -0.00168
F4 0.00098 0.00223 0.00342
F5 -0.00190 0.00039 0.00317
F6 0.00205 -0.00006 -0.00300
F7 0.00071 -0.00017 -0.00251
F8 0.00030 -0.00006 -0.00109
F9 0.00064 -0.00071 0.00525
F10 -0.00104 0.00056 0.00167
F11 -0.00004 0.00073 -0.00156
F12 0.00178 -0.00052 0.00243
F13 -0.00048 0.00012 -0.00209
F14 -0.00021 -0.00494 0.00887
F15 -0.00105 -0.00084 -0.00162
F16 0.00108 0.00040 0.00242
F17 -0.00129 -0.00147 0.00515
F18 0.00157 0.00131 -0.00306
F19 -0.00019 0.00037 -0.00168
F20 0.00042 -0.00026 -0.00114
F21 -0.00131 0.00222 0.00735
F22 -0.00088 -0.00034 0.00477
F23 -0.00004 -0.00035 -0.00137
F24 0.00127 0.00079 0.00225
Cs1 -0.00070 0.00014 0.00123
Cs2 0.00048 0.00127 0.00085
Cs3 0.00045 -0.00102 -0.00284
Cs4 0.00074 0.00031 0.00129
Cs5 -0.00032 -0.00020 0.00110
Cs6 -0.00091 -0.00213 0.00251
Cs7 0.01379 0.00955 -0.02059
Cs8 0.00027 -0.00025 0.00127
Po1 -0.00438 -0.00632 -0.01450
Po2 -0.00065 -0.00029 0.00730
Po3 0.00114 0.00191 0.00103
Po4 -0.00048 -0.00015 0.00056
Po5 -0.00985 -0.00297 -0.02027
Po6 -0.00159 0.00006 0.00754
Po7 0.00212 -0.00109 0.00086
Po8 -0.00103 -0.00023 0.00035

Cs7 moved by 0.00336 0.00319 -0.01427; energy -200136.842771
F1 -0.00024 0.00005 0.00048
F2 0.00165 -0.00206 -0.00706
F3 -0.00004 0.00076 0.00092
F4 -0.00062 -0.00168 -0.00128
F5 -0.00006 -0.00033 -0.00061
F6 -0.00014 0.00025 0.00068
F7 -0.00159 0.00011 0.00229
F8 0.00010 -0.00039 0.00039
F9 0.00055 0.00041 -0.00528
F10 -0.00002 -0.00055 -0.00099
F11 0.00096 0.00010 0.00141
F12 -0.00265 -0.00028 -0.00294
F13 -0.00017 0.00004 0.00030
F14 0.00098 0.00586 -0.00737
F15 0.00009 -0.00015 0.00070
F16 -0.00127 -0.00098 -0.00193
F17 -0.00038 0.00114 -0.00310
F18 -0.00046 0.00004 0.00094
F19 -0.00061 -0.00100 0.00108
F20 0.00019 -0.00009 0.00060
F21 0.00098 -0.00211 -0.00770
F22 0.00112 0.00053 -0.00384
F23 0.00066 0.00039 0.00177
F24 -0.00126 -0.00072 -0.00173
Cs1 0.00041 -0.00079 -0.00079
Cs2 -0.00014 -0.00064 -0.00171
Cs3 -0.00147 0.00088 0.00239
Cs4 0.00050 -0.00003 -0.00102
Cs5 0.00046 0.00126 -0.00123
Cs6 0.00057 0.00205 -0.00173
Cs7 -0.01318 -0.00998 0.02075
Cs8 -0.00014 -0.00004 -0.00110
Po1 0.00628 0.00665 0.00983
Po2 -0.00008 -0.00019 -0.00245
Po3 -0.00134 -0.00233 -0.00120
Po4 0.00074 0.00015 -0.00045
Po5 0.01044 0.00267 0.01596
Po6 0.00033 -0.00017 -0.00356
Po7 -0.00163 0.00091 -0.00144
Po8 0.00050 0.00022 0.00004

Cs8 moved by 0.01500 0.00002 -0.00002; energy -200136.842627
F1 0.00274 -0.00429 -0.00830
F2 0.00050 -0.00010 0.00074
F3 -0.00015 -0.00037 -0.00029
F4 0.00024 0.00031 0.00112
F5 -0.00066 0.00016 0.00101
F6 -0.00070 0.00000 0.00020
F7 0.00086 -0.00194 0.00581
F8 -0.00581 0.00122 -0.00055
F9 0.00074 -0.00015 0.00017
F10 -0.00064 0.00004 0.00032
F11 -0.00164 0.00051 -0.00103
F12 -0.00058 -0.00062 -0.00044
F13 -0.00091 -0.00085 -0.00063
F14 0.00046 0.00063 0.00078
F15 0.00113 0.00250 -0.00421
F16 -0.00005 -0.00032 0.00022
F17 -0.00060 -0.00016 0.00085
F18 -0.00145 -0.00038 0.00254
F19 0.00095 0.00079 0.00298
F20 -0.00265 -0.00419 -0.00067
F21 -0.00056 0.00011 -0.00022
F22 0.00026 0.00013 0.00043
F23 0.00024 -0.00194 -0.00714
F24 -0.00002 0.00004 -0.00003
Cs1 0.00001 0.00004 -0.00094
Cs2 0.00032 0.00150 -0.00138
Cs3 -0.00048 -0.00008 -0.00006
Cs4 -0.00088 -0.00239 0.00026
Cs5 0.00077 0.00039 -0.00111
Cs6 0.00208 0.00010 0.00181
Cs7 0.00027 -0.00028 0.00038
Cs8 -0.04432 -0.00237 0.00283
Po1 0.00084 0.00021 -0.00198
Po2 0.01020 0.01210 0.00208
Po3 -0.00049 -0.00031 -0.00052
Po4 0.00020 0.00120 0.00134
Po5 0.00037 -0.00026 -0.00209
Po6 0.03796 0.00062 0.00335
Po7 0.00006 -0.00006 -0.00022
Po8 0.00137 -0.00155 0.00259

Cs8 moved by -0.01500 -0.00002 0.00002; energy -200136.842627
F1 -0.00399 0.00400 0.00649
F2 0.00063 -0.00010 0.00051
F3 0.00087 0.00118 -0.00048
F4 0.00013 0.00024 0.00101
F5 -0.00129 -0.00010 0.00152
F6 0.00261 0.00018 -0.00251
F7 -0.00132 0.00167 -0.00582
F8 0.00627 -0.00164 -0.00015
F9 0.00054 -0.00017 -0.00019
F10 -0.00042 -0.00004 0.00037
F11 0.00257 0.00031 0.00088
F12 -0.00029 -0.00018 -0.00007
F13 0.00025 0.00105 -0.00115
F14 0.00047 0.00069 0.00056
F15 -0.00202 -0.00329 0.00323
F16 -0.00012 -0.00025 0.00025
F17 -0.00109 -0.00017 0.00118
F18 0.00235 0.00167 -0.00478
F19 -0.00163 -0.00123 -0.00350
F20 0.00322 0.00387 0.00013
F21 -0.00005 -0.00002 0.00002
F22 -0.00001 0.00009 0.00047
F23 -0.00003 0.00189 0.00783
F24 0.00000 0.00000 0.00054
Cs1 -0.00029 -0.00070 0.00138
Cs2 0.00002 -0.00087 0.00051
Cs3 -0.00054 -0.00005 -0.00039
Cs4 0.00212 0.00266 0.00001
Cs5 -0.00063 0.00067 0.00094
Cs6 -0.00245 -0.00018 -0.00099
Cs7 0.00031 -0.00032 -0.00004
Cs8 0.04406 0.00261 -0.00272
Po1 0.00106 0.00010 -0.00260
Po2 -0.01102 -0.01259 0.00276
Po3 0.00025 -0.00015 0.00032
Po4 0.00008 -0.00121 -0.00125
Po5 0.00017 -0.00004 -0.00224
Po6 -0.03925 -0.00108 0.00062
Po7 0.00038 -0.00009 -0.00040
Po8 -0.00190 0.00158 -0.00226

Cs8 moved by -0.00414 0.01442 0.00000; energy -200136.842693
F1 -0.00521 0.00464 0.00470
F2 0.00060 -0.00012 0.00085
F3 0.00091 -0.00261 -0.00069
F4 0.00019 0.00027 0.00104
F5 -0.00124 0.00006 0.00140
F6 -0.00020 -0.00013 -0.00004
F7 -0.00178 0.00281 -0.00377
F8 0.00083 0.00310 -0.00037
F9 0.00058 0.00007 0.00015
F10 -0.00045 0.00013 0.00007
F11 -0.00023 -0.00026 -0.00082
F12 -0.00055 -0.00057 -0.00025
F13 0.00027 -0.00303 -0.00056
F14 0.00045 0.00066 0.00054
F15 0.00084 0.00589 -0.00678
F16 -0.00008 -0.00037 0.00031
F17 -0.00059 -0.00013 0.00089
F18 0.00150 0.00217 -0.00259
F19 -0.00098 0.00193 0.00370
F20 -0.00201 -0.00484 -0.00060
F21 -0.00028 0.00029 0.00012
F22 0.00017 -0.00012 0.00055
F23 0.00111 0.00210 0.00205
F24 -0.00003 0.00009 0.00019
Cs1 0.00017 -0.00001 -0.00088
Cs2 0.00066 0.00108 -0.00144
Cs3 -0.00052 -0.00006 -0.00004
Cs4 -0.00165 0.00830 -0.00006
Cs5 -0.00028 0.00055 0.00088
Cs6 -0.00012 -0.00130 0.00073
Cs7 0.00032 -0.00031 0.00001
Cs8 0.00933 -0.03394 0.00141
Po1 0.00106 0.00045 -0.00228
Po2 0.01120 0.01425 0.00224
Po3 -0.00013 -0.00018 -0.00017
Po4 0.00067 0.00134 0.00196
Po5 0.00007 -0.00056 -0.00227
Po6 -0.01354 -0.00163 0.00182
Po7 0.00026 -0.00024 -0.00024
Po8 -0.00136 0.00023 -0.00175

Cs8 moved by 0.00414 -0.01442 0.00000; energy -200136.842697
F1 0.00381 -0.00476 -0.00649
F2 0.00053 -0.00008 0.00040
F3 -0.00019 0.00335 -0.00007
F4 0.00017 0.00028 0.00109
F5 -0.00071 0.00000 0.00114
F6 0.00212 0.00033 -0.00226
F7 0.00111 -0.00294 0.00368
F8 -0.00043 -0.00355 -0.00034
F9 0.00070 -0.00039 -0.00017
F10 -0.00060 -0.00013 0.00063
F11 0.00115 0.00111 0.00066
F12 -0.00032 -0.00022 -0.00025
F13 -0.00093 0.00317 -0.00123
F14 0.00048 0.00066 0.00080
F15 -0.00156 -0.00653 0.00562
F16 -0.00010 -0.00020 0.00017
F17 -0.00110 -0.00021 0.00114
F18 -0.00041 -0.00083 0.00046
F19 0.00032 -0.00238 -0.00420
F20 0.00259 0.00440 0.00006
F21 -0.00033 -0.00020 -0.00031
F22 0.00008 0.00034 0.00034
F23 -0.00054 -0.00211 -0.00168
F24 0.00001 -0.00005 0.00033
Cs1 -0.00045 -0.00065 0.00131
Cs2 -0.00034 -0.00044 0.00057
Cs3 -0.00051 -0.00007 -0.00041
Cs4 0.00287 -0.00802 0.00032
Cs5 0.00043 0.00052 -0.00102
Cs6 -0.00024 0.00119 0.00005
Cs7 0.00027 -0.00029 0.00033
Cs8 -0.01033 0.03339 -0.00091
Po1 0.00083 -0.00014 -0.00231
Po2 -0.01185 -0.01469 0.00264
Po3 -0.00010 -0.00028 -0.00004
Po4 -0.00043 -0.00136 -0.00190
Po5 0.00046 0.00027 -0.00208
Po6 0.01252 0.00165 0.00223
Po7 0.00018 0.00010 -0.00038
Po8 0.00082 -0.00024 0.00211

Cs8 moved by -0.00336 -0.00319 0.01427; energy -200136.842771
F1 -0.00181 0.00258 0.00677
F2 -0.00003 -0.00007 -0.00065
F3 -0.00045 0.00129 0.00119
F4 0.00012 -0.00007 -0.00019
F5 0.00010 0.00003 -0.00056
F6 0.00004 0.00062 0.00087
F7 -0.00094 -0.00095 0.00535
F8 0.00203 -0.00167 0.00218
F9 0.00173 -0.00041 -0.00238
F10 -0.00026 0.00012 -0.00098
F11 0.00253 -0.00024 0.00236
F12 -0.00097 -0.00024 -0.00175
F13 0.00056 0.00116 0.00101
F14 -0.00018 0.00034 -0.00047
F15 -0.00163 -0.00580 0.00849
F16 0.00000 -0.00023 -0.00046
F17 0.00007 0.00060 -0.00097
F18 -0.00015 -0.00036 0.00306
F19 -0.00109 -0.00100 0.00406
F20 0.00190 0.00257 0.00153
F21 -0.00058 -0.00042 -0.00167
F22 0.00046 0.00072 -0.00096
F23 -0.00052 0.00164 0.00818
F24 0.00017 -0.00007 -0.00060
Cs1 -0.00062 -0.00112 0.00161
Cs2 -0.00060 -0.00169 0.00160
Cs3 -0.00038 0.00011 0.00095
Cs4 0.00165 -0.00084 -0.00248
Cs5 -0.00039 0.00097 0.00079
Cs6 0.00020 0.00084 0.00167
Cs7 0.00049 -0.00041 0.00136
Cs8 0.01306 0.00978 -0.02099
Po1 0.00073 0.00006 0.00240
Po2 -0.00636 -0.00647 -0.00985
Po3 -0.00072 -0.00038 0.00044
Po4 0.00118 0.00174 0.00073
Po5 -0.00070 0.00005 0.00355
Po6 -0.01011 -0.00119 -0.01680
Po7 -0.00053 -0.00033 -0.00018
Po8 0.00198 -0.00123 0.00178

Cs8 moved by 0.00336 0.00319 -0.01427; energy -200136.842767
F1 0.00026 -0.00268 -0.00835
F2 0.00115 -0.00013 0.00189
F3 0.00118 -0.00053 -0.00194
F4 0.00025 0.00062 0.00231
F5 -0.00205 0.00003 0.00309
F6 0.00189 -0.00043 -0.00321
F7 0.00016 0.00086 -0.00557
F8 -0.00161 0.00123 -0.00289
F9 -0.00043 0.00009 0.00233
F10 -0.00079 -0.00012 0.00167
F11 -0.00161 0.00108 -0.00250
F12 0.00010 -0.00054 0.00125
F13 -0.00122 -0.00101 -0.00281
F14 0.00111 0.00097 0.00181
F15 0.00087 0.00525 -0.00959
F16 -0.00018 -0.00034 0.00093
F17 -0.00175 -0.00093 0.00299
F18 0.00125 0.00172 -0.00521
F19 0.00030 0.00040 -0.00470
F20 -0.00131 -0.00294 -0.00207
F21 -0.00002 0.00051 0.00147
F22 -0.00020 -0.00050 0.00185
F23 0.00085 -0.00164 -0.00760
F24 -0.00019 0.00011 0.00112
Cs1 0.00034 0.00047 -0.00118
Cs2 0.00092 0.00229 -0.00246
Cs3 -0.00064 -0.00024 -0.00139
Cs4 -0.00041 0.00113 0.00276
Cs5 0.00055 0.00009 -0.00093
Cs6 -0.00057 -0.00094 -0.00090
Cs7 0.00009 -0.00019 -0.00101
Cs8 -0.01298 -0.01030 0.02135
Po1 0.00116 0.00026 -0.00697
Po2 0.00563 0.00599 0.01479
Po3 0.00048 -0.00008 -0.00065
Po4 -0.00094 -0.00178 -0.00065
Po5 0.00121 -0.00034 -0.00787
Po6 0.00876 0.00110 0.02076
Po7 0.00097 0.00018 -0.00044
Po8 -0.00257 0.00125 -0.00144

Po1 moved by 0.01500 0.00002 -0.00002; energy -200136.840275
F1 -0.00112 -0.00010 -0.00219
F2 0.00135 0.00167 0.00168
F3 -0.00003 0.00075 -0.00035
F4 0.01215 0.01413 0.00694
F5 0.04404 -0.00202 -0.03218
F6 -0.00039 0.00095 -0.00003
F7 -0.00124 -0.00068 -0.00001
F8 0.00008 -0.00061 -0.00045
F9 0.00164 0.00295 -0.00121
F10 0.01440 0.01586 -0.01234
F11 0.00150 0.00075 -0.00035
F12 0.07164 -0.00853 0.04539
F13 -0.00078 0.00032 -0.00156
F14 0.07008 0.03458 0.04151
F15 -0.00059 -0.00055 -0.00101
F16 0.04286 -0.03503 -0.00313
F17 0.00317 0.00358 -0.00448
F18 -0.00033 -0.00066 -0.00009
F19 -0.00103 -0.00035 -0.00108
F20 0.00030 -0.00007 -0.00023
F21 0.00292 0.00355 0.00441
F22 0.06256 0.03099 -0.04308
F23 0.00077 -0.00027 -0.00018
F24 0.01859 -0.01274 0.00168
Cs1 -0.00008 -0.00130 0.00268
Cs2 -0.00706 -0.00400 0.00236
Cs3 0.03988 0.00145 -0.00209
Cs4 0.00040 -0.00003 -0.00066
Cs5 -0.00576 -0.00042 0.00732
Cs6 -0.00359 0.00537 0.00487
Cs7 0.00950 0.01475 0.00010
Cs8 -0.00004 -0.00006 -0.00015
Po1 -0.35868 -0.01679 -0.00483
Po2 0.00056 -0.00094 0.00331
Po3 0.00054 0.00685 -0.00537
Po4 0.00005 -0.00013 -0.00020
Po5 -0.02526 -0.04711 0.00006
Po6 0.00092 0.00096 0.00251
Po7 0.00704 -0.00725 -0.00861
Po8 -0.00096 0.00013 0.00102

Po1 moved by -0.01500 -0.00002 0.00002; energy -200136.840246
F1 -0.00062 0.00014 0.00066
F2 -0.00015 -0.00182 -0.00043
F3 0.00075 0.00001 -0.00041
F4 -0.01149 -0.01384 -0.00461
F5 -0.04801 0.00182 0.03782
F6 0.00231 -0.00076 -0.00229
F7 0.00037 0.00062 -0.00022
F8 0.00032 0.00017 -0.00026
F9 -0.00030 -0.00323 0.00115
F10 -0.01508 -0.01616 0.01270
F11 -0.00059 0.00009 0.00019
F12 -0.07668 0.00783 -0.05027
F13 0.00012 -0.00017 -0.00023
F14 -0.06533 -0.03074 -0.03640
F15 -0.00038 -0.00044 0.00009
F16 -0.04303 0.03555 0.00367
F17 -0.00488 -0.00392 0.00653
F18 0.00145 0.00201 -0.00205
F19 0.00023 -0.00027 0.00047
F20 0.00031 -0.00028 -0.00032
F21 -0.00356 -0.00348 -0.00463
F22 -0.06046 -0.02887 0.04105
F23 -0.00016 0.00031 0.00058
F24 -0.01890 0.01254 -0.00119
Cs1 -0.00020 0.00063 -0.00225
Cs2 0.00744 0.00459 -0.00316
Cs3 -0.04094 -0.00167 0.00168
Cs4 0.00084 0.00031 0.00093
Cs5 0.00589 0.00149 -0.00752
Cs6 0.00326 -0.00547 -0.00407
Cs7 -0.00894 -0.01530 0.00024
Cs8 0.00017 -0.00023 0.00033
Po1 0.36070 0.01273 0.00071
Po2 -0.00129 0.00046 0.00156
Po3 -0.00074 -0.00727 0.00514
Po4 0.00019 0.00012 0.00029
Po5 0.02572 0.04662 -0.00431
Po6 -0.00218 -0.00107 0.00150
Po7 -0.00657 0.00709 0.00796
Po8 0.00040 -0.00016 -0.00062

Po1 moved by -0.00414 0.01442 0.00000; energy -200136.840488
F1 -0.00072 -0.00003 -0.00067
F2 0.01040 -0.01000 0.00402
F3 0.00062 0.00061 0.00086
F4 0.00066 -0.01337 -0.00500
F5 -0.01886 0.01905 0.01841
F6 0.00120 0.00005 -0.00101
F7 -0.00067 -0.00082 -0.00033
F8 0.00027 -0.00048 -0.00051
F9 0.01011 -0.01318 -0.00502
F10 -0.00477 -0.01449 0.01353
F11 0.00066 0.00187 0.00043
F12 -0.02842 0.02578 -0.02233
F13 -0.00027 0.00003 -0.00045
F14 0.01465 0.03755 0.01755
F15 -0.00031 -0.00030 0.00012
F16 -0.04895 0.14395 0.01121
F17 -0.00489 -0.01052 0.00836
F18 0.00002 0.00049 -0.00030
F19 -0.00046 0.00071 -0.00109
F20 0.00071 0.00009 0.00102
F21 -0.00390 -0.01374 -0.00764
F22 0.01630 0.04384 -0.02794
F23 0.00100 -0.00150 0.00047
F24 0.00164 -0.01724 0.00037
Cs1 -0.00085 0.00238 -0.00193
Cs2 -0.00266 0.00640 -0.01332
Cs3 -0.01085 -0.00775 -0.00042
Cs4 0.00078 -0.00004 -0.00046
Cs5 0.00100 -0.00352 0.00064
Cs6 0.00312 0.00004 0.00751
Cs7 0.01114 0.01181 0.00043
Cs8 0.00015 0.00015 0.00013
Po1 0.08804 -0.31935 0.00406
Po2 -0.00131 -0.00228 0.00091
Po3 0.00310 -0.00012 -0.00372
Po4 0.00020 -0.00013 0.00006
Po5 -0.03293 0.13140 -0.00270
Po6 -0.00113 0.00151 0.00089
Po7 -0.00352 0.00065 0.00393
Po8 -0.00030 0.00049 -0.00003

Po1 moved by 0.00414 -0.01442 0.00000; energy -200136.840545
F1 -0.00101 0.00007 -0.00084
F2 -0.00937 0.00981 -0.00283
F3 0.00011 0.00015 -0.00163
F4 0.00017 0.01312 0.00777
F5 0.01701 -0.01942 -0.01588
F6 0.00069 0.00016 -0.00131
F7 -0.00020 0.00077 0.00010
F8 0.00012 0.00004 -0.00019
F9 -0.00889 0.01287 0.00505
F10 0.00446 0.01357 -0.01361
F11 0.00025 -0.00103 -0.00058
F12 0.02746 -0.02708 0.02165
F13 -0.00038 0.00012 -0.00134
F14 -0.01355 -0.03670 -0.01618
F15 -0.00065 -0.00068 -0.00104
F16 0.04314 -0.12856 -0.00940
F17 0.00328 0.01028 -0.00647
F18 0.00109 0.00085 -0.00182
F19 -0.00033 -0.00134 0.00048
F20 -0.00010 -0.00043 -0.00156
F21 0.00334 0.01389 0.00753
F22 -0.01550 -0.04388 0.02840
F23 -0.00038 0.00155 -0.00005
F24 -0.00177 0.01682 0.00014
Cs1 0.00057 -0.00306 0.00245
Cs2 0.00301 -0.00586 0.01238
Cs3 0.00999 0.00779 -0.00004
Cs4 0.00044 0.00032 0.00074
Cs5 -0.00087 0.00461 -0.00088
Cs6 -0.00353 -0.00007 -0.00678
Cs7 -0.01054 -0.01251 -0.00009
Cs8 -0.00002 -0.00043 0.00005
Po1 -0.08294 0.30917 -0.00911
Po2 0.00057 0.00178 0.00396
Po3 -0.00336 -0.00025 0.00352
Po4 0.00005 0.00012 0.00004
Po5 0.03394 -0.13351 -0.00156
Po6 -0.00016 -0.00162 0.00310
Po7 0.00403 -0.00090 -0.00458
Po8 -0.00023 -0.00051 0.00044

Po1 moved by -0.00336 -0.00319 0.01427; energy -200136.840103
F1 -0.00351 0.00005 -0.00718
F2 0.00157 0.00359 0.00746
F3 0.00114 -0.00021 -0.00635
F4 -0.00227 0.01637 0.02954
F5 -0.04821 -0.00179 0.07564
F6 0.00712 -0.00174 -0.01074
F7 0.00252 -0.00104 -0.00659
F8 0.00048 -0.00009 -0.00361
F9 -0.00605 0.00184 0.00992
F10 -0.00876 -0.01803 0.03032
F11 -0.00391 0.00054 -0.00968
F12 0.02930 -0.01254 0.05604
F13 -0.00139 0.00175 -0.00697
F14 0.01774 0.01019 0.04819
F15 -0.00296 -0.00238 -0.00546
F16 -0.00573 -0.01026 0.03192
F17 -0.00649 -0.00227 0.01306
F18 0.00450 0.00429 -0.01104
F19 0.00088 0.00200 -0.00670
F20 0.00005 -0.00003 -0.00531
F21 0.00378 0.00697 0.01005
F22 -0.05798 -0.04976 0.09343
F23 -0.00269 -0.00091 -0.00794
F24 -0.00456 0.00459 0.01576
Cs1 0.00005 -0.00099 0.00186
Cs2 0.00847 -0.01355 0.01567
Cs3 -0.00853 0.00105 -0.01806
Cs4 0.00063 0.00024 0.00608
Cs5 0.00430 0.00140 0.01753
Cs6 0.00250 0.00809 0.00821
Cs7 -0.00497 -0.00785 -0.01219
Cs8 0.00038 -0.00013 0.00492
Po1 0.08145 0.07779 -0.36092
Po2 0.00034 -0.00075 0.02776
Po3 -0.00397 -0.01115 0.00549
Po4 -0.00104 -0.00038 0.00314
Po5 0.01581 -0.01399 -0.06739
Po6 -0.00073 -0.00071 0.02621
Po7 -0.00879 0.00997 0.00576
Po8 -0.00045 -0.00020 0.00217

Po1 moved by 0.00336 0.00319 -0.01427; energy -200136.840166
F1 0.00177 -0.00001 0.00562
F2 -0.00040 -0.00374 -0.00615
F3 -0.00041 0.00098 0.00559
F4 0.00289 -0.01619 -0.02679
F5 0.04084 0.00151 -0.06687
F6 -0.00521 0.00193 0.00842
F7 -0.00339 0.00098 0.00635
F8 -0.00008 -0.00035 0.00291
F9 0.00737 -0.00220 -0.01001
F10 0.00805 0.01769 -0.02994
F11 0.00484 0.00030 0.00956
F12 -0.03210 0.01163 -0.05761
F13 0.00073 -0.00159 0.00517
F14 -0.01623 -0.00862 -0.04672
F15 0.00200 0.00140 0.00454
F16 0.00579 0.00905 -0.03142
F17 0.00475 0.00193 -0.01093
F18 -0.00339 -0.00292 0.00889
F19 -0.00168 -0.00262 0.00609
F20 0.00057 -0.00030 0.00478
F21 -0.00438 -0.00689 -0.01031
F22 0.06460 0.05502 -0.09942
F23 0.00332 0.00093 0.00835
F24 0.00452 -0.00472 -0.01514
Cs1 -0.00033 0.00031 -0.00144
Cs2 -0.00822 0.01431 -0.01660
Cs3 0.00748 -0.00112 0.01755
Cs4 0.00061 0.00003 -0.00581
Cs5 -0.00407 -0.00029 -0.01751
Cs6 -0.00289 -0.00822 -0.00737
Cs7 0.00550 0.00718 0.01256
Cs8 -0.00025 -0.00015 -0.00474
Po1 -0.07985 -0.08075 0.35750
Po2 -0.00110 0.00024 -0.02292
Po3 0.00371 0.01066 -0.00569
Po4 0.00130 0.00038 -0.00302
Po5 -0.01533 0.01354 0.06286
Po6 -0.00054 0.00060 -0.02217
Po7 0.00925 -0.01011 -0.00643
Po8 -0.00007 0.00019 -0.00173

Po2 moved by 0.01500 0.00002 -0.00002; energy -200136.840398
F1 0.00033 0.00178 0.00114
F2 0.00033 -0.00011 -0.00079
F3 0.04131 -0.00480 -0.02688
F4 -0.00020 0.00034 0.00042
F5 -0.00237 0.00084 0.00231
F6 0.04304 -0.00270 -0.03033
F7 0.00091 0.00275 -0.00223
F8 0.00341 0.01963 -0.00070
F9 -0.00007 -0.00084 -0.00014
F10 -0.00075 0.00015 0.00046
F11 0.06798 -0.00673 0.04292
F12 0.00066 0.00005 -0.00041
F13 0.02814 0.00148 0.01256
F14 0.00038 0.00065 0.00003
F15 0.04887 0.02321 0.02381
F16 -0.00030 -0.00019 0.00015
F17 -0.00190 -0.00168 0.00220
F18 0.00574 0.00297 -0.00582
F19 0.04747 0.02146 -0.02523
F20 0.02795 -0.00675 0.00190
F21 0.00037 -0.00028 -0.00035
F22 -0.00063 0.00003 -0.00019
F23 0.00502 0.00135 0.00442
F24 -0.00012 0.00010 0.00043
Cs1 -0.00568 -0.00066 0.00754
Cs2 -0.00398 0.00556 0.00554
Cs3 -0.00074 -0.00023 -0.00101
Cs4 0.04841 0.00133 -0.00147
Cs5 0.00033 -0.00080 0.00332
Cs6 -0.00719 -0.00450 0.00182
Cs7 0.00019 -0.00023 -0.00015
Cs8 0.01069 0.01489 -0.00034
Po1 0.00186 -0.00056 -0.00151
Po2 -0.34116 -0.02041 -0.00123
Po3 0.00004 -0.00026 -0.00018
Po4 0.00065 0.00703 -0.00723
Po5 0.00168 0.00070 -0.00188
Po6 -0.02670 -0.04741 0.00385
Po7 -0.00033 0.00037 0.00066
Po8 0.00635 -0.00753 -0.00743

Po2 moved by -0.01500 -0.00002 0.00002; energy -200136.840414
F1 -0.00218 -0.00175 -0.00268
F2 0.00081 -0.00009 0.00204
F3 -0.04185 0.00729 0.02758
F4 0.00056 0.00021 0.00170
F5 0.00041 -0.00078 0.00022
F6 -0.03913 0.00264 0.02528
F7 -0.00186 -0.00279 0.00202
F8 -0.00290 -0.01995 0.00000
F9 0.00135 0.00051 0.00011
F10 -0.00030 -0.00015 0.00023
F11 -0.06335 0.00685 -0.03933
F12 -0.00152 -0.00084 -0.00008
F13 -0.02949 -0.00029 -0.01526
F14 0.00056 0.00066 0.00131
F15 -0.05227 -0.02638 -0.02723
F16 0.00013 -0.00038 0.00033
F17 0.00021 0.00134 -0.00017
F18 -0.00457 -0.00158 0.00361
F19 -0.04940 -0.02369 0.02643
F20 -0.02665 0.00725 -0.00237
F21 -0.00098 0.00037 0.00016
F22 0.00089 0.00019 0.00107
F23 -0.00434 -0.00126 -0.00396
F24 0.00010 -0.00006 0.00010
Cs1 0.00540 0.00001 -0.00704
Cs2 0.00425 -0.00492 -0.00643
Cs3 -0.00029 0.00010 0.00055
Cs4 -0.04708 -0.00096 0.00171
Cs5 -0.00018 0.00186 -0.00344
Cs6 0.00678 0.00441 -0.00108
Cs7 0.00039 -0.00037 0.00048
Cs8 -0.01053 -0.01521 0.00053
Po1 0.00002 0.00087 -0.00308
Po2 0.33939 0.02114 0.00513
Po3 -0.00024 -0.00020 -0.00002
Po4 -0.00044 -0.00706 0.00735
Po5 -0.00115 -0.00099 -0.00247
Po6 0.02555 0.04696 0.00013
Po7 0.00080 -0.00051 -0.00128
Po8 -0.00689 0.00751 0.00784

Po2 moved by -0.00414 0.01442 0.00000; energy -200136.840822
F1 0.00597 -0.00730 0.00114
F2 0.00076 -0.00009 0.00034
F3 -0.03783 0.04493 0.04184
F4 0.00013 0.00039 0.00148
F5 -0.00040 -0.00026 0.00131
F6 -0.01278 0.01925 0.01231
F7 0.00614 -0.00879 -0.00384
F8 0.01531 -0.05811 0.00101
F9 0.00050 -0.00123 -0.00054
F10 -0.00026 -0.00032 0.00171
F11 -0.02312 0.02681 -0.02150
F12 -0.00003 0.00113 0.00057
F13 -0.01971 0.03046 -0.02792
F14 0.00058 0.00081 0.00141
F15 0.00928 0.03213 0.01060
F16 -0.00013 0.00014 -0.00001
F17 -0.00161 -0.00018 0.00170
F18 -0.00254 -0.00742 0.00430
F19 0.01152 0.03771 -0.02254
F20 0.00981 0.03341 0.00148
F21 0.00018 -0.00163 -0.00034
F22 -0.00002 0.00117 -0.00015
F23 -0.00202 -0.01024 -0.00514
F24 0.00041 -0.00019 0.00145
Cs1 0.00092 -0.00417 0.00357
Cs2 0.00426 -0.00031 0.00815
Cs3 -0.00038 -0.00022 -0.00094
Cs4 -0.01153 -0.01059 0.00000
Cs5 -0.00077 0.00315 -0.00390
Cs6 -0.00357 0.00782 -0.00963
Cs7 0.00034 0.00001 0.00029
Cs8 0.00899 0.01365 0.00069
Po1 0.00002 -0.00187 -0.00367
Po2 0.07588 -0.27614 0.00724
Po3 -0.00023 -0.00050 0.00036
Po4 0.00391 -0.00161 -0.00417
Po5 -0.00010 0.00167 -0.00311
Po6 -0.03378 0.13263 0.00139
Po7 0.00021 0.00030 -0.00044
Po8 -0.00431 0.00360 0.00350

Po2 moved by 0.00414 -0.01442 0.00000; energy -200136.840874
F1 -0.00758 0.00739 -0.00257
F2 0.00037 -0.00010 0.00089
F3 0.03575 -0.04101 -0.03960
F4 0.00023 0.00016 0.00064
F5 -0.00154 0.00030 0.00122
F6 0.01530 -0.01879 -0.01546
F7 -0.00691 0.00876 0.00351
F8 -0.01509 0.05827 -0.00170
F9 0.00079 0.00090 0.00050
F10 -0.00080 0.00031 -0.00102
F11 0.02493 -0.02568 0.02231
F12 -0.00084 -0.00192 -0.00107
F13 0.01741 -0.02778 0.02376
F14 0.00034 0.00051 -0.00006
F15 -0.01112 -0.03327 -0.01212
F16 -0.00005 -0.00071 0.00048
F17 -0.00008 -0.00014 0.00031
F18 0.00352 0.00873 -0.00626
F19 -0.01348 -0.03896 0.02319
F20 -0.00785 -0.03107 -0.00187
F21 -0.00079 0.00171 0.00012
F22 0.00027 -0.00094 0.00104
F23 0.00255 0.01024 0.00542
F24 -0.00044 0.00023 -0.00093
Cs1 -0.00119 0.00350 -0.00302
Cs2 -0.00388 0.00086 -0.00897
Cs3 -0.00065 0.00010 0.00049
Cs4 0.01263 0.01069 0.00027
Cs5 0.00090 -0.00207 0.00368
Cs6 0.00319 -0.00782 0.01049
Cs7 0.00024 -0.00061 0.00006
Cs8 -0.00887 -0.01381 -0.00052
Po1 0.00187 0.00218 -0.00091
Po2 -0.07253 0.26671 -0.00417
Po3 0.00000 0.00002 -0.00054
Po4 -0.00363 0.00149 0.00429
Po5 0.00064 -0.00195 -0.00119
Po6 0.03238 -0.13251 0.00263
Po7 0.00024 -0.00045 -0.00019
Po8 0.00373 -0.00347 -0.00309

Po2 moved by -0.00336 -0.00319 0.01427; energy -200136.840259
F1 0.00087 0.00507 0.00741
F2 -0.00205 0.00026 -0.00591
F3 -0.02063 -0.00533 0.05020
F4 -0.00023 -0.00006 -0.00507
F5 0.00505 -0.00089 -0.00847
F6 -0.03295 0.00176 0.05619
F7 -0.00727 -0.00075 0.01081
F8 -0.00364 0.00529 0.00967
F9 0.00329 -0.00201 -0.00670
F10 -0.00032 0.00187 -0.00567
F11 0.02321 -0.01389 0.05132
F12 -0.00509 -0.00069 -0.01032
F13 0.00182 -0.00085 0.04191
F14 -0.00248 -0.00109 -0.00473
F15 0.01210 0.00593 0.04493
F16 0.00039 -0.00091 -0.00318
F17 0.00310 0.00420 -0.00947
F18 -0.00607 0.00027 0.01194
F19 -0.04602 -0.04401 0.07975
F20 -0.00745 -0.00524 0.02625
F21 -0.00290 -0.00193 -0.00839
F22 0.00203 0.00254 -0.00664
F23 0.00452 0.00569 0.01059
F24 -0.00045 0.00055 -0.00483
Cs1 0.00326 0.00222 0.01717
Cs2 0.00449 0.00961 0.00880
Cs3 -0.00046 -0.00005 0.00582
Cs4 -0.00885 0.00216 -0.01947
Cs5 0.00063 -0.00117 0.00301
Cs6 0.00751 -0.01316 0.01590
Cs7 0.00058 -0.00022 0.00521
Cs8 -0.00526 -0.00775 -0.01240
Po1 0.00176 -0.00045 0.02304
Po2 0.07713 0.07170 -0.34707
Po3 -0.00119 -0.00051 0.00286
Po4 -0.00542 -0.01056 0.00680
Po5 0.00020 -0.00093 0.02383
Po6 0.01520 -0.01534 -0.06314
Po7 0.00033 -0.00070 0.00167
Po8 -0.00875 0.00936 0.00636

Po2 moved by 0.00336 0.00319 -0.01427; energy -200136.840194
F1 -0.00271 -0.00503 -0.00903
F2 0.00318 -0.00046 0.00718
F3 0.02013 0.00754 -0.04984
F4 0.00060 0.00061 0.00721
F5 -0.00701 0.00094 0.01101
F6 0.03920 -0.00230 -0.06319
F7 0.00632 0.00076 -0.01096
F8 0.00402 -0.00570 -0.01033
F9 -0.00201 0.00169 0.00668
F10 -0.00073 -0.00188 0.00636
F11 -0.02057 0.01446 -0.05036
F12 0.00419 -0.00011 0.00978
F13 -0.00360 0.00263 -0.04524
F14 0.00341 0.00240 0.00607
F15 -0.01348 -0.00722 -0.04592
F16 -0.00057 0.00034 0.00366
F17 -0.00478 -0.00455 0.01153
F18 0.00728 0.00113 -0.01424
F19 0.04091 0.03865 -0.07536
F20 0.00824 0.00539 -0.02681
F21 0.00229 0.00203 0.00820
F22 -0.00178 -0.00232 0.00754
F23 -0.00388 -0.00559 -0.01009
F24 0.00043 -0.00051 0.00534
Cs1 -0.00362 -0.00293 -0.01689
Cs2 -0.00414 -0.00893 -0.00975
Cs3 -0.00057 -0.00007 -0.00627
Cs4 0.01013 -0.00190 0.01982
Cs5 -0.00049 0.00224 -0.00312
Cs6 -0.00778 0.01293 -0.01506
Cs7 0.00000 -0.00038 -0.00487
Cs8 0.00540 0.00747 0.01255
Po1 0.00016 0.00078 -0.02762
Po2 -0.07718 -0.06942 0.35097
Po3 0.00096 0.00005 -0.00308
Po4 0.00573 0.01061 -0.00669
Po5 0.00034 0.00063 -0.02822
Po6 -0.01632 0.01485 0.06732
Po7 0.00010 0.00054 -0.00235
Po8 0.00821 -0.00939 -0.00592

Po3 moved by 0.01500 0.00002 -0.00002; energy -200136.842441
F1 -0.00015 0.00015 -0.00072
F2 0.00123 0.00087 0.00131
F3 0.00032 0.00055 -0.00007
F4 -0.00128 -0.00029 0.00276
F5 0.00227 -0.00041 0.00118
F6 0.00060 -0.00003 -0.00110
F7 -0.00027 0.00003 0.00028
F8 0.00025 -0.00024 -0.00043
F9 -0.00090 0.00030 0.00126
F10 -0.00064 -0.00134 0.00149
F11 0.00052 0.00031 0.00055
F12 0.00007 -0.00035 0.00045
F13 0.00039 0.00056 -0.00132
F14 -0.00037 -0.00007 0.00006
F15 -0.00004 -0.00022 -0.00043
F16 -0.00034 -0.00024 0.00034
F17 0.00100 0.00069 0.00215
F18 -0.00160 -0.00020 -0.00320
F19 -0.00027 -0.00040 0.00024
F20 -0.00022 -0.00038 0.00032
F21 0.00055 0.00073 0.00133
F22 -0.00038 -0.00035 0.00103
F23 0.00028 0.00009 0.00079
F24 0.00240 -0.00017 -0.00042
Cs1 0.01053 -0.00352 0.00415
Cs2 0.00017 0.00019 -0.00143
Cs3 0.00195 -0.00165 0.00384
Cs4 0.00057 0.00012 -0.00072
Cs5 0.00439 0.00633 0.00255
Cs6 -0.00037 0.00000 -0.00057
Cs7 0.00032 0.00038 0.00164
Cs8 -0.00031 -0.00026 -0.00066
Po1 0.00153 0.00372 -0.00538
Po2 -0.00022 -0.00031 0.00131
Po3 -0.06888 0.01113 0.03627
Po4 0.03391 -0.02351 -0.03153
Po5 0.00553 -0.00052 -0.01261
Po6 -0.00130 -0.00057 0.00174
Po7 -0.00560 -0.00526 0.00683
Po8 0.01434 0.01416 -0.01329

Po3 moved by -0.01500 -0.00002 0.00002; energy -200136.842448
F1 -0.00158 -0.00011 -0.00082
F2 -0.00015 -0.00108 -0.00012
F3 0.00040 0.00022 -0.00068
F4 0.00166 0.00084 -0.00057
F5 -0.00414 0.00056 0.00125
F6 0.00129 0.00021 -0.00120
F7 -0.00060 -0.00009 -0.00051
F8 0.00014 -0.00020 -0.00027
F9 0.00218 -0.00062 -0.00128
F10 -0.00040 0.00132 -0.00080
F11 0.00039 0.00053 -0.00069
F12 -0.00095 -0.00045 -0.00094
F13 -0.00104 -0.00041 -0.00047
F14 0.00131 0.00138 0.00129
F15 -0.00093 -0.00077 -0.00049
F16 0.00017 -0.00032 0.00012
F17 -0.00253 -0.00112 -0.00016
F18 0.00268 0.00161 0.00108
F19 -0.00053 -0.00023 -0.00084
F20 0.00083 0.00003 -0.00085
F21 -0.00115 -0.00064 -0.00151
F22 0.00065 0.00059 -0.00014
F23 0.00034 -0.00005 -0.00038
F24 -0.00240 0.00020 0.00087
Cs1 -0.01049 0.00269 -0.00358
Cs2 0.00016 0.00044 0.00054
Cs3 -0.00297 0.00157 -0.00436
Cs4 0.00067 0.00017 0.00100
Cs5 -0.00418 -0.00511 -0.00264
Cs6 0.00001 -0.00010 0.00135
Cs7 0.00027 -0.00098 -0.00129
Cs8 0.00043 -0.00003 0.00083
Po1 0.00023 -0.00338 0.00085
Po2 -0.00051 -0.00016 0.00354
Po3 0.06799 -0.01261 -0.03708
Po4 -0.03383 0.02430 0.03242
Po5 -0.00500 0.00019 0.00811
Po6 0.00004 0.00045 0.00225
Po7 0.00608 0.00508 -0.00741
Po8 -0.01456 -0.01395 0.01357

Po3 moved by -0.00414 0.01442 0.00000; energy -200136.842099
F1 -0.00107 -0.00015 -0.00101
F2 0.00128 0.00005 0.00080
F3 0.00031 0.00054 -0.00041
F4 -0.00009 0.00212 0.00144
F5 -0.00310 0.00276 0.00270
F6 0.00098 -0.00007 -0.00110
F7 -0.00025 -0.00008 -0.00034
F8 0.00015 -0.00037 -0.00029
F9 0.00173 -0.00072 -0.00098
F10 -0.00095 0.00289 -0.00019
F11 0.00049 0.00041 -0.00010
F12 -0.00002 -0.00041 0.00025
F13 -0.00033 0.00027 -0.00094
F14 -0.00014 0.00022 0.00051
F15 -0.00022 -0.00048 -0.00017
F16 0.00006 -0.00191 0.00062
F17 0.00021 0.00298 -0.00061
F18 0.00053 0.00291 -0.00187
F19 -0.00040 -0.00029 -0.00033
F20 0.00024 -0.00008 -0.00034
F21 -0.00050 -0.00026 -0.00071
F22 -0.00090 -0.00098 0.00161
F23 0.00019 -0.00008 0.00003
F24 -0.00082 0.00178 0.00025
Cs1 -0.00601 0.00075 -0.00174
Cs2 0.00009 0.00058 -0.00036
Cs3 -0.00357 0.00092 -0.00426
Cs4 0.00059 0.00010 0.00015
Cs5 0.00440 0.00452 0.00169
Cs6 -0.00012 -0.00020 0.00054
Cs7 0.00169 0.00135 0.00262
Cs8 0.00008 -0.00009 0.00012
Po1 0.00760 0.00120 -0.01049
Po2 -0.00044 -0.00048 0.00238
Po3 0.03111 -0.11007 -0.00019
Po4 -0.03296 0.03720 0.03625
Po5 -0.00534 -0.00503 0.00621
Po6 -0.00078 0.00009 0.00269
Po7 -0.00301 0.01124 -0.00096
Po8 0.00928 0.04688 -0.03350

Po3 moved by 0.00414 -0.01442 0.00000; energy -200136.842105
F1 -0.00068 0.00019 -0.00053
F2 -0.00015 -0.00024 0.00044
F3 0.00042 0.00020 -0.00033
F4 0.00044 -0.00158 0.00069
F5 0.00115 -0.00248 -0.00026
F6 0.00094 0.00025 -0.00124
F7 -0.00064 0.00004 0.00013
F8 0.00024 -0.00007 -0.00040
F9 -0.00047 0.00041 0.00098
F10 -0.00011 -0.00291 0.00090
F11 0.00043 0.00042 -0.00004
F12 -0.00084 -0.00038 -0.00073
F13 -0.00034 -0.00013 -0.00086
F14 0.00106 0.00109 0.00082
F15 -0.00075 -0.00050 -0.00076
F16 -0.00024 0.00135 -0.00013
F17 -0.00177 -0.00350 0.00254
F18 0.00049 -0.00160 -0.00012
F19 -0.00040 -0.00033 -0.00027
F20 0.00037 -0.00028 -0.00019
F21 -0.00009 0.00036 0.00053
F22 0.00113 0.00117 -0.00068
F23 0.00043 0.00013 0.00040
F24 0.00081 -0.00174 0.00029
Cs1 0.00586 -0.00140 0.00224
Cs2 0.00023 0.00006 -0.00054
Cs3 0.00250 -0.00103 0.00372
Cs4 0.00064 0.00018 0.00012
Cs5 -0.00414 -0.00339 -0.00176
Cs6 -0.00024 0.00009 0.00022
Cs7 -0.00112 -0.00196 -0.00234
Cs8 0.00003 -0.00020 0.00005
Po1 -0.00560 -0.00087 0.00576
Po2 -0.00030 0.00001 0.00247
Po3 -0.02970 0.10996 -0.00284
Po4 0.03191 -0.03603 -0.03461
Po5 0.00594 0.00482 -0.01070
Po6 -0.00042 -0.00017 0.00121
Po7 0.00337 -0.01144 0.00046
Po8 -0.01041 -0.04848 0.03537

Po3 moved by -0.00336 -0.00319 0.01427; energy -200136.842093
F1 -0.00171 -0.00021 -0.00180
F2 0.00363 0.00007 0.00309
F3 0.00044 -0.00008 -0.00095
F4 0.00076 0.00012 0.00280
F5 -0.00127 -0.00024 0.00443
F6 0.00173 0.00029 -0.00260
F7 -0.00030 -0.00025 -0.00070
F8 0.00002 -0.00015 -0.00067
F9 0.00197 -0.00045 -0.00109
F10 0.00029 0.00026 -0.00040
F11 0.00012 0.00059 -0.00103
F12 -0.00092 -0.00012 -0.00102
F13 -0.00036 -0.00010 -0.00147
F14 0.00220 0.00163 0.00245
F15 -0.00119 -0.00072 -0.00149
F16 0.00010 0.00053 0.00001
F17 -0.00058 -0.00145 0.00444
F18 -0.00037 -0.00102 -0.00187
F19 -0.00024 0.00027 -0.00115
F20 0.00000 -0.00079 -0.00017
F21 -0.00044 -0.00048 -0.00097
F22 0.00129 0.00112 -0.00077
F23 0.00002 -0.00024 -0.00064
F24 0.00144 -0.00064 -0.00143
Cs1 0.00026 -0.00029 -0.00142
Cs2 0.00022 0.00040 0.00059
Cs3 0.00336 -0.00249 0.00281
Cs4 0.00063 0.00022 0.00048
Cs5 -0.00086 -0.00044 -0.00208
Cs6 0.00002 -0.00010 0.00174
Cs7 0.00158 0.00184 0.00129
Cs8 -0.00024 -0.00030 0.00070
Po1 -0.00561 -0.00602 0.00360
Po2 -0.00046 0.00027 0.00579
Po3 0.04808 0.03262 -0.10298
Po4 -0.03320 0.02550 0.04489
Po5 -0.01034 0.00226 0.00320
Po6 0.00067 0.00065 0.00356
Po7 0.00928 0.00148 -0.01435
Po8 -0.02001 -0.05355 0.05518

Po3 moved by 0.00336 0.00319 -0.01427; energy -200136.842103
F1 -0.00003 0.00025 0.00026
F2 -0.00253 -0.00026 -0.00186
F3 0.00029 0.00083 0.00021
F4 -0.00036 0.00046 -0.00074
F5 -0.00070 0.00043 -0.00199
F6 0.00016 -0.00010 0.00031
F7 -0.00059 0.00020 0.00050
F8 0.00036 -0.00029 -0.00002
F9 -0.00071 0.00013 0.00108
F10 -0.00136 -0.00026 0.00110
F11 0.00080 0.00024 0.00090
F12 0.00006 -0.00068 0.00055
F13 -0.00030 0.00024 -0.00032
F14 -0.00130 -0.00033 -0.00114
F15 0.00023 -0.00027 0.00057
F16 -0.00027 -0.00112 0.00047
F17 -0.00105 0.00106 -0.00254
F18 0.00142 0.00228 -0.00017
F19 -0.00056 -0.00090 0.00057
F20 0.00061 0.00043 -0.00036
F21 -0.00016 0.00059 0.00080
F22 -0.00107 -0.00093 0.00170
F23 0.00061 0.00029 0.00107
F24 -0.00148 0.00071 0.00193
Cs1 -0.00059 -0.00036 0.00188
Cs2 0.00011 0.00023 -0.00149
Cs3 -0.00450 0.00244 -0.00335
Cs4 0.00061 0.00006 -0.00022
Cs5 0.00099 0.00148 0.00198
Cs6 -0.00038 -0.00001 -0.00100
Cs7 -0.00101 -0.00249 -0.00098
Cs8 0.00036 0.00001 -0.00054
Po1 0.00766 0.00649 -0.00834
Po2 -0.00027 -0.00074 -0.00096
Po3 -0.04700 -0.03180 0.10148
Po4 0.03266 -0.02459 -0.04427
Po5 0.01107 -0.00265 -0.00761
Po6 -0.00189 -0.00074 0.00033
Po7 -0.00882 -0.00158 0.01367
Po8 0.01892 0.05124 -0.05349

Po4 moved by 0.01500 0.00002 -0.00002; energy -200136.842449
F1 0.00007 0.00104 0.00003
F2 0.00123 0.00003 0.00064
F3 0.00033 -0.00036 0.00040
F4 0.00097 0.00080 0.00062
F5 -0.00125 -0.00009 0.00128
F6 0.00419 -0.00063 -0.00111
F7 -0.00205 0.00027 0.00122
F8 -0.00043 0.00068 0.00007
F9 0.00082 -0.00010 0.00039
F10 -0.00050 0.00007 0.00060
F11 0.00111 0.00045 0.00079
F12 -0.00037 -0.00046 0.00037
F13 -0.00148 -0.00130 0.00083
F14 0.00095 0.00092 0.00075
F15 -0.00137 -0.00132 -0.00106
F16 -0.00002 -0.00046 0.00024
F17 -0.00286 -0.00118 -0.00117
F18 0.00221 0.00123 -0.00011
F19 -0.00102 -0.00087 0.00034
F20 0.00235 -0.00025 -0.00086
F21 -0.00036 0.00012 0.00045
F22 0.00022 0.00003 0.00096
F23 0.00116 0.00058 0.00147
F24 -0.00059 -0.00006 0.00085
Cs1 0.00362 0.00476 0.00259
Cs2 0.00000 0.00032 -0.00135
Cs3 -0.00058 -0.00010 -0.00107
Cs4 0.00293 -0.00154 0.00430
Cs5 0.01107 -0.00265 0.00379
Cs6 -0.00019 -0.00013 -0.00058
Cs7 -0.00005 -0.00036 -0.00057
Cs8 0.00013 0.00045 0.00135
Po1 0.00087 0.00021 -0.00352
Po2 0.00026 0.00382 -0.00242
Po3 0.03384 -0.02464 -0.03253
Po4 -0.06782 0.01405 0.03658
Po5 -0.00028 -0.00057 -0.00232
Po6 0.00492 -0.00092 -0.00638
Po7 0.01408 0.01301 -0.01299
Po8 -0.00613 -0.00488 0.00713

Po4 moved by -0.01500 -0.00002 0.00002; energy -200136.842442
F1 -0.00176 -0.00097 -0.00151
F2 -0.00010 -0.00023 0.00061
F3 0.00038 0.00114 -0.00115
F4 -0.00061 -0.00025 0.00151
F5 -0.00068 0.00016 0.00122
F6 -0.00236 0.00072 -0.00111
F7 0.00118 -0.00032 -0.00146
F8 0.00083 -0.00114 -0.00076
F9 0.00047 -0.00023 -0.00043
F10 -0.00056 -0.00007 0.00008
F11 -0.00020 0.00038 -0.00095
F12 -0.00051 -0.00034 -0.00087
F13 0.00081 0.00149 -0.00269
F14 -0.00002 0.00039 0.00059
F15 0.00039 0.00034 0.00014
F16 -0.00015 -0.00010 0.00024
F17 0.00121 0.00077 0.00319
F18 -0.00124 0.00023 -0.00198
F19 0.00021 0.00023 -0.00094
F20 -0.00176 -0.00009 0.00038
F21 -0.00024 -0.00003 -0.00065
F22 0.00004 0.00019 -0.00007
F23 -0.00055 -0.00054 -0.00108
F24 0.00057 0.00010 -0.00035
Cs1 -0.00396 -0.00557 -0.00219
Cs2 0.00033 0.00031 0.00048
Cs3 -0.00045 -0.00003 0.00061
Cs4 -0.00171 0.00177 -0.00397
Cs5 -0.01128 0.00389 -0.00407
Cs6 -0.00017 0.00003 0.00138
Cs7 0.00064 -0.00024 0.00091
Cs8 0.00000 -0.00073 -0.00117
Po1 0.00101 0.00009 -0.00105
Po2 -0.00085 -0.00434 0.00726
Po3 -0.03390 0.02339 0.03155
Po4 0.06877 -0.01305 -0.03588
Po5 0.00079 0.00029 -0.00201
Po6 -0.00621 0.00084 0.01050
Po7 -0.01394 -0.01338 0.01249
Po8 0.00557 0.00491 -0.00678

Po4 moved by -0.00414 0.01442 0.00000; energy -200136.842106
F1 -0.00012 0.00022 -0.00051
F2 0.00038 -0.00025 0.00040
F3 -0.00066 0.00293 0.00010
F4 0.00019 0.00046 0.00109
F5 -0.00094 -0.00010 0.00130
F6 -0.00118 0.00228 0.00048
F7 0.00099 -0.00034 -0.00139
F8 0.00092 -0.00157 -0.00080
F9 0.00083 -0.00024 -0.00023
F10 -0.00056 0.00024 0.00024
F11 0.00075 0.00027 0.00040
F12 -0.00039 -0.00041 -0.00026
F13 -0.00068 0.00179 -0.00108
F14 0.00073 0.00065 0.00095
F15 -0.00105 -0.00101 -0.00053
F16 -0.00011 -0.00032 0.00029
F17 -0.00091 0.00254 0.00007
F18 0.00116 0.00421 -0.00216
F19 -0.00103 -0.00141 0.00049
F20 -0.00005 0.00162 -0.00017
F21 -0.00042 -0.00005 -0.00027
F22 0.00012 0.00012 0.00045
F23 -0.00003 -0.00021 -0.00043
F24 -0.00015 0.00013 0.00020
Cs1 0.00371 0.00337 0.00183
Cs2 0.00019 0.00016 -0.00035
Cs3 -0.00054 -0.00008 -0.00022
Cs4 -0.00227 0.00110 -0.00381
Cs5 -0.00606 0.00156 -0.00210
Cs6 -0.00022 0.00021 0.00055
Cs7 0.00031 -0.00027 0.00021
Cs8 0.00122 0.00139 0.00219
Po1 0.00085 -0.00002 -0.00239
Po2 0.00619 -0.00096 -0.00519
Po3 -0.03179 0.03583 0.03458
Po4 0.03132 -0.10913 0.00166
Po5 0.00014 -0.00034 -0.00143
Po6 -0.00695 -0.00320 0.01049
Po7 0.00968 0.04766 -0.03443
Po8 -0.00355 0.01115 -0.00021

Po4 moved by 0.00414 -0.01442 0.00000; energy -200136.842107
F1 -0.00161 -0.00018 -0.00102
F2 0.00076 0.00005 0.00086
F3 0.00140 -0.00218 -0.00088
F4 0.00018 0.00011 0.00104
F5 -0.00101 0.00016 0.00124
F6 0.00309 -0.00229 -0.00272
F7 -0.00183 0.00028 0.00112
F8 -0.00051 0.00113 0.00009
F9 0.00047 -0.00009 0.00018
F10 -0.00049 -0.00021 0.00043
F11 0.00015 0.00057 -0.00057
F12 -0.00048 -0.00038 -0.00025
F13 0.00004 -0.00162 -0.00072
F14 0.00020 0.00066 0.00040
F15 0.00010 0.00003 -0.00038
F16 -0.00006 -0.00025 0.00018
F17 -0.00068 -0.00282 0.00181
F18 -0.00018 -0.00267 0.00013
F19 0.00024 0.00081 -0.00112
F20 0.00065 -0.00197 -0.00039
F21 -0.00019 0.00014 0.00005
F22 0.00014 0.00010 0.00044
F23 0.00064 0.00024 0.00081
F24 0.00012 -0.00008 0.00031
Cs1 -0.00411 -0.00410 -0.00146
Cs2 0.00015 0.00047 -0.00050
Cs3 -0.00048 -0.00005 -0.00022
Cs4 0.00356 -0.00083 0.00417
Cs5 0.00607 -0.00051 0.00190
Cs6 -0.00014 -0.00031 0.00026
Cs7 0.00029 -0.00033 0.00014
Cs8 -0.00107 -0.00165 -0.00197
Po1 0.00104 0.00033 -0.00218
Po2 -0.00703 0.00050 0.01019
Po3 0.03288 -0.03746 -0.03632
Po4 -0.03265 0.10870 0.00125
Po5 0.00033 0.00001 -0.00282
Po6 0.00558 0.00303 -0.00633
Po7 -0.00868 -0.04620 0.03236
Po8 0.00311 -0.01113 0.00048

Po4 moved by -0.00336 -0.00319 0.01427; energy -200136.842120
F1 0.00196 0.00031 0.00154
F2 -0.00029 -0.00026 -0.00041
F3 0.00140 0.00005 -0.00122
F4 0.00019 -0.00009 0.00042
F5 -0.00025 0.00029 -0.00012
F6 0.00062 0.00024 0.00207
F7 0.00073 -0.00022 -0.00099
F8 0.00067 -0.00053 -0.00050
F9 0.00072 -0.00039 -0.00058
F10 -0.00059 -0.00027 -0.00011
F11 -0.00012 0.00087 -0.00108
F12 -0.00081 -0.00031 -0.00122
F13 0.00017 0.00006 0.00091
F14 -0.00024 0.00048 -0.00034
F15 0.00148 0.00077 0.00152
F16 -0.00022 0.00000 -0.00018
F17 -0.00182 -0.00179 0.00026
F18 0.00056 -0.00002 0.00240
F19 0.00077 0.00090 -0.00161
F20 0.00126 0.00092 -0.00193
F21 -0.00054 -0.00025 -0.00090
F22 0.00040 0.00066 -0.00046
F23 0.00025 -0.00032 -0.00037
F24 -0.00033 -0.00035 0.00045
Cs1 -0.00099 -0.00122 -0.00171
Cs2 0.00034 0.00037 0.00091
Cs3 -0.00046 0.00002 0.00012
Cs4 0.00476 -0.00234 0.00345
Cs5 0.00051 0.00059 -0.00165
Cs6 -0.00012 -0.00005 0.00138
Cs7 -0.00004 -0.00042 0.00075
Cs8 0.00103 0.00163 0.00076
Po1 0.00076 0.00012 0.00111
Po2 -0.00902 -0.00751 0.00933
Po3 -0.03261 0.02438 0.04423
Po4 0.04623 0.02965 -0.09972
Po5 0.00169 0.00054 -0.00060
Po6 -0.00883 0.00220 0.00591
Po7 -0.01813 -0.04983 0.05188
Po8 0.00890 0.00110 -0.01373

Po4 moved by 0.00336 0.00319 -0.01427; energy -200136.842111
F1 -0.00367 -0.00027 -0.00306
F2 0.00142 0.00007 0.00166
F3 -0.00065 0.00069 0.00045
F4 0.00017 0.00065 0.00170
F5 -0.00167 -0.00023 0.00262
F6 0.00132 -0.00017 -0.00430
F7 -0.00159 0.00017 0.00073
F8 -0.00027 0.00008 -0.00021
F9 0.00058 0.00006 0.00052
F10 -0.00047 0.00029 0.00078
F11 0.00102 -0.00002 0.00090
F12 -0.00006 -0.00049 0.00070
F13 -0.00087 0.00008 -0.00264
F14 0.00117 0.00083 0.00169
F15 -0.00240 -0.00173 -0.00240
F16 0.00005 -0.00058 0.00064
F17 0.00020 0.00156 0.00166
F18 0.00049 0.00143 -0.00442
F19 -0.00154 -0.00149 0.00097
F20 -0.00065 -0.00124 0.00140
F21 -0.00007 0.00034 0.00068
F22 -0.00015 -0.00044 0.00134
F23 0.00037 0.00035 0.00076
F24 0.00031 0.00040 0.00005
Cs1 0.00071 0.00059 0.00211
Cs2 0.00000 0.00026 -0.00175
Cs3 -0.00057 -0.00015 -0.00056
Cs4 -0.00340 0.00254 -0.00308
Cs5 -0.00032 0.00046 0.00150
Cs6 -0.00024 -0.00005 -0.00057
Cs7 0.00063 -0.00017 -0.00040
Cs8 -0.00089 -0.00188 -0.00057
Po1 0.00114 0.00019 -0.00566
Po2 0.00807 0.00684 -0.00429
Po3 0.03318 -0.02576 -0.04495
Po4 -0.04723 -0.03087 0.10104
Po5 -0.00121 -0.00086 -0.00364
Po6 0.00744 -0.00222 -0.00186
Po7 0.01909 0.05189 -0.05374
Po8 -0.00945 -0.00115 0.01419

Po5 moved by 0.01500 0.00002 -0.00002; energy -200136.840424
F1 -0.00086 0.00002 -0.00094
F2 0.07159 -0.00590 0.03396
F3 0.00062 0.00022 -0.00004
F4 0.02575 -0.00390 0.00073
F5 0.00082 0.00348 -0.00053
F6 -0.00018 -0.00067 -0.00026
F7 -0.00137 -0.00044 -0.00057
F8 0.00011 -0.00039 -0.00056
F9 0.06738 -0.00594 -0.03684
F10 0.02824 -0.00253 -0.00453
F11 0.00068 0.00161 -0.00031
F12 0.00086 0.00491 0.00132
F13 -0.00067 -0.00036 -0.00121
F14 0.00380 0.00308 0.00387
F15 -0.00063 -0.00064 -0.00202
F16 0.00288 0.01592 0.00068
F17 0.03156 0.01101 -0.01775
F18 -0.00062 0.00066 0.00018
F19 -0.00162 -0.00010 -0.00068
F20 0.00023 -0.00033 0.00064
F21 0.04738 0.02061 0.03000
F22 0.00299 0.00275 -0.00392
F23 0.00198 -0.00020 0.00042
F24 0.02926 0.01012 0.00306
Cs1 -0.00536 -0.00087 0.00942
Cs2 -0.00740 -0.00380 -0.00411
Cs3 0.01780 0.01409 0.00029
Cs4 0.00036 0.00027 -0.00034
Cs5 -0.00020 0.00037 0.00134
Cs6 0.00184 -0.00476 0.01046
Cs7 0.03886 -0.00002 -0.00132
Cs8 0.00017 -0.00031 -0.00093
Po1 -0.02435 -0.04194 -0.00122
Po2 0.00105 -0.00021 0.00267
Po3 0.00518 -0.00460 -0.01109
Po4 -0.00042 -0.00026 0.00139
Po5 -0.33876 -0.01908 -0.00713
Po6 -0.00055 0.00100 0.00168
Po7 0.00176 0.00735 -0.00618
Po8 -0.00014 -0.00022 0.00035

Po5 moved by -0.01500 -0.00002 0.00002; energy -200136.840434
F1 -0.00088 0.00002 -0.00059
F2 -0.06523 0.00510 -0.02877
F3 0.00011 0.00054 -0.00072
F4 -0.02537 0.00462 0.00142
F5 -0.00287 -0.00345 0.00313
F6 0.00210 0.00086 -0.00206
F7 0.00049 0.00039 0.00034
F8 0.00029 -0.00005 -0.00015
F9 -0.06203 0.00451 0.03301
F10 -0.02932 0.00255 0.00531
F11 0.00023 -0.00078 0.00016
F12 -0.00182 -0.00574 -0.00188
F13 0.00002 0.00052 -0.00059
F14 -0.00280 -0.00166 -0.00254
F15 -0.00034 -0.00035 0.00110
F16 -0.00296 -0.01638 -0.00021
F17 -0.03411 -0.01229 0.02145
F18 0.00175 0.00070 -0.00232
F19 0.00082 -0.00053 0.00008
F20 0.00038 -0.00001 -0.00119
F21 -0.04928 -0.02204 -0.03229
F22 -0.00268 -0.00242 0.00480
F23 -0.00136 0.00024 -0.00002
F24 -0.03321 -0.00801 -0.00281
Cs1 0.00504 0.00022 -0.00902
Cs2 0.00770 0.00446 0.00328
Cs3 -0.01884 -0.01408 -0.00072
Cs4 0.00088 0.00001 0.00062
Cs5 0.00035 0.00067 -0.00152
Cs6 -0.00215 0.00468 -0.00972
Cs7 -0.03830 -0.00074 0.00166
Cs8 -0.00004 0.00003 0.00112
Po1 0.02664 0.04194 -0.00333
Po2 -0.00179 -0.00027 0.00219
Po3 -0.00536 0.00414 0.01090
Po4 0.00065 0.00024 -0.00130
Po5 0.33572 0.02071 0.00332
Po6 -0.00071 -0.00111 0.00233
Po7 -0.00129 -0.00744 0.00550
Po8 -0.00041 0.00020 0.00004

Po5 moved by -0.00414 0.01442 0.00000; energy -200136.840833
F1 -0.00108 0.00007 -0.00168
F2 -0.02504 0.02327 -0.00995
F3 0.00005 -0.00007 -0.00143
F4 0.00057 0.03769 0.02800
F5 0.00430 -0.00561 -0.00478
F6 0.00112 -0.00028 -0.00097
F7 0.00014 0.00079 -0.00057
F8 0.00011 0.00017 -0.00024
F9 -0.02649 0.02570 0.01898
F10 0.00921 0.05735 -0.04079
F11 0.00084 -0.00115 0.00009
F12 0.00415 -0.00843 0.00501
F13 -0.00045 0.00022 -0.00116
F14 -0.00200 -0.01007 -0.00164
F15 -0.00061 -0.00056 -0.00011
F16 0.01782 -0.05802 -0.00097
F17 0.00241 0.02388 -0.01112
F18 0.00077 0.00146 -0.00223
F19 -0.00038 -0.00115 0.00089
F20 -0.00010 -0.00055 -0.00128
F21 0.00839 0.03544 0.02185
F22 -0.00158 -0.01186 0.00487
F23 -0.00076 0.00115 -0.00074
F24 -0.02532 0.02482 -0.00147
Cs1 0.00075 -0.00409 -0.00303
Cs2 -0.00114 0.00894 0.00947
Cs3 0.00702 0.00273 0.00147
Cs4 0.00048 0.00044 0.00033
Cs5 -0.00038 0.00310 0.00371
Cs6 -0.00362 -0.00366 -0.00800
Cs7 -0.00651 0.00056 -0.00118
Cs8 -0.00007 -0.00054 0.00044
Po1 -0.03721 0.13139 -0.00043
Po2 0.00005 0.00180 0.00220
Po3 -0.00187 -0.00411 0.00421
Po4 -0.00014 -0.00023 0.00023
Po5 0.07507 -0.27467 -0.00832
Po6 0.00013 -0.00138 0.00474
Po7 0.00135 0.00556 -0.00415
Po8 0.00003 -0.00012 -0.00021

Po5 moved by 0.00414 -0.01442 0.00000; energy -200136.840890
F1 -0.00066 -0.00003 0.00014
F2 0.02698 -0.02310 0.01180
F3 0.00068 0.00082 0.00068
F4 -0.00013 -0.03415 -0.02349
F5 -0.00613 0.00570 0.00713
F6 0.00080 0.00046 -0.00134
F7 -0.00101 -0.00084 0.00033
F8 0.00029 -0.00061 -0.00046
F9 0.02897 -0.02589 -0.02013
F10 -0.00954 -0.05316 0.03855
F11 0.00009 0.00199 -0.00022
F12 -0.00493 0.00767 -0.00539
F13 -0.00020 -0.00006 -0.00063
F14 0.00281 0.01133 0.00289
F15 -0.00035 -0.00043 -0.00080
F16 -0.01818 0.05804 0.00144
F17 -0.00473 -0.02428 0.01398
F18 0.00034 -0.00009 0.00009
F19 -0.00043 0.00053 -0.00149
F20 0.00071 0.00020 0.00075
F21 -0.00985 -0.03549 -0.02301
F22 0.00174 0.01203 -0.00387
F23 0.00138 -0.00111 0.00114
F24 0.02273 -0.02322 0.00185
Cs1 -0.00104 0.00342 0.00337
Cs2 0.00144 -0.00820 -0.01042
Cs3 -0.00804 -0.00295 -0.00189
Cs4 0.00076 -0.00016 -0.00007
Cs5 0.00053 -0.00202 -0.00377
Cs6 0.00326 0.00344 0.00874
Cs7 0.00722 -0.00103 0.00151
Cs8 0.00020 0.00026 -0.00026
Po1 0.03911 -0.13079 -0.00419
Po2 -0.00079 -0.00228 0.00262
Po3 0.00170 0.00354 -0.00443
Po4 0.00039 0.00022 -0.00013
Po5 -0.07321 0.26445 0.00556
Po6 -0.00139 0.00126 -0.00072
Po7 -0.00094 -0.00555 0.00350
Po8 -0.00055 0.00010 0.00060

Po5 moved by -0.00336 -0.00319 0.01427; energy -200136.840251
F1 -0.00427 -0.00019 -0.00619
F2 0.02193 -0.00562 0.04880
F3 0.00120 -0.00093 -0.00572
F4 0.00128 -0.00670 0.03746
F5 -0.00831 -0.00165 0.01606
F6 0.00548 0.00068 -0.01114
F7 0.00272 -0.00168 -0.00732
F8 0.00037 0.00009 -0.00385
F9 -0.04247 0.00191 0.06560
F10 -0.02351 -0.01776 0.05942
F11 -0.00276 0.00139 -0.00845
F12 0.00394 -0.00060 0.00820
F13 -0.00078 0.00019 -0.00733
F14 0.00518 0.00022 0.00934
F15 -0.00244 -0.00188 -0.00706
F16 -0.00580 0.01043 0.01068
F17 -0.03379 -0.02984 0.06546
F18 0.00594 0.00246 -0.01076
F19 0.00074 0.00361 -0.00765
F20 0.00060 -0.00055 -0.00541
F21 0.01083 0.01448 0.04728
F22 -0.00577 0.00049 0.01055
F23 -0.00359 -0.00276 -0.01019
F24 -0.00232 -0.00601 0.02772
Cs1 0.00402 0.00002 0.01807
Cs2 -0.00007 0.01296 0.01215
Cs3 -0.00606 -0.00322 -0.01462
Cs4 0.00090 0.00015 0.00543
Cs5 -0.00029 0.00191 0.00187
Cs6 0.00821 -0.00529 0.01246
Cs7 -0.00795 -0.00051 -0.01695
Cs8 0.00014 -0.00008 0.00601
Po1 0.01865 -0.01703 -0.06765
Po2 -0.00055 -0.00156 0.02833
Po3 -0.01109 0.00741 0.00639
Po4 0.00020 0.00076 0.00128
Po5 0.07409 0.05720 -0.34718
Po6 -0.00088 0.00232 0.02760
Po7 -0.00243 -0.01422 0.00769
Po8 -0.00127 -0.00061 0.00361

Po5 moved by 0.00336 0.00319 -0.01427; energy -200136.840315
F1 0.00253 0.00023 0.00466
F2 -0.01980 0.00544 -0.04719
F3 -0.00047 0.00169 0.00496
F4 -0.00089 0.00794 -0.03476
F5 0.00627 0.00171 -0.01338
F6 -0.00357 -0.00049 0.00880
F7 -0.00359 0.00163 0.00708
F8 0.00003 -0.00053 0.00314
F9 0.04825 -0.00354 -0.06915
F10 0.02306 0.02162 -0.06111
F11 0.00367 -0.00055 0.00830
F12 -0.00485 -0.00017 -0.00878
F13 0.00013 -0.00004 0.00551
F14 -0.00418 0.00115 -0.00792
F15 0.00148 0.00089 0.00611
F16 0.00559 -0.01096 -0.01011
F17 0.02810 0.02625 -0.05789
F18 -0.00482 -0.00111 0.00861
F19 -0.00154 -0.00424 0.00705
F20 0.00001 0.00021 0.00487
F21 -0.01229 -0.01523 -0.04814
F22 0.00608 -0.00019 -0.00974
F23 0.00423 0.00281 0.01063
F24 0.00221 0.00616 -0.02716
Cs1 -0.00422 -0.00066 -0.01745
Cs2 0.00040 -0.01241 -0.01300
Cs3 0.00500 0.00303 0.01418
Cs4 0.00034 0.00013 -0.00515
Cs5 0.00044 -0.00084 -0.00206
Cs6 -0.00864 0.00521 -0.01166
Cs7 0.00851 -0.00003 0.01723
Cs8 -0.00001 -0.00021 -0.00583
Po1 -0.01673 0.01694 0.06305
Po2 -0.00018 0.00108 -0.02342
Po3 0.01082 -0.00783 -0.00660
Po4 0.00007 -0.00077 -0.00113
Po5 -0.07463 -0.05649 0.34257
Po6 -0.00041 -0.00245 -0.02359
Po7 0.00287 0.01403 -0.00832
Po8 0.00075 0.00059 -0.00319

Po6 moved by 0.01500 0.00002 -0.00002; energy -200136.840284
F1 0.08571 -0.00480 0.04528
F2 0.00054 -0.00007 0.00045
F3 0.01682 0.00000 -0.00541
F4 -0.00018 -0.00020 0.00077
F5 -0.00205 -0.00087 0.00223
F6 0.00176 0.00261 -0.00248
F7 0.08012 -0.00642 -0.05027
F8 0.03527 -0.02366 0.00179
F9 -0.00022 -0.00048 -0.00063
F10 -0.00027 -0.00034 0.00054
F11 0.00054 0.00457 0.00070
F12 -0.00027 0.00062 -0.00040
F13 0.01478 0.00026 0.00174
F14 0.00023 0.00060 -0.00069
F15 0.00298 0.00357 0.00282
F16 -0.00035 -0.00005 0.00005
F17 -0.00184 0.00004 0.00212
F18 0.03812 0.01369 -0.02827
F19 0.00212 0.00450 -0.00440
F20 0.00599 0.02835 0.00115
F21 0.00114 -0.00008 -0.00012
F22 -0.00103 0.00013 0.00034
F23 0.05294 0.02533 0.03892
F24 0.00004 -0.00010 0.00115
Cs1 -0.00028 -0.00092 0.00156
Cs2 0.00283 -0.00464 0.00740
Cs3 -0.00075 0.00008 -0.00059
Cs4 0.01294 0.01269 0.00043
Cs5 -0.00586 0.00052 0.00799
Cs6 -0.00806 -0.00354 -0.00359
Cs7 0.00039 -0.00049 -0.00087
Cs8 0.03865 -0.00255 -0.00128
Po1 0.00249 0.00010 -0.00207
Po2 -0.02673 -0.04212 0.00355
Po3 -0.00076 -0.00060 0.00100
Po4 0.00568 -0.00492 -0.00830
Po5 0.00034 0.00067 -0.00225
Po6 -0.35493 -0.00988 -0.00380
Po7 0.00021 -0.00039 -0.00054
Po8 0.00095 0.00878 -0.00603

Po6 moved by -0.01500 -0.00002 0.00002; energy -200136.840273
F1 -0.09339 0.00475 -0.05187
F2 0.00059 -0.00013 0.00079
F3 -0.01594 0.00065 0.00460
F4 0.00055 0.00075 0.00136
F5 0.00010 0.00094 0.00030
F6 0.00022 -0.00237 0.00012
F7 -0.08567 0.00689 0.05492
F8 -0.03459 0.02313 -0.00247
F9 0.00151 0.00016 0.00060
F10 -0.00078 0.00035 0.00016
F11 0.00044 -0.00365 -0.00081
F12 -0.00060 -0.00141 -0.00010
F13 -0.01532 -0.00027 -0.00350
F14 0.00071 0.00071 0.00203
F15 -0.00399 -0.00463 -0.00370
F16 0.00017 -0.00051 0.00042
F17 0.00015 -0.00038 -0.00009
F18 -0.03542 -0.01137 0.02356
F19 -0.00298 -0.00520 0.00377
F20 -0.00453 -0.02864 -0.00165
F21 -0.00174 0.00017 -0.00007
F22 0.00129 0.00009 0.00055
F23 -0.05017 -0.02365 -0.03553
F24 -0.00006 0.00014 -0.00062
Cs1 -0.00001 0.00026 -0.00110
Cs2 -0.00254 0.00527 -0.00823
Cs3 -0.00027 -0.00021 0.00014
Cs4 -0.01167 -0.01251 -0.00017
Cs5 0.00603 0.00054 -0.00808
Cs6 0.00774 0.00339 0.00430
Cs7 0.00019 -0.00011 0.00120
Cs8 -0.03855 0.00241 0.00146
Po1 -0.00061 0.00021 -0.00251
Po2 0.02553 0.04140 0.00126
Po3 0.00057 0.00016 -0.00120
Po4 -0.00546 0.00494 0.00839
Po5 0.00018 -0.00095 -0.00211
Po6 0.35962 0.00730 0.00747
Po7 0.00026 0.00025 -0.00008
Po8 -0.00152 -0.00887 0.00650

Po6 moved by -0.00414 0.01442 0.00000; energy -200136.840468
F1 -0.03329 0.02518 -0.01820
F2 0.00031 -0.00005 -0.00007
F3 0.01154 -0.00976 -0.01298
F4 0.00008 0.00029 0.00069
F5 -0.00108 -0.00010 0.00144
F6 0.00845 -0.00692 -0.00929
F7 -0.03459 0.02841 0.02456
F8 -0.03423 0.14979 -0.00983
F9 0.00097 0.00062 -0.00003
F10 -0.00096 -0.00001 -0.00072
F11 0.00837 -0.01042 0.00745
F12 -0.00028 -0.00197 -0.00053
F13 0.00640 -0.01051 0.00534
F14 0.00041 0.00058 0.00070
F15 -0.00431 -0.01491 -0.00435
F16 -0.00004 -0.00059 0.00043
F17 -0.00050 0.00045 -0.00008
F18 0.00730 0.02723 -0.01748
F19 -0.00230 -0.01758 0.00541
F20 0.00728 -0.01451 -0.00043
F21 -0.00117 0.00122 -0.00064
F22 0.00010 -0.00055 0.00138
F23 0.01217 0.03724 0.02271
F24 -0.00054 0.00013 -0.00096
Cs1 -0.00077 0.00232 0.00242
Cs2 -0.00294 -0.00211 -0.00754
Cs3 -0.00066 0.00018 0.00006
Cs4 0.00790 0.00486 0.00117
Cs5 0.00124 -0.00344 -0.00086
Cs6 -0.00105 0.00674 0.01340
Cs7 0.00014 -0.00067 0.00044
Cs8 -0.00983 -0.00093 -0.00080
Po1 0.00149 0.00203 -0.00237
Po2 -0.03840 0.12993 0.00284
Po3 -0.00042 -0.00013 0.00018
Po4 -0.00227 -0.00195 0.00364
Po5 0.00127 -0.00141 0.00026
Po6 0.09148 -0.32136 -0.00276
Po7 0.00037 -0.00042 -0.00028
Po8 0.00232 0.00309 -0.00428

Po6 moved by 0.00414 -0.01442 0.00000; energy -200136.840519
F1 0.03160 -0.02565 0.01659
F2 0.00081 -0.00015 0.00132
F3 -0.01097 0.00938 0.01297
F4 0.00028 0.00026 0.00143
F5 -0.00087 0.00016 0.00108
F6 -0.00664 0.00715 0.00710
F7 0.03342 -0.02895 -0.02442
F8 0.03101 -0.13359 0.00795
F9 0.00031 -0.00095 0.00002
F10 -0.00009 0.00001 0.00142
F11 -0.00751 0.01128 -0.00768
F12 -0.00060 0.00118 0.00002
F13 -0.00704 0.00968 -0.00781
F14 0.00051 0.00073 0.00062
F15 0.00342 0.01402 0.00349
F16 -0.00014 0.00003 0.00004
F17 -0.00117 -0.00079 0.00211
F18 -0.00606 -0.02630 0.01534
F19 0.00155 0.01702 -0.00608
F20 -0.00633 0.01384 -0.00010
F21 0.00057 -0.00113 0.00045
F22 0.00016 0.00078 -0.00048
F23 -0.01125 -0.03762 -0.02214
F24 0.00053 -0.00009 0.00148
Cs1 0.00049 -0.00300 -0.00204
Cs2 0.00329 0.00285 0.00672
Cs3 -0.00036 -0.00031 -0.00051
Cs4 -0.00670 -0.00454 -0.00093
Cs5 -0.00109 0.00453 0.00082
Cs6 0.00072 -0.00694 -0.01255
Cs7 0.00044 0.00008 -0.00011
Cs8 0.00983 0.00052 0.00099
Po1 0.00042 -0.00170 -0.00219
Po2 0.03819 -0.13223 0.00194
Po3 0.00020 -0.00032 -0.00038
Po4 0.00249 0.00204 -0.00353
Po5 -0.00073 0.00111 -0.00461
Po6 -0.08987 0.31058 0.00728
Po7 0.00007 0.00027 -0.00033
Po8 -0.00285 -0.00323 0.00473

Po6 moved by -0.00336 -0.00319 0.01427; energy -200136.840227
F1 0.02674 -0.00690 0.05192
F2 -0.00239 -0.00004 -0.00432
F3 -0.01963 0.01396 0.03349
F4 0.00033 -0.00181 -0.00537
F5 0.00334 0.00137 -0.00846
F6 -0.00723 0.00088 0.01300
F7 -0.06580 0.00267 0.08384
F8 -0.00046 -0.03448 0.03385
F9 0.00356 -0.00213 -0.00703
F10 -0.00038 0.00054 -0.00476
F11 0.00427 0.00001 0.00769
F12 -0.00343 -0.00044 -0.00828
F13 0.00425 -0.01210 0.02574
F14 -0.00182 -0.00043 -0.00559
F15 0.00330 0.00098 0.00740
F16 0.00011 0.00008 -0.00303
F17 0.00399 0.00203 -0.00816
F18 -0.03872 -0.02832 0.07090
F19 -0.00462 -0.00073 0.00843
F20 -0.00299 -0.00184 0.01574
F21 -0.00378 -0.00305 -0.01018
F22 0.00176 0.00346 -0.00650
F23 0.02021 0.01706 0.05476
F24 0.00035 -0.00036 -0.00480
Cs1 -0.00023 -0.00007 0.00126
Cs2 0.00657 -0.00532 0.00991
Cs3 -0.00020 0.00006 0.00481
Cs4 -0.00361 -0.00329 -0.01192
Cs5 0.00369 0.00276 0.01745
Cs6 -0.00050 0.01420 0.01266
Cs7 0.00035 -0.00029 0.00594
Cs8 -0.00744 0.00086 -0.01774
Po1 0.00089 -0.00119 0.02173
Po2 0.01734 -0.01747 -0.06293
Po3 -0.00010 0.00052 0.00120
Po4 -0.00895 0.00786 0.00498
Po5 -0.00025 0.00252 0.02341
Po6 0.07586 0.06394 -0.35270
Po7 -0.00097 -0.00072 0.00292
Po8 -0.00339 -0.01479 0.00873

Po6 moved by 0.00336 0.00319 -0.01427; energy -200136.840159
F1 -0.02964 0.00677 -0.05388
F2 0.00352 -0.00016 0.00556
F3 0.02007 -0.01396 -0.03348
F4 0.00003 0.00237 0.00751
F5 -0.00528 -0.00132 0.01101
F6 0.00918 -0.00069 -0.01540
F7 0.05865 -0.00195 -0.07901
F8 0.00072 0.03419 -0.03429
F9 -0.00228 0.00180 0.00701
F10 -0.00068 -0.00053 0.00546
F11 -0.00334 0.00084 -0.00777
F12 0.00256 -0.00036 0.00778
F13 -0.00491 0.01199 -0.02779
F14 0.00276 0.00175 0.00696
F15 -0.00430 -0.00198 -0.00837
F16 -0.00028 -0.00064 0.00351
F17 -0.00568 -0.00236 0.01019
F18 0.04519 0.03236 -0.07975
F19 0.00377 0.00010 -0.00896
F20 0.00365 0.00136 -0.01628
F21 0.00316 0.00312 0.00995
F22 -0.00151 -0.00324 0.00739
F23 -0.01826 -0.01616 -0.05345
F24 -0.00037 0.00040 0.00532
Cs1 -0.00005 -0.00059 -0.00078
Cs2 -0.00616 0.00594 -0.01080
Cs3 -0.00082 -0.00019 -0.00526
Cs4 0.00486 0.00362 0.01217
Cs5 -0.00362 -0.00174 -0.01775
Cs6 0.00014 -0.01421 -0.01190
Cs7 0.00023 -0.00031 -0.00560
Cs8 0.00763 -0.00120 0.01796
Po1 0.00100 0.00150 -0.02635
Po2 -0.01784 0.01687 0.06759
Po3 -0.00014 -0.00098 -0.00145
Po4 0.00923 -0.00787 -0.00486
Po5 0.00080 -0.00280 -0.02776
Po6 -0.07625 -0.06714 0.35746
Po7 0.00141 0.00057 -0.00356
Po8 0.00287 0.01481 -0.00832

Po7 moved by 0.01500 0.00002 -0.00002; energy -200136.842420
F1 -0.00034 -0.00003 -0.00069
F2 -0.00044 -0.00055 0.00015
F3 0.00053 0.00036 -0.00009
F4 -0.00024 0.00082 0.00022
F5 0.00326 -0.00212 0.00121
F6 -0.00134 -0.00103 -0.00329
F7 -0.00048 0.00015 0.00044
F8 0.00012 -0.00015 -0.00025
F9 0.00011 -0.00007 0.00053
F10 -0.00110 0.00090 0.00098
F11 0.00037 0.00031 0.00052
F12 0.00054 -0.00026 0.00100
F13 0.00053 0.00013 -0.00174
F14 0.00117 0.00085 0.00119
F15 0.00021 -0.00006 -0.00029
F16 -0.00083 -0.00002 0.00207
F17 0.00270 -0.00003 0.00156
F18 -0.00003 0.00064 -0.00088
F19 -0.00022 -0.00038 0.00013
F20 -0.00035 -0.00042 0.00038
F21 -0.00002 0.00010 0.00046
F22 -0.00128 -0.00113 0.00220
F23 0.00037 0.00010 0.00088
F24 0.00027 0.00076 0.00043
Cs1 0.00297 0.00492 0.00242
Cs2 0.00006 0.00044 -0.00161
Cs3 -0.00074 0.00076 0.00150
Cs4 0.00033 0.00000 -0.00066
Cs5 0.00759 -0.00244 0.00317
Cs6 -0.00029 -0.00018 -0.00057
Cs7 0.00167 -0.00078 0.00234
Cs8 -0.00009 -0.00014 -0.00074
Po1 0.00778 -0.00184 -0.01067
Po2 -0.00093 -0.00043 0.00236
Po3 -0.00594 -0.00523 0.00697
Po4 0.01428 0.01376 -0.01335
Po5 0.00175 0.00147 -0.00421
Po6 -0.00066 0.00010 0.00077
Po7 -0.07204 0.01331 0.03644
Po8 0.04078 -0.02262 -0.03131

Po7 moved by -0.01500 -0.00002 0.00002; energy -200136.842414
F1 -0.00140 0.00007 -0.00084
F2 0.00159 0.00034 0.00111
F3 0.00020 0.00041 -0.00066
F4 0.00061 -0.00025 0.00191
F5 -0.00504 0.00199 0.00125
F6 0.00320 0.00129 0.00101
F7 -0.00039 -0.00020 -0.00067
F8 0.00028 -0.00030 -0.00045
F9 0.00121 -0.00027 -0.00058
F10 0.00005 -0.00086 -0.00030
F11 0.00055 0.00052 -0.00066
F12 -0.00142 -0.00053 -0.00150
F13 -0.00118 0.00004 -0.00007
F14 -0.00031 0.00046 0.00010
F15 -0.00117 -0.00092 -0.00062
F16 0.00067 -0.00055 -0.00159
F17 -0.00432 -0.00019 0.00037
F18 0.00114 0.00071 -0.00124
F19 -0.00059 -0.00025 -0.00073
F20 0.00096 0.00008 -0.00092
F21 -0.00059 -0.00002 -0.00065
F22 0.00154 0.00135 -0.00130
F23 0.00025 -0.00006 -0.00047
F24 -0.00031 -0.00071 0.00009
Cs1 -0.00321 -0.00545 -0.00195
Cs2 0.00027 0.00020 0.00073
Cs3 -0.00028 -0.00089 -0.00195
Cs4 0.00091 0.00027 0.00093
Cs5 -0.00721 0.00335 -0.00322
Cs6 -0.00007 0.00008 0.00135
Cs7 -0.00110 0.00020 -0.00204
Cs8 0.00022 -0.00014 0.00092
Po1 -0.00582 0.00212 0.00598
Po2 0.00021 -0.00007 0.00248
Po3 0.00574 0.00474 -0.00713
Po4 -0.01374 -0.01355 0.01333
Po5 -0.00132 -0.00181 -0.00004
Po6 -0.00061 -0.00020 0.00323
Po7 0.07217 -0.01450 -0.03786
Po8 -0.04172 0.02351 0.03270

Po7 moved by -0.00414 0.01442 0.00000; energy -200136.842083
F1 -0.00037 0.00010 -0.00024
F2 -0.00032 -0.00039 0.00033
F3 0.00033 0.00046 -0.00027
F4 0.00054 -0.00208 0.00050
F5 -0.00196 0.00536 0.00064
F6 0.00013 0.00035 -0.00041
F7 -0.00048 0.00002 0.00002
F8 0.00026 -0.00007 -0.00042
F9 -0.00120 0.00074 0.00156
F10 0.00007 -0.00431 0.00111
F11 0.00048 0.00039 0.00000
F12 -0.00103 -0.00041 -0.00097
F13 -0.00048 -0.00002 -0.00074
F14 0.00123 0.00118 0.00092
F15 -0.00088 -0.00078 -0.00099
F16 -0.00032 0.00193 -0.00018
F17 -0.00286 0.00264 0.00178
F18 0.00077 0.00050 -0.00114
F19 -0.00049 -0.00048 -0.00015
F20 0.00023 -0.00021 -0.00001
F21 0.00010 0.00053 0.00080
F22 0.00169 0.00184 -0.00132
F23 0.00042 0.00015 0.00043
F24 0.00093 -0.00206 0.00037
Cs1 0.00412 0.00420 0.00247
Cs2 0.00027 -0.00012 -0.00058
Cs3 0.00141 0.00258 0.00308
Cs4 0.00052 0.00029 0.00006
Cs5 -0.00485 0.00174 -0.00176
Cs6 -0.00027 0.00021 0.00018
Cs7 -0.00156 -0.00037 -0.00185
Cs8 0.00012 -0.00031 0.00002
Po1 -0.00774 -0.00048 0.00817
Po2 0.00025 0.00031 0.00197
Po3 -0.00354 0.01105 0.00061
Po4 0.00860 0.04599 -0.03270
Po5 0.00700 0.00704 -0.01259
Po6 -0.00093 -0.00054 0.00151
Po7 0.03433 -0.11135 -0.00376
Po8 -0.03450 0.03433 0.03356

Po7 moved by 0.00414 -0.01442 0.00000; energy -200136.842087
F1 -0.00137 -0.00006 -0.00131
F2 0.00143 0.00019 0.00090
F3 0.00039 0.00032 -0.00046
F4 -0.00019 0.00263 0.00162
F5 0.00022 -0.00553 0.00171
F6 0.00166 -0.00017 -0.00176
F7 -0.00040 -0.00007 -0.00023
F8 0.00014 -0.00039 -0.00027
F9 0.00245 -0.00105 -0.00155
F10 -0.00114 0.00429 -0.00039
F11 0.00045 0.00044 -0.00012
F12 0.00018 -0.00038 0.00050
F13 -0.00018 0.00019 -0.00106
F14 -0.00031 0.00012 0.00040
F15 -0.00009 -0.00022 0.00006
F16 0.00014 -0.00250 0.00067
F17 0.00123 -0.00271 0.00005
F18 0.00033 0.00085 -0.00099
F19 -0.00033 -0.00017 -0.00042
F20 0.00038 -0.00012 -0.00051
F21 -0.00069 -0.00043 -0.00096
F22 -0.00146 -0.00165 0.00225
F23 0.00021 -0.00010 0.00000
F24 -0.00094 0.00210 0.00016
Cs1 -0.00429 -0.00478 -0.00195
Cs2 0.00006 0.00075 -0.00033
Cs3 -0.00247 -0.00275 -0.00360
Cs4 0.00070 -0.00002 0.00019
Cs5 0.00512 -0.00069 0.00169
Cs6 -0.00010 -0.00031 0.00056
Cs7 0.00212 -0.00022 0.00216
Cs8 0.00000 0.00002 0.00015
Po1 0.00977 0.00083 -0.01294
Po2 -0.00090 -0.00078 0.00277
Po3 0.00320 -0.01152 -0.00069
Po4 -0.00887 -0.04762 0.03427
Po5 -0.00635 -0.00725 0.00808
Po6 -0.00033 0.00041 0.00246
Po7 -0.03243 0.11173 0.00066
Po8 0.03264 -0.03341 -0.03177

Po7 moved by -0.00336 -0.00319 0.01427; energy -200136.842127
F1 -0.00175 -0.00011 -0.00177
F2 0.00268 0.00041 0.00237
F3 0.00042 0.00045 -0.00102
F4 0.00081 0.00103 0.00290
F5 -0.00215 0.00147 0.00499
F6 0.00010 0.00088 -0.00269
F7 0.00001 -0.00019 -0.00110
F8 0.00021 -0.00050 -0.00074
F9 0.00269 -0.00071 -0.00155
F10 -0.00006 0.00139 -0.00093
F11 0.00001 0.00051 -0.00103
F12 -0.00076 -0.00091 -0.00112
F13 -0.00047 0.00036 -0.00180
F14 0.00313 0.00134 0.00289
F15 -0.00122 -0.00087 -0.00129
F16 0.00234 -0.00191 -0.00139
F17 -0.00001 -0.00054 0.00383
F18 0.00130 0.00092 -0.00231
F19 -0.00041 -0.00013 -0.00103
F20 -0.00011 -0.00012 -0.00036
F21 -0.00075 0.00009 -0.00125
F22 0.00136 0.00089 -0.00083
F23 -0.00008 -0.00027 -0.00096
F24 -0.00100 0.00032 0.00019
Cs1 -0.00121 -0.00147 -0.00216
Cs2 0.00026 0.00036 0.00104
Cs3 0.00079 0.00256 0.00100
Cs4 0.00037 0.00000 0.00088
Cs5 0.00031 0.00054 -0.00183
Cs6 0.00008 0.00000 0.00162
Cs7 0.00223 -0.00124 0.00132
Cs8 0.00018 -0.00002 0.00050
Po1 -0.00690 0.00277 0.00239
Po2 0.00062 -0.00016 0.00475
Po3 0.00905 -0.00005 -0.01442
Po4 -0.01807 -0.05183 0.05366
Po5 -0.00711 -0.00748 0.00610
Po6 -0.00077 -0.00004 0.00563
Po7 0.04932 0.02916 -0.09836
Po8 -0.03545 0.02309 0.04390

Po7 moved by 0.00336 0.00319 -0.01427; energy -200136.842146
F1 0.00001 0.00015 0.00024
F2 -0.00159 -0.00061 -0.00114
F3 0.00030 0.00033 0.00029
F4 -0.00045 -0.00050 -0.00079
F5 0.00029 -0.00154 -0.00256
F6 0.00177 -0.00076 0.00045
F7 -0.00089 0.00014 0.00088
F8 0.00019 0.00004 0.00005
F9 -0.00144 0.00040 0.00155
F10 -0.00100 -0.00143 0.00164
F11 0.00091 0.00033 0.00090
F12 -0.00010 0.00012 0.00064
F13 -0.00021 -0.00020 0.00002
F14 -0.00221 -0.00003 -0.00156
F15 0.00025 -0.00011 0.00037
F16 -0.00256 0.00139 0.00188
F17 -0.00171 0.00043 -0.00192
F18 -0.00021 0.00043 0.00021
F19 -0.00041 -0.00051 0.00044
F20 0.00071 -0.00022 -0.00015
F21 0.00016 0.00000 0.00109
F22 -0.00111 -0.00067 0.00174
F23 0.00071 0.00031 0.00139
F24 0.00100 -0.00029 0.00034
Cs1 0.00093 0.00079 0.00265
Cs2 0.00007 0.00027 -0.00195
Cs3 -0.00183 -0.00274 -0.00148
Cs4 0.00086 0.00028 -0.00062
Cs5 -0.00020 0.00054 0.00170
Cs6 -0.00044 -0.00010 -0.00086
Cs7 -0.00170 0.00067 -0.00103
Cs8 -0.00005 -0.00027 -0.00034
Po1 0.00887 -0.00253 -0.00703
Po2 -0.00130 -0.00030 0.00002
Po3 -0.00928 -0.00038 0.01416
Po4 0.01782 0.04959 -0.05234
Po5 0.00779 0.00736 -0.01066
Po6 -0.00049 -0.00009 -0.00165
Po7 -0.04745 -0.02804 0.09649
Po8 0.03400 -0.02223 -0.04302

Po8 moved by 0.01500 0.00002 -0.00002; energy -200136.842409
F1 -0.00199 -0.00044 -0.00139
F2 0.00106 -0.00013 0.00062
F3 -0.00061 0.00164 0.00072
F4 0.00105 0.00023 0.00018
F5 -0.00345 -0.00099 -0.00077
F6 0.00451 -0.00061 -0.00064
F7 -0.00112 -0.00003 0.00057
F8 0.00018 -0.00206 0.00123
F9 0.00063 0.00007 0.00055
F10 -0.00036 -0.00011 0.00067
F11 0.00121 0.00035 0.00104
F12 -0.00047 -0.00047 0.00041
F13 -0.00083 0.00061 -0.00196
F14 0.00122 0.00108 0.00091
F15 0.00016 -0.00033 0.00011
F16 -0.00014 -0.00023 0.00027
F17 -0.00145 -0.00022 0.00120
F18 0.00400 0.00123 -0.00073
F19 -0.00139 -0.00169 0.00110
F20 0.00081 0.00085 -0.00005
F21 -0.00030 0.00017 0.00056
F22 0.00027 0.00001 0.00090
F23 0.00073 0.00006 0.00086
F24 -0.00071 -0.00004 0.00091
Cs1 0.00843 -0.00368 0.00382
Cs2 0.00003 0.00019 -0.00146
Cs3 -0.00084 -0.00022 -0.00100
Cs4 0.00032 0.00093 0.00176
Cs5 0.00262 0.00505 0.00194
Cs6 -0.00027 0.00003 -0.00080
Cs7 0.00014 -0.00031 -0.00068
Cs8 0.00171 -0.00082 0.00274
Po1 0.00026 -0.00007 -0.00269
Po2 0.00621 -0.00251 -0.00539
Po3 0.01419 0.01414 -0.01400
Po4 -0.00573 -0.00512 0.00717
Po5 0.00040 0.00019 -0.00313
Po6 0.00067 0.00301 -0.00038
Po7 0.04168 -0.02361 -0.03279
Po8 -0.07279 0.01383 0.03758

Po8 moved by -0.01500 -0.00002 0.00002; energy -200136.842416
F1 0.00023 0.00048 -0.00015
F2 0.00007 -0.00006 0.00063
F3 0.00134 -0.00090 -0.00148
F4 -0.00069 0.00032 0.00196
F5 0.00155 0.00097 0.00326
F6 -0.00276 0.00097 -0.00161
F7 0.00020 -0.00002 -0.00078
F8 0.00019 0.00163 -0.00193
F9 0.00065 -0.00039 -0.00058
F10 -0.00069 0.00010 0.00002
F11 -0.00029 0.00048 -0.00120
F12 -0.00041 -0.00032 -0.00092
F13 0.00017 -0.00047 0.00017
F14 -0.00029 0.00024 0.00043
F15 -0.00106 -0.00064 -0.00099
F16 -0.00003 -0.00033 0.00019
F17 -0.00022 -0.00010 0.00082
F18 -0.00295 0.00002 -0.00131
F19 0.00058 0.00106 -0.00171
F20 -0.00018 -0.00121 -0.00049
F21 -0.00031 -0.00008 -0.00076
F22 0.00000 0.00022 -0.00002
F23 -0.00010 -0.00002 -0.00045
F24 0.00069 0.00008 -0.00039
Cs1 -0.00900 0.00319 -0.00349
Cs2 0.00030 0.00044 0.00059
Cs3 -0.00018 0.00010 0.00055
Cs4 0.00092 -0.00064 -0.00149
Cs5 -0.00251 -0.00409 -0.00212
Cs6 -0.00009 -0.00013 0.00159
Cs7 0.00044 -0.00029 0.00101
Cs8 -0.00157 0.00050 -0.00251
Po1 0.00162 0.00039 -0.00187
Po2 -0.00702 0.00206 0.01034
Po3 -0.01470 -0.01481 0.01391
Po4 0.00596 0.00514 -0.00711
Po5 0.00013 -0.00049 -0.00121
Po6 -0.00182 -0.00311 0.00430
Po7 -0.04082 0.02255 0.03118
Po8 0.07264 -0.01284 -0.03636

Po8 moved by -0.00414 0.01442 0.00000; energy -200136.842081
F1 -0.00169 -0.00035 -0.00106
F2 0.00102 -0.00008 0.00114
F3 0.00188 -0.00363 -0.00117
F4 0.00005 0.00016 0.00121
F5 -0.00133 0.00007 0.00151
F6 0.00039 0.00399 -0.00193
F7 -0.00271 0.00048 0.00181
F8 -0.00069 0.00176 0.00011
F9 0.00060 -0.00015 0.00008
F10 -0.00053 -0.00003 0.00038
F11 -0.00007 0.00059 -0.00088
F12 -0.00049 -0.00040 -0.00032
F13 0.00024 -0.00219 -0.00069
F14 0.00006 0.00043 0.00016
F15 0.00043 0.00023 -0.00021
F16 0.00003 -0.00032 0.00007
F17 -0.00064 -0.00036 0.00099
F18 -0.00201 0.00523 -0.00039
F19 0.00072 0.00166 -0.00173
F20 0.00057 -0.00249 -0.00038
F21 -0.00022 0.00015 0.00003
F22 0.00011 0.00006 0.00044
F23 0.00087 0.00038 0.00107
F24 -0.00001 -0.00003 0.00044
Cs1 -0.00596 0.00096 -0.00186
Cs2 0.00014 0.00059 -0.00042
Cs3 -0.00056 0.00013 -0.00023
Cs4 0.00248 0.00263 0.00331
Cs5 0.00376 0.00471 0.00186
Cs6 -0.00009 -0.00048 0.00031
Cs7 0.00036 -0.00047 0.00015
Cs8 -0.00188 -0.00016 -0.00227
Po1 0.00123 0.00075 -0.00216
Po2 -0.00948 0.00185 0.01279
Po3 0.00962 0.04813 -0.03529
Po4 -0.00292 0.01121 0.00023
Po5 0.00002 -0.00040 -0.00258
Po6 0.00741 0.00467 -0.00898
Po7 -0.03267 0.03333 0.03164
Po8 0.03199 -0.11263 0.00283

Po8 moved by 0.00414 -0.01442 0.00000; energy -200136.842079
F1 -0.00003 0.00039 -0.00045
F2 0.00011 -0.00012 0.00012
F3 -0.00114 0.00438 0.00038
F4 0.00032 0.00038 0.00091
F5 -0.00049 0.00000 0.00087
F6 0.00133 -0.00361 -0.00020
F7 0.00188 -0.00054 -0.00209
F8 0.00109 -0.00221 -0.00083
F9 0.00069 -0.00018 -0.00012
F10 -0.00052 0.00001 0.00029
F11 0.00097 0.00025 0.00070
F12 -0.00039 -0.00039 -0.00021
F13 -0.00088 0.00234 -0.00109
F14 0.00088 0.00090 0.00119
F15 -0.00138 -0.00121 -0.00069
F16 -0.00019 -0.00023 0.00039
F17 -0.00103 0.00003 0.00103
F18 0.00309 -0.00418 -0.00154
F19 -0.00150 -0.00225 0.00109
F20 0.00004 0.00214 -0.00017
F21 -0.00039 -0.00006 -0.00025
F22 0.00017 0.00018 0.00041
F23 -0.00027 -0.00035 -0.00070
F24 0.00001 0.00005 0.00006
Cs1 0.00553 -0.00161 0.00223
Cs2 0.00019 0.00004 -0.00042
Cs3 -0.00045 -0.00025 -0.00020
Cs4 -0.00121 -0.00232 -0.00297
Cs5 -0.00373 -0.00373 -0.00208
Cs6 -0.00027 0.00038 0.00052
Cs7 0.00023 -0.00013 0.00020
Cs8 0.00204 -0.00013 0.00249
Po1 0.00058 -0.00046 -0.00230
Po2 0.00861 -0.00233 -0.00776
Po3 -0.00927 -0.04700 0.03360
Po4 0.00329 -0.01119 -0.00026
Po5 0.00050 0.00013 -0.00173
Po6 -0.00883 -0.00482 0.01317
Po7 0.03444 -0.03441 -0.03366
Po8 -0.03400 0.11211 0.00007

Po8 moved by -0.00336 -0.00319 0.01427; energy -200136.842124
F1 0.00141 0.00071 0.00124
F2 -0.00032 -0.00013 -0.00039
F3 0.00089 0.00086 -0.00145
F4 0.00013 0.00030 0.00021
F5 -0.00160 0.00060 -0.00046
F6 0.00050 0.00051 0.00217
F7 0.00213 -0.00019 -0.00210
F8 0.00176 0.00177 -0.00223
F9 0.00101 -0.00041 -0.00097
F10 -0.00052 0.00039 -0.00039
F11 0.00027 0.00000 -0.00093
F12 -0.00091 -0.00038 -0.00125
F13 0.00033 0.00066 0.00083
F14 -0.00031 0.00034 -0.00014
F15 0.00191 0.00027 0.00156
F16 -0.00018 -0.00038 -0.00010
F17 -0.00006 0.00015 -0.00033
F18 0.00164 -0.00216 0.00243
F19 0.00051 0.00061 -0.00132
F20 -0.00053 0.00000 -0.00032
F21 -0.00063 -0.00031 -0.00125
F22 0.00022 0.00036 -0.00036
F23 -0.00044 0.00009 -0.00111
F24 -0.00054 0.00028 0.00012
Cs1 0.00023 -0.00035 -0.00169
Cs2 0.00043 0.00034 0.00082
Cs3 -0.00075 -0.00020 0.00054
Cs4 0.00199 0.00265 0.00134
Cs5 -0.00091 -0.00050 -0.00236
Cs6 -0.00010 0.00005 0.00195
Cs7 0.00041 -0.00024 0.00060
Cs8 0.00237 -0.00122 0.00177
Po1 0.00182 0.00007 -0.00002
Po2 -0.00754 0.00114 0.00713
Po3 -0.01872 -0.05140 0.05375
Po4 0.00908 0.00053 -0.01406
Po5 0.00042 -0.00053 0.00157
Po6 -0.00881 -0.00823 0.01097
Po7 -0.03407 0.02216 0.04291
Po8 0.04745 0.03178 -0.09867

Po8 moved by 0.00336 0.00319 -0.01427; energy -200136.842106
F1 -0.00312 -0.00065 -0.00275
F2 0.00145 -0.00006 0.00164
F3 -0.00016 -0.00008 0.00067
F4 0.00025 0.00024 0.00190
F5 -0.00030 -0.00048 0.00291
F6 0.00133 -0.00019 -0.00439
F7 -0.00296 0.00014 0.00183
F8 -0.00134 -0.00218 0.00150
F9 0.00028 0.00008 0.00093
F10 -0.00053 -0.00040 0.00106
F11 0.00064 0.00083 0.00076
F12 0.00003 -0.00041 0.00073
F13 -0.00098 -0.00048 -0.00261
F14 0.00125 0.00097 0.00148
F15 -0.00287 -0.00126 -0.00248
F16 0.00002 -0.00018 0.00056
F17 -0.00160 -0.00048 0.00233
F18 -0.00048 0.00324 -0.00444
F19 -0.00131 -0.00123 0.00070
F20 0.00113 -0.00033 -0.00022
F21 0.00002 0.00039 0.00104
F22 0.00004 -0.00012 0.00123
F23 0.00104 -0.00005 0.00148
F24 0.00054 -0.00025 0.00037
Cs1 -0.00048 -0.00033 0.00212
Cs2 -0.00009 0.00028 -0.00167
Cs3 -0.00027 0.00007 -0.00098
Cs4 -0.00073 -0.00232 -0.00104
Cs5 0.00105 0.00159 0.00217
Cs6 -0.00026 -0.00015 -0.00113
Cs7 0.00017 -0.00036 -0.00025
Cs8 -0.00218 0.00089 -0.00153
Po1 0.00002 0.00023 -0.00448
Po2 0.00674 -0.00160 -0.00221
Po3 0.01905 0.05326 -0.05523
Po4 -0.00882 -0.00056 0.01422
Po5 0.00009 0.00027 -0.00588
Po6 0.00737 0.00793 -0.00675
Po7 0.03542 -0.02317 -0.04401
Po8 -0.04948 -0.03311 0.10041
```

The force constants are Φ(iα, jβ) = −ΔF(jβ)/Δu(iα), with the forces at rest taken off. In the first cell the force on F1 changes by -0.12378 eV/Å along its shift, so its spring that way is 0.12378/0.015 = 8.252 eV/Å² from this one sense. The two senses are averaged, and symmetry supplies the other atoms.

An exact Φ is symmetric, and each row sums to zero over the atoms, since moving the whole crystal costs nothing. The raw one is asymmetric by 0.00038 eV/Å² in root mean square and 0.012 at most, and its sums miss zero by up to 0.0022. Both faults were taken out. That repair, weighted by the masses and applied to a mode's eigenvector, measures the mode's noise, which is taken as no less than the root-mean-square asymmetry divided by the mode's mean mass, weighted by the squared displacements. For the lowest mode its size is 1.34e-05 eV/Å²/amu, which is worth 521.47 × √1.34e-05 = 1.9 cm⁻¹. A mode whose frequency is under its own noise can't be told from zero.

Each site's own block of Φ gives the springs that hold it when all other atoms stand still, and the frequencies at which it would rattle alone:

| Site | Atoms | Principal springs (eV/Å²) | Lone frequencies (cm⁻¹) |
| --- | --- | --- | --- |
| F1 | 1 | 1.72 3.82 11.17 | 157 234 400 |
| F2 | 1 | 1.30 4.04 9.32 | 136 240 365 |
| F3 | 1 | 2.19 4.92 8.87 | 177 265 356 |
| F4 | 1 | 2.50 4.61 7.11 | 189 257 319 |
| F5 | 1 | 1.49 2.63 9.39 | 146 194 367 |
| F6 | 1 | 1.60 1.88 8.32 | 151 164 345 |
| F7 | 1 | 2.10 2.78 11.31 | 173 199 402 |
| F8 | 1 | 2.55 2.62 12.53 | 191 194 423 |
| F9 | 1 | 2.08 2.87 9.44 | 173 203 368 |
| F10 | 1 | 2.18 5.03 8.75 | 177 268 354 |
| F11 | 1 | 1.44 3.12 9.18 | 144 211 363 |
| F12 | 1 | 1.76 2.95 10.26 | 159 205 383 |
| F13 | 1 | 2.44 4.61 7.12 | 187 257 319 |
| F14 | 1 | 1.69 3.73 11.15 | 155 231 399 |
| F15 | 1 | 1.19 4.02 9.38 | 131 240 366 |
| F16 | 1 | 2.55 2.61 12.42 | 191 193 422 |
| F17 | 1 | 1.39 1.87 8.21 | 141 164 343 |
| F18 | 1 | 1.25 2.66 9.41 | 134 195 367 |
| F19 | 1 | 2.16 2.80 10.01 | 176 200 378 |
| F20 | 1 | 2.83 3.31 6.07 | 201 218 295 |
| F21 | 1 | 1.38 3.15 9.51 | 141 212 369 |
| F22 | 1 | 2.17 2.70 12.10 | 176 197 416 |
| F23 | 1 | 1.80 3.02 10.46 | 161 208 387 |
| F24 | 1 | 2.84 3.27 6.01 | 202 216 293 |
| Cs1 | 1 | 1.28 2.07 2.93 | 51 65 77 |
| Cs2 | 1 | 1.17 2.82 3.50 | 49 76 85 |
| Cs3 | 1 | 1.04 1.14 3.13 | 46 48 80 |
| Cs4 | 1 | 1.03 1.15 3.19 | 46 49 81 |
| Cs5 | 1 | 1.24 2.05 3.04 | 50 65 79 |
| Cs6 | 1 | 1.17 2.79 3.49 | 49 75 84 |
| Cs7 | 1 | 1.37 2.38 3.09 | 53 70 79 |
| Cs8 | 1 | 1.38 2.34 3.02 | 53 69 79 |
| Po1 | 1 | 21.62 24.37 25.20 | 168 178 181 |
| Po2 | 1 | 18.72 23.15 24.48 | 156 174 178 |
| Po3 | 1 | 2.62 7.59 8.17 | 58 99 103 |
| Po4 | 1 | 2.59 7.57 8.00 | 58 99 102 |
| Po5 | 1 | 18.59 22.75 24.60 | 156 172 179 |
| Po6 | 1 | 21.88 23.78 25.31 | 169 176 181 |
| Po7 | 1 | 2.66 7.67 8.07 | 59 100 102 |
| Po8 | 1 | 2.68 7.80 8.11 | 59 101 103 |

### The modes

Where an element has no stable isotope, one isotope's mass is used: Po-209. Dividing Φ by the square roots of the two masses gives the dynamical matrix, whose eigenvalues are the squared frequencies. Three are the crystal's rigid translations, which leaves 117 optical modes. The matrix was first split by the point group's representations, so that each mode has a label however close two frequencies lie. By symmetry the optical modes are 117A, allowed in both Raman and infrared spectra.

For the highest mode the eigenvalue is 0.9084 eV/Å²/amu, and 521.47 × √0.9084 = 497.0 cm⁻¹. These are transverse frequencies, without the field of a long polar wave. The number of atoms that take part is the inverse of the sum of the squares of their shares of the kinetic energy.

| Mode | cm⁻¹ | THz | Symmetry | Allowed in | Atoms taking part | Kinetic energy and motion |
| --- | --- | --- | --- | --- | --- | --- |
| 1 | 23.8 | 0.71 | A | Raman and infrared | 9.7 | Cs 65%, Po 21% |
| 2 | 24.6 | 0.74 | A | Raman and infrared | 11.9 | Cs 61%, Po 31% |
| 3 | 26.5 | 0.79 | A | Raman and infrared | 13.3 | Cs 46%, Po 38%, F 16% |
| 4 | 27.3 | 0.82 | A | Raman and infrared | 11.6 | Cs 51%, Po 41% |
| 5 | 28.5 | 0.85 | A | Raman and infrared | 10.4 | Cs 55%, Po 30%, F 16% |
| 6 | 34.0 | 1.02 | A | Raman and infrared | 12.4 | Cs 57%, Po 29% |
| 7 | 35.5 | 1.07 | A | Raman and infrared | 11.2 | Cs 49%, Po 45% |
| 8 | 38.3 | 1.15 | A | Raman and infrared | 6.9 | Cs 78%, Po 16% |
| 9 | 39.0 | 1.17 | A | Raman and infrared | 6.9 | Cs 68%, Po 27% |
| 10 | 39.8 | 1.19 | A | Raman and infrared | 9.1 | Cs 49%, Po 45% |
| 11 | 40.1 | 1.20 | A | Raman and infrared | 10.3 | Cs 51%, Po 43% |
| 12 | 42.4 | 1.27 | A | Raman and infrared | 8.1 | Cs 77%, Po 16% |
| 13 | 44.9 | 1.35 | A | Raman and infrared | 11.2 | Po 48%, Cs 48% |
| 14 | 45.2 | 1.36 | A | Raman and infrared | 8.5 | Cs 66%, Po 29% |
| 15 | 47.7 | 1.43 | A | Raman and infrared | 6.8 | Cs 52%, Po 46% |
| 16 | 48.7 | 1.46 | A | Raman and infrared | 6.4 | Cs 69%, Po 20% |
| 17 | 49.6 | 1.49 | A | Raman and infrared | 12.7 | Cs 52%, Po 40% |
| 18 | 50.7 | 1.52 | A | Raman and infrared | 14.2 | Cs 55%, Po 37% |
| 19 | 53.1 | 1.59 | A | Raman and infrared | 14.6 | Cs 40%, Po 37%, F 23% |
| 20 | 54.0 | 1.62 | A | Raman and infrared | 8.4 | Po 72%, Cs 23% |
| 21 | 56.4 | 1.69 | A | Raman and infrared | 16.1 | Po 53%, Cs 26%, F 21% |
| 22 | 58.8 | 1.76 | A | Raman and infrared | 16.7 | Cs 44%, Po 35%, F 22% |
| 23 | 61.7 | 1.85 | A | Raman and infrared | 12.1 | Cs 65%, F 22% |
| 24 | 63.7 | 1.91 | A | Raman and infrared | 10.2 | Cs 63%, Po 24% |
| 25 | 66.0 | 1.98 | A | Raman and infrared | 12.3 | Po 56%, Cs 25%, F 19% |
| 26 | 67.1 | 2.01 | A | Raman and infrared | 13.6 | Cs 52%, F 29%, Po 19% |
| 27 | 68.2 | 2.05 | A | Raman and infrared | 12.6 | Cs 59%, Po 26% |
| 28 | 69.1 | 2.07 | A | Raman and infrared | 7.1 | Cs 54%, Po 38% |
| 29 | 70.8 | 2.12 | A | Raman and infrared | 9.2 | Po 50%, Cs 43% |
| 30 | 71.2 | 2.14 | A | Raman and infrared | 10.5 | Cs 59%, Po 33% |
| 31 | 72.8 | 2.18 | A | Raman and infrared | 13.9 | Cs 59%, F 27% |
| 32 | 75.1 | 2.25 | A | Raman and infrared | 13.4 | Cs 49%, Po 27%, F 24% |
| 33 | 76.7 | 2.30 | A | Raman and infrared | 10.9 | Cs 75% |
| 34 | 78.8 | 2.36 | A | Raman and infrared | 11.0 | Cs 57%, Po 23%, F 20% |
| 35 | 81.1 | 2.43 | A | Raman and infrared | 16.1 | Cs 40%, Po 32%, F 29% |
| 36 | 85.2 | 2.55 | A | Raman and infrared | 17.7 | Cs 43%, F 37%, Po 19% |
| 37 | 85.8 | 2.57 | A | Raman and infrared | 13.8 | Cs 55%, F 29%, Po 16% |
| 38 | 89.5 | 2.68 | A | Raman and infrared | 6.4 | Cs 39%, Po 36%, F 26% |
| 39 | 91.1 | 2.73 | A | Raman and infrared | 12.0 | F 49%, Cs 36%, Po 16% |
| 40 | 92.7 | 2.78 | A | Raman and infrared | 15.8 | Cs 40%, F 38%, Po 22% |
| 41 | 94.1 | 2.82 | A | Raman and infrared | 8.7 | Cs 44%, Po 30%, F 26% |
| 42 | 95.3 | 2.86 | A | Raman and infrared | 10.5 | F 76% |
| 43 | 96.9 | 2.90 | A | Raman and infrared | 18.8 | F 54%, Cs 32% |
| 44 | 105.9 | 3.18 | A | Raman and infrared | 17.8 | F 87% |
| 45 | 106.8 | 3.20 | A | Raman and infrared | 16.5 | F 86% |
| 46 | 109.7 | 3.29 | A | Raman and infrared | 11.3 | F 82% |
| 47 | 111.6 | 3.35 | A | Raman and infrared | 11.8 | F 82% |
| 48 | 114.0 | 3.42 | A | Raman and infrared | 12.3 | F 49%, Po 47% |
| 49 | 116.3 | 3.49 | A | Raman and infrared | 7.9 | F 93% |
| 50 | 118.6 | 3.56 | A | Raman and infrared | 17.9 | F 60%, Po 31% |
| 51 | 119.2 | 3.57 | A | Raman and infrared | 11.8 | F 64%, Po 27% |
| 52 | 127.1 | 3.81 | A | Raman and infrared | 4.6 | Po 92% |
| 53 | 129.8 | 3.89 | A | Raman and infrared | 16.1 | F 62%, Po 35% |
| 54 | 130.4 | 3.91 | A | Raman and infrared | 15.6 | F 77%, Po 18% |
| 55 | 130.5 | 3.91 | A | Raman and infrared | 10.3 | Po 61%, F 37% |
| 56 | 131.2 | 3.93 | A | Raman and infrared | 6.6 | Po 78%, F 20% |
| 57 | 135.0 | 4.05 | A | Raman and infrared | 21.4 | F 77%, Po 19% |
| 58 | 137.5 | 4.12 | A | Raman and infrared | 9.9 | F 92% |
| 59 | 139.1 | 4.17 | A | Raman and infrared | 19.3 | F 77%, Po 17% |
| 60 | 144.1 | 4.32 | A | Raman and infrared | 7.9 | F 91% |
| 61 | 146.0 | 4.38 | A | Raman and infrared | 7.2 | F 87% |
| 62 | 149.0 | 4.47 | A | Raman and infrared | 6.1 | F 88% |
| 63 | 150.5 | 4.51 | A | Raman and infrared | 8.7 | F 86% |
| 64 | 150.8 | 4.52 | A | Raman and infrared | 6.3 | Po 78%, F 21% |
| 65 | 151.8 | 4.55 | A | Raman and infrared | 6.6 | F 87% |
| 66 | 160.0 | 4.80 | A | Raman and infrared | 13.0 | F 88% |
| 67 | 160.7 | 4.82 | A | Raman and infrared | 9.0 | F 89% |
| 68 | 163.0 | 4.89 | A | Raman and infrared | 8.5 | F 90% |
| 69 | 167.6 | 5.02 | A | Raman and infrared | 4.0 | F 93% |
| 70 | 184.8 | 5.54 | A | Raman and infrared | 10.6 | F 96% |
| 71 | 186.5 | 5.59 | A | Raman and infrared | 14.4 | F 92% |
| 72 | 189.8 | 5.69 | A | Raman and infrared | 14.7 | F 90% |
| 73 | 191.9 | 5.75 | A | Raman and infrared | 12.9 | F 95% |
| 74 | 206.7 | 6.20 | A | Raman and infrared | 15.7 | F 89% |
| 75 | 208.6 | 6.25 | A | Raman and infrared | 15.9 | F 90% |
| 76 | 214.7 | 6.44 | A | Raman and infrared | 7.9 | F 97% |
| 77 | 215.1 | 6.45 | A | Raman and infrared | 8.4 | F 96% |
| 78 | 219.9 | 6.59 | A | Raman and infrared | 9.8 | F 90% |
| 79 | 220.3 | 6.61 | A | Raman and infrared | 9.7 | F 93% |
| 80 | 224.2 | 6.72 | A | Raman and infrared | 12.2 | F 96% |
| 81 | 225.3 | 6.76 | A | Raman and infrared | 14.7 | F 94% |
| 82 | 233.5 | 7.00 | A | Raman and infrared | 18.3 | F 93% |
| 83 | 236.4 | 7.09 | A | Raman and infrared | 14.6 | F 97% |
| 84 | 248.0 | 7.43 | A | Raman and infrared | 10.2 | F 98% |
| 85 | 249.6 | 7.48 | A | Raman and infrared | 16.3 | F 98% |
| 86 | 250.9 | 7.52 | A | Raman and infrared | 8.7 | F 96% |
| 87 | 254.1 | 7.62 | A | Raman and infrared | 7.2 | F 96% |
| 88 | 263.9 | 7.91 | A | Raman and infrared | 14.2 | F 95% |
| 89 | 266.6 | 7.99 | A | Raman and infrared | 14.8 | F 95% |
| 90 | 268.5 | 8.05 | A | Raman and infrared | 8.0 | F 96% |
| 91 | 269.7 | 8.09 | A | Raman and infrared | 11.0 | F 96% |
| 92 | 281.3 | 8.43 | A | Raman and infrared | 10.5 | F 98% |
| 93 | 283.2 | 8.49 | A | Raman and infrared | 9.2 | F 97% |
| 94 | 295.0 | 8.84 | A | Raman and infrared | 6.6 | F 93%; stretches Po–F |
| 95 | 295.4 | 8.86 | A | Raman and infrared | 6.3 | F 93%; stretches Po–F |
| 96 | 314.1 | 9.42 | A | Raman and infrared | 9.3 | F 87%; stretches Po–F |
| 97 | 317.8 | 9.53 | A | Raman and infrared | 8.8 | F 92%; stretches Po–F |
| 98 | 330.1 | 9.90 | A | Raman and infrared | 11.3 | F 90%; stretches Po–F |
| 99 | 340.3 | 10.20 | A | Raman and infrared | 12.6 | F 91%; stretches Po–F |
| 100 | 347.0 | 10.40 | A | Raman and infrared | 13.4 | F 87%; stretches Po–F |
| 101 | 351.2 | 10.53 | A | Raman and infrared | 11.5 | F 89%; stretches Po–F |
| 102 | 353.1 | 10.59 | A | Raman and infrared | 8.4 | F 89%; stretches Po–F |
| 103 | 363.3 | 10.89 | A | Raman and infrared | 4.0 | F 95%; stretches Po–F |
| 104 | 368.0 | 11.03 | A | Raman and infrared | 7.5 | F 91%; stretches Po–F |
| 105 | 370.8 | 11.12 | A | Raman and infrared | 8.2 | F 86%; stretches Po–F |
| 106 | 371.3 | 11.13 | A | Raman and infrared | 8.5 | F 86%; stretches Po–F |
| 107 | 382.9 | 11.48 | A | Raman and infrared | 5.3 | F 99%; stretches Po–F |
| 108 | 384.3 | 11.52 | A | Raman and infrared | 4.4 | F 99%; stretches Po–F |
| 109 | 414.0 | 12.41 | A | Raman and infrared | 5.0 | F 98%; stretches Po–F |
| 110 | 416.8 | 12.50 | A | Raman and infrared | 5.7 | F 97%; stretches Po–F |
| 111 | 422.5 | 12.67 | A | Raman and infrared | 6.4 | F 93%; stretches Po–F |
| 112 | 424.7 | 12.73 | A | Raman and infrared | 5.0 | F 95%; stretches Po–F |
| 113 | 431.6 | 12.94 | A | Raman and infrared | 7.7 | F 86%; stretches Po–F |
| 114 | 472.4 | 14.16 | A | Raman and infrared | 7.9 | F 99%; stretches Po–F |
| 115 | 473.4 | 14.19 | A | Raman and infrared | 7.8 | F 99%; stretches Po–F |
| 116 | 495.7 | 14.86 | A | Raman and infrared | 6.8 | F 96%; stretches Po–F |
| 117 | 497.0 | 14.90 | A | Raman and infrared | 6.8 | F 96%; stretches Po–F |

The eigenvectors of the lowest and highest modes follow, weighted by mass and of unit length, with one partner of any degenerate set:

| Atom | 24 cm⁻¹ (A) | 25 cm⁻¹ (A) | 26 cm⁻¹ (A) | 496 cm⁻¹ (A) | 497 cm⁻¹ (A) |
| --- | --- | --- | --- | --- | --- |
| F1 | -0.032 -0.013 -0.011 | 0.027 0.010 0.035 | 0.088 0.034 -0.025 | -0.301 0.019 -0.222 | -0.063 0.004 -0.048 |
| F2 | 0.024 -0.012 0.032 | -0.034 -0.054 0.054 | -0.090 -0.066 0.008 | -0.012 -0.001 -0.007 | 0.040 0.008 0.025 |
| F3 | 0.004 -0.016 0.045 | 0.031 0.000 0.016 | 0.103 0.018 0.048 | 0.078 -0.227 -0.021 | 0.016 -0.047 -0.007 |
| F4 | 0.059 0.020 -0.028 | -0.005 -0.017 0.015 | -0.039 -0.020 -0.051 | 0.012 -0.042 0.002 | -0.058 0.188 -0.014 |
| F5 | 0.022 0.028 -0.044 | -0.038 -0.009 -0.019 | -0.064 -0.013 -0.047 | -0.045 -0.001 0.056 | 0.207 -0.004 -0.258 |
| F6 | -0.028 -0.022 0.026 | -0.003 0.010 -0.012 | 0.081 0.014 0.047 | -0.040 -0.010 0.048 | -0.010 -0.001 0.011 |
| F7 | -0.091 -0.074 -0.018 | 0.071 0.033 0.033 | 0.011 -0.055 -0.028 | -0.272 0.057 0.247 | -0.054 0.014 0.050 |
| F8 | -0.069 -0.028 0.052 | 0.064 0.011 0.003 | 0.041 0.006 0.062 | -0.115 0.511 -0.030 | -0.024 0.105 -0.005 |
| F9 | 0.108 0.067 0.030 | 0.025 0.017 0.042 | -0.030 0.010 0.004 | -0.010 0.003 0.010 | 0.032 0.000 -0.028 |
| F10 | 0.003 0.000 -0.035 | -0.014 -0.016 0.013 | -0.108 -0.042 -0.054 | 0.011 -0.049 0.002 | -0.056 0.223 -0.011 |
| F11 | -0.060 -0.032 0.051 | 0.093 0.029 -0.022 | 0.027 -0.008 0.059 | -0.042 -0.009 -0.043 | -0.005 -0.006 -0.005 |
| F12 | 0.108 0.010 -0.065 | 0.039 -0.009 -0.021 | -0.051 -0.047 -0.057 | -0.047 0.002 -0.045 | 0.234 -0.023 0.227 |
| F13 | -0.049 -0.021 0.040 | 0.037 0.018 0.018 | 0.039 -0.001 0.046 | 0.052 -0.199 -0.013 | 0.009 -0.038 -0.005 |
| F14 | 0.029 0.014 0.021 | -0.015 -0.018 0.034 | -0.075 -0.029 -0.032 | 0.051 0.035 0.043 | -0.245 -0.170 -0.211 |
| F15 | -0.029 -0.018 0.008 | -0.010 0.031 0.069 | 0.096 -0.008 -0.006 | 0.044 0.024 0.028 | 0.007 0.003 0.004 |
| F16 | 0.072 0.020 -0.059 | 0.012 -0.011 -0.008 | -0.060 -0.030 -0.079 | -0.033 0.099 0.009 | 0.160 -0.474 -0.037 |
| F17 | 0.046 0.009 -0.003 | -0.027 -0.018 0.005 | -0.066 -0.021 -0.021 | 0.008 0.004 -0.011 | -0.031 -0.007 0.042 |
| F18 | -0.061 0.002 0.016 | 0.029 -0.001 0.000 | 0.054 0.032 0.026 | 0.176 0.112 -0.251 | 0.037 0.023 -0.054 |
| F19 | -0.080 -0.019 0.004 | 0.119 -0.005 0.061 | -0.010 0.019 -0.006 | 0.035 0.028 -0.040 | 0.006 0.001 -0.003 |
| F20 | -0.019 -0.031 0.002 | 0.032 0.018 0.016 | 0.077 -0.003 0.002 | 0.049 -0.142 0.000 | 0.010 -0.028 -0.002 |
| F21 | 0.085 -0.004 -0.016 | 0.022 -0.034 0.018 | -0.062 -0.042 -0.015 | 0.009 0.008 0.014 | -0.025 -0.004 -0.032 |
| F22 | 0.136 -0.001 0.030 | 0.043 -0.030 0.035 | -0.019 -0.049 -0.019 | 0.045 0.042 -0.055 | -0.230 -0.223 0.300 |
| F23 | -0.058 -0.033 0.023 | 0.076 -0.001 -0.002 | 0.049 0.001 0.020 | 0.197 0.145 0.245 | 0.039 0.033 0.050 |
| F24 | 0.036 -0.011 0.009 | -0.007 -0.023 0.012 | -0.076 -0.040 -0.001 | 0.007 -0.031 -0.001 | -0.028 0.146 0.002 |
| Cs1 | -0.088 0.051 0.048 | -0.222 0.005 0.109 | -0.013 0.120 0.033 | -0.001 0.002 -0.001 | 0.000 -0.002 0.000 |
| Cs2 | 0.458 0.129 -0.028 | 0.225 0.024 0.059 | 0.015 0.001 0.029 | -0.003 0.001 -0.006 | -0.002 0.005 -0.002 |
| Cs3 | 0.146 0.051 -0.352 | 0.002 -0.079 -0.299 | -0.196 -0.098 -0.250 | 0.000 0.000 0.000 | 0.000 0.000 0.001 |
| Cs4 | -0.099 -0.091 0.168 | 0.109 0.104 -0.323 | 0.183 0.031 0.385 | 0.006 0.006 0.001 | 0.001 0.001 0.001 |
| Cs5 | -0.040 0.065 -0.010 | -0.197 0.022 0.031 | 0.071 0.130 -0.072 | 0.000 -0.001 0.006 | 0.000 0.001 0.008 |
| Cs6 | -0.279 -0.190 0.045 | 0.423 0.042 0.014 | -0.157 -0.158 -0.043 | 0.002 -0.004 0.001 | -0.001 -0.005 -0.006 |
| Cs7 | 0.180 0.045 0.159 | -0.013 -0.041 0.083 | -0.184 -0.080 0.050 | 0.000 -0.001 0.000 | 0.000 0.003 -0.002 |
| Cs8 | -0.157 -0.058 -0.085 | 0.135 0.057 0.137 | 0.153 0.004 -0.087 | -0.002 -0.009 0.000 | -0.001 -0.002 0.000 |
| Po1 | 0.221 0.042 -0.057 | 0.017 -0.059 0.055 | -0.211 -0.124 -0.148 | 0.004 -0.036 -0.001 | -0.012 0.185 -0.010 |
| Po2 | -0.124 -0.087 0.099 | 0.158 0.047 0.109 | 0.206 0.001 0.083 | -0.030 0.084 0.009 | -0.006 0.019 0.001 |
| Po3 | -0.067 0.106 -0.052 | -0.263 0.013 -0.065 | -0.067 0.129 -0.088 | 0.001 0.001 -0.001 | -0.002 -0.004 0.003 |
| Po4 | -0.076 0.005 0.047 | -0.237 0.018 -0.055 | 0.155 0.071 0.164 | -0.002 0.003 0.004 | -0.001 0.000 0.001 |
| Po5 | 0.181 0.026 -0.005 | -0.015 -0.076 0.099 | -0.229 -0.117 -0.059 | -0.004 0.016 -0.002 | 0.018 -0.087 0.004 |
| Po6 | -0.179 -0.095 0.044 | 0.163 0.026 0.050 | 0.197 0.012 0.029 | 0.072 -0.169 0.000 | 0.015 -0.036 0.002 |
| Po7 | -0.035 -0.016 0.011 | -0.209 -0.040 -0.100 | -0.057 -0.002 -0.012 | 0.000 -0.001 0.000 | -0.002 0.006 0.002 |
| Po8 | -0.064 0.068 -0.077 | -0.154 -0.016 -0.061 | 0.133 0.171 0.031 | 0.001 -0.006 0.002 | 0.000 -0.001 0.000 |

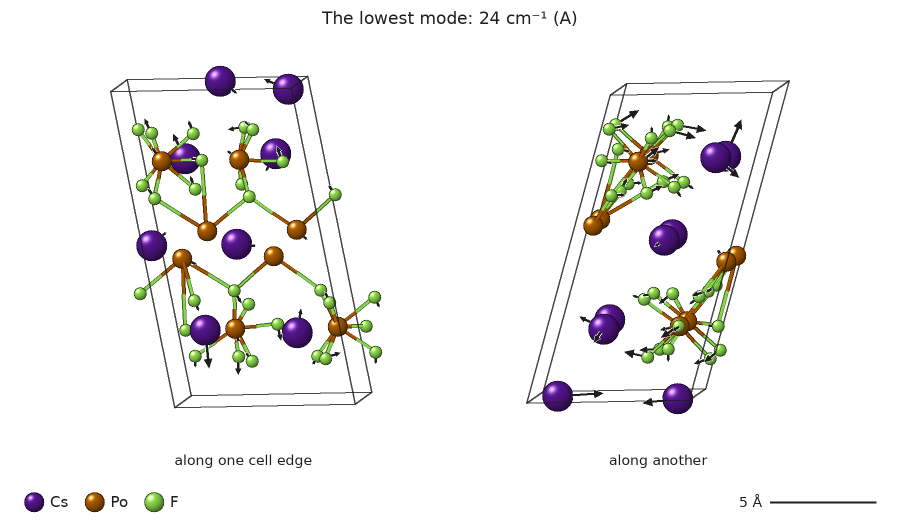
The lowest mode of polymorph S39 of CsPoF3, at 24 cm⁻¹ (A). Its kinetic energy and motion: Cs 65%, Po 21%. The arrows give the atoms' displacements, much enlarged and seen along two edges of the cell. Those under 15% of the largest are left out.

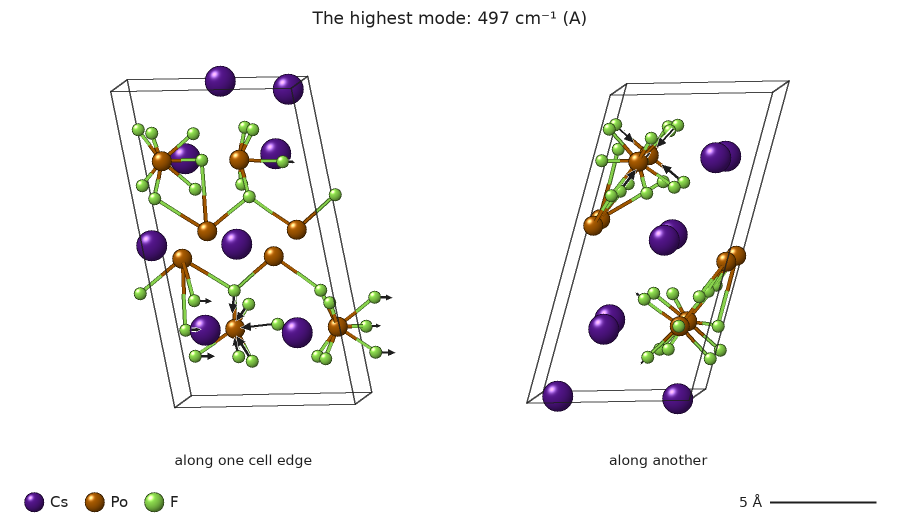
The highest mode of polymorph S39 of CsPoF3, at 497 cm⁻¹ (A). Its kinetic energy and motion: F 96%; stretches Po–F. The arrows give the atoms' displacements, much enlarged and seen along two edges of the cell. Those under 15% of the largest are left out.

### Convergence and error bars

To test the settings, a mode was frozen in, by 0.03 Å for the atom that moves most, in both senses. The table has its normal coordinate Q in Å √amu, and the returned forces projected on it, in eV/(Å √amu). The frequency is 521.47 times the root of (F₋ − F₊)/2Q.

| Mode | k-mesh | Cutoff (eV) | Q | F₊ | F₋ | cm⁻¹ |
| --- | --- | --- | --- | --- | --- | --- |
| 27 cm⁻¹ (A) | 5×5×3 | 500 | 0.85049 | -0.002315 | 0.002364 | 27.35 |
| 27 cm⁻¹ (A) | 7×7×4 | 500 | 0.85049 | -0.002315 | 0.002365 | 27.35 |
| 27 cm⁻¹ (A) | 5×5×3 | 650 | 0.85049 | -0.002317 | 0.002363 | 27.35 |
| 497 cm⁻¹ (A) | 5×5×3 | 500 | 0.26066 | -0.249393 | 0.224928 | 497.41 |
| 497 cm⁻¹ (A) | 7×7×4 | 500 | 0.26066 | -0.249393 | 0.224930 | 497.41 |
| 497 cm⁻¹ (A) | 5×5×3 | 650 | 0.26066 | -0.248043 | 0.226460 | 497.50 |

So the mode at 27 cm⁻¹ (A) moves by 0.00 for the finer mesh, 0.00 for the higher cutoff, 0.01 for freezing the mode in place of single atoms and 0.04 for the noise in the force constants, which add in quadrature to ±0.1 cm⁻¹.

So the mode at 497 cm⁻¹ (A) moves by 0.00 for the finer mesh, 0.09 for the higher cutoff, 0.39 for freezing the mode in place of single atoms and 0.03 for the noise in the force constants, which add in quadrature to ±0.5 cm⁻¹.

The error bars are numerical, and rounded up. They leave out the functional's own error, which is usually the larger, and all effects of temperature.

### Against the learned potential

The search for structures calculated the same modes in its learned interatomic potential, PET-MAD (pet-mad-s v1.6.0), an open potential that learned r²SCAN, and returned the frequencies in the last column.

| Place | DFT (cm⁻¹) | Potential (cm⁻¹) |
| --- | --- | --- |
| 1 | 24 | 21 |
| 2 | 25 | 24 |
| 3 | 26 | 26 |
| 4 | 27 | 27 |
| 5 | 29 | 27 |
| 6 | 34 | 32 |
| 7 | 36 | 35 |
| 8 | 38 | 37 |
| 9 | 39 | 38 |
| 10 | 40 | 39 |
| 11 | 40 | 41 |
| 12 | 42 | 43 |
| 13 | 45 | 44 |
| 14 | 45 | 45 |
| 15 | 48 | 46 |
| 16 | 49 | 48 |
| 17 | 50 | 48 |
| 18 | 51 | 50 |
| 19 | 53 | 52 |
| 20 | 54 | 53 |
| 21 | 56 | 55 |
| 22 | 59 | 57 |
| 23 | 62 | 60 |
| 24 | 64 | 61 |
| 25 | 66 | 63 |
| 26 | 67 | 64 |
| 27 | 68 | 65 |
| 28 | 69 | 68 |
| 29 | 71 | 68 |
| 30 | 71 | 69 |
| 31 | 73 | 71 |
| 32 | 75 | 73 |
| 33 | 77 | 74 |
| 34 | 79 | 77 |
| 35 | 81 | 78 |
| 36 | 85 | 79 |
| 37 | 86 | 82 |
| 38 | 89 | 86 |
| 39 | 91 | 87 |
| 40 | 93 | 89 |
| 41 | 94 | 95 |
| 42 | 95 | 97 |
| 43 | 97 | 100 |
| 44 | 106 | 100 |
| 45 | 107 | 102 |
| 46 | 110 | 103 |
| 47 | 112 | 106 |
| 48 | 114 | 107 |
| 49 | 116 | 107 |
| 50 | 119 | 112 |
| 51 | 119 | 113 |
| 52 | 127 | 116 |
| 53 | 130 | 122 |
| 54 | 130 | 122 |
| 55 | 131 | 125 |
| 56 | 131 | 126 |
| 57 | 135 | 128 |
| 58 | 138 | 130 |
| 59 | 139 | 131 |
| 60 | 144 | 131 |
| 61 | 146 | 133 |
| 62 | 149 | 137 |
| 63 | 150 | 137 |
| 64 | 151 | 139 |
| 65 | 152 | 145 |
| 66 | 160 | 148 |
| 67 | 161 | 154 |
| 68 | 163 | 158 |
| 69 | 168 | 159 |
| 70 | 185 | 174 |
| 71 | 186 | 177 |
| 72 | 190 | 191 |
| 73 | 192 | 192 |
| 74 | 207 | 194 |
| 75 | 209 | 197 |
| 76 | 215 | 202 |
| 77 | 215 | 203 |
| 78 | 220 | 204 |
| 79 | 220 | 206 |
| 80 | 224 | 213 |
| 81 | 225 | 215 |
| 82 | 233 | 225 |
| 83 | 236 | 226 |
| 84 | 248 | 234 |
| 85 | 250 | 239 |
| 86 | 251 | 244 |
| 87 | 254 | 245 |
| 88 | 264 | 249 |
| 89 | 267 | 251 |
| 90 | 269 | 259 |
| 91 | 270 | 260 |
| 92 | 281 | 280 |
| 93 | 283 | 282 |
| 94 | 295 | 286 |
| 95 | 295 | 292 |
| 96 | 314 | 297 |
| 97 | 318 | 302 |
| 98 | 330 | 310 |
| 99 | 340 | 314 |
| 100 | 347 | 329 |
| 101 | 351 | 336 |
| 102 | 353 | 352 |
| 103 | 363 | 365 |
| 104 | 368 | 373 |
| 105 | 371 | 375 |
| 106 | 371 | 378 |
| 107 | 383 | 381 |
| 108 | 384 | 387 |
| 109 | 414 | 407 |
| 110 | 417 | 418 |
| 111 | 423 | 427 |
| 112 | 425 | 463 |
| 113 | 432 | 467 |
| 114 | 472 | 471 |
| 115 | 473 | 481 |
| 116 | 496 | 519 |
| 117 | 497 | 520 |

Paired in order of frequency, the learned potential's 117 optical modes differ from DFT's by 10 cm⁻¹ in root mean square, and by 38 at most. Above 100 cm⁻¹ the potential is 4.8% lower at the median. Its lowest is 21 cm⁻¹ and its highest 520. Each method is on its own relaxed cell.

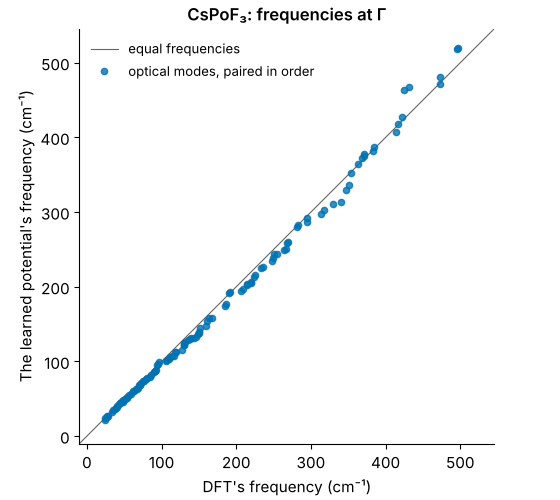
The optical frequencies at Γ of polymorph S39 of CsPoF3, in the learned potential against DFT, paired in order of frequency and not by symmetry. An imaginary frequency is drawn as negative.

```
Our DFT code, r²SCAN+rVV10, a relaxation of the cell and the atoms: 40 atoms (P1 at rest), 5×5×3 k-points, 500 eV, 88 s on one NVIDIA GB200 GPU
Our DFT code, r²SCAN+rVV10, the forces and stress at rest: 40 atoms (P1 at rest), 5×5×3 k-points, 500 eV, 12 s on one NVIDIA GB200 GPU
Our DFT code, r²SCAN+rVV10, the forces of a displaced cell: 40 atoms (P1 at rest), 5×5×3 k-points, 500 eV, 11 s (median of 240 runs) on one NVIDIA GB200 GPU
Our DFT code, r²SCAN+rVV10, the forces of a frozen mode: 40 atoms (P1 at rest), 5×5×3 k-points, 500 eV, 11 s (median of 4 runs) on one NVIDIA GB200 GPU
Our DFT code, r²SCAN+rVV10, the forces of a frozen mode: 40 atoms (P1 at rest), 7×7×4 k-points, 500 eV, 24 s (median of 4 runs) on one NVIDIA GB200 GPU
Our DFT code, r²SCAN+rVV10, the forces of a frozen mode: 40 atoms (P1 at rest), 5×5×3 k-points, 650 eV, 17 s (median of 4 runs) on one NVIDIA GB200 GPU
```

### Limits

Only Γ was calculated, so these modes say nothing of distortions that enlarge the cell. They are harmonic, at 0 K.

## The linear electro-optic effect: polymorph S39 of CsPoF3

The modes are from r²SCAN+rVV10, and the response to a field from r²SCAN, in our DFT code.

A field changes the inverse of ε∞ by r times the field, which is the linear electro-optic effect. In a field too fast for the crystal to change its shape, r has two parts. The electrons' is −4d/n⁴ along a principal axis, from the second-harmonic tensor d that was calculated for the second harmonics, in r²SCAN. In pm/V, with the light's pairs xx, yy, zz, yz, xz and xy as rows and the field along x, y and z as columns, it is:

```
-0.356   0.343  -0.015
-0.036   0.531   0.018
-0.008   0.003   0.010
 0.030   0.029   0.001
-0.028   0.044  -0.006
 0.238  -0.018   0.022
```

The ions' part comes from modes that both carry a dipole p and have a Raman tensor R. A field E moves the mode by p·E/ω², which changes ε∞ by 4πR/V times that. The dipoles and tensors are those calculated for the infrared and Raman spectra. The tensors are from frozen modes in r²SCAN, in version 0.2.0. Each mode gives the following to r₂₂, the largest entry of the whole, and to its own largest entry, in pm/V:

| cm⁻¹ | Symmetry | Size of p (e/√amu) | Size of R (Å²/√amu) | To r₂₂ | Its largest |
| --- | --- | --- | --- | --- | --- |
| 23.8 | A | 0.0188 | 0.310 | -0.1266 | 0.2994 |
| 24.6 | A | 0.0201 | 0.145 | 0.0575 | 0.1291 |
| 26.5 | A | 0.0282 | 0.511 | 0.2288 | 0.6606 |
| 27.3 | A | 0.1553 | 0.179 | -0.6963 | 0.7473 |
| 28.5 | A | 0.0171 | 0.151 | 0.0206 | 0.0761 |
| 34.0 | A | 0.0193 | 0.200 | -0.0102 | 0.0715 |
| 35.5 | A | 0.0893 | 0.046 | -0.0019 | 0.0849 |
| 38.3 | A | 0.0673 | 0.200 | -0.0224 | 0.2712 |
| 39.0 | A | 0.0871 | 0.171 | -0.0043 | 0.3516 |
| 39.8 | A | 0.0223 | 0.051 | -0.0001 | 0.0171 |
| 40.1 | A | 0.0244 | 0.180 | 0.0035 | 0.0824 |
| 42.4 | A | 0.0079 | 0.261 | 0.0001 | 0.0374 |
| 44.9 | A | 0.0422 | 0.206 | -0.0352 | 0.0761 |
| 45.2 | A | 0.0858 | 0.102 | 0.0460 | 0.0641 |
| 47.7 | A | 0.0191 | 0.028 | 0.0001 | 0.0069 |
| 48.7 | A | 0.1528 | 0.088 | 0.0080 | 0.1847 |
| 49.6 | A | 0.0820 | 0.094 | -0.0235 | 0.0676 |
| 50.7 | A | 0.0595 | 0.176 | -0.0462 | 0.0755 |
| 53.1 | A | 0.0600 | 0.233 | 0.0111 | 0.1232 |
| 54.0 | A | 0.0447 | 0.055 | 0.0034 | 0.0116 |
| 56.4 | A | 0.0275 | 0.344 | -0.0111 | 0.1001 |
| 58.8 | A | 0.1004 | 0.319 | -0.0450 | 0.3411 |
| 61.7 | A | 0.0998 | 0.118 | -0.0350 | 0.0659 |
| 63.7 | A | 0.0473 | 0.126 | -0.0084 | 0.0178 |
| 66.0 | A | 0.0202 | 0.497 | 0.0147 | 0.0468 |
| 67.1 | A | 0.1233 | 0.251 | -0.0959 | 0.0959 |
| 68.2 | A | 0.1532 | 0.279 | 0.0420 | 0.1588 |
| 69.1 | A | 0.1079 | 0.627 | 0.0379 | 0.3487 |
| 70.8 | A | 0.1062 | 0.968 | 0.2056 | 0.7163 |
| 71.2 | A | 0.1211 | 0.884 | -0.2102 | 0.7171 |
| 72.8 | A | 0.2897 | 0.287 | 0.0189 | 0.3849 |
| 75.1 | A | 0.1865 | 0.130 | -0.0110 | 0.1114 |
| 76.7 | A | 0.0838 | 0.160 | -0.0020 | 0.0683 |
| 78.8 | A | 0.1518 | 0.179 | -0.0242 | 0.1156 |
| 81.1 | A | 0.1609 | 0.522 | 0.1432 | 0.4381 |
| 85.2 | A | 0.1081 | 0.154 | -0.0169 | 0.0447 |
| 85.8 | A | 0.0538 | 0.127 | 0.0002 | 0.0270 |
| 89.5 | A | 0.1641 | 0.181 | 0.0112 | 0.0872 |
| 91.1 | A | 0.2106 | 0.353 | 0.0155 | 0.2694 |
| 92.7 | A | 0.3461 | 0.122 | 0.0142 | 0.0978 |
| 94.1 | A | 0.3117 | 0.280 | -0.0395 | 0.2732 |
| 95.3 | A | 0.0551 | 0.099 | -0.0036 | 0.0131 |
| 96.9 | A | 0.0397 | 0.162 | 0.0000 | 0.0133 |
| 105.9 | A | 0.1455 | 0.185 | 0.0127 | 0.0363 |
| 106.8 | A | 0.0137 | 0.337 | 0.0009 | 0.0106 |
| 109.7 | A | 0.0838 | 0.649 | 0.0410 | 0.0597 |
| 111.6 | A | 0.1021 | 0.482 | 0.0352 | 0.0607 |
| 114.0 | A | 0.0985 | 0.148 | 0.0038 | 0.0189 |
| 116.3 | A | 0.1677 | 0.253 | 0.0107 | 0.0490 |
| 118.6 | A | 0.0836 | 0.314 | 0.0155 | 0.0250 |
| 119.2 | A | 0.0569 | 0.419 | -0.0058 | 0.0351 |
| 127.1 | A | 0.0647 | 4.884 | -0.1508 | 0.2462 |
| 129.8 | A | 0.1046 | 0.281 | 0.0196 | 0.0308 |
| 130.4 | A | 0.0635 | 1.039 | 0.0236 | 0.0441 |
| 130.5 | A | 0.0554 | 0.375 | 0.0077 | 0.0128 |
| 131.2 | A | 0.0491 | 0.753 | -0.0375 | 0.0375 |
| 135.0 | A | 0.3376 | 0.691 | 0.0176 | 0.2034 |
| 137.5 | A | 0.1703 | 0.557 | -0.0259 | 0.0647 |
| 139.1 | A | 0.2428 | 1.468 | -0.0114 | 0.3094 |
| 144.1 | A | 0.1109 | 0.685 | -0.0494 | 0.0497 |
| 146.0 | A | 0.3554 | 0.654 | -0.1223 | 0.2722 |
| 149.0 | A | 0.3627 | 1.113 | 0.0961 | 0.2305 |
| 150.5 | A | 0.1381 | 1.301 | -0.0212 | 0.1026 |
| 150.8 | A | 0.2757 | 2.409 | 0.2138 | 0.8284 |
| 151.8 | A | 0.1260 | 0.955 | 0.0150 | 0.0629 |
| 160.0 | A | 0.1737 | 0.681 | 0.0071 | 0.0577 |
| 160.7 | A | 0.1680 | 1.087 | 0.0417 | 0.1434 |
| 163.0 | A | 0.2029 | 1.387 | -0.0307 | 0.1802 |
| 167.6 | A | 0.3367 | 1.080 | 0.2120 | 0.2412 |
| 184.8 | A | 0.4794 | 0.668 | -0.0213 | 0.2187 |
| 186.5 | A | 0.1449 | 0.683 | 0.0083 | 0.0480 |
| 189.8 | A | 0.8022 | 1.083 | 0.5174 | 0.5174 |
| 191.9 | A | 0.1614 | 1.843 | -0.0144 | 0.1169 |
| 206.7 | A | 0.6402 | 0.729 | 0.1512 | 0.2537 |
| 208.6 | A | 0.2366 | 0.748 | -0.0041 | 0.0799 |
| 214.7 | A | 0.2410 | 0.465 | 0.0530 | 0.0530 |
| 215.1 | A | 0.3374 | 0.873 | 0.1009 | 0.1251 |
| 219.9 | A | 0.4037 | 0.812 | -0.0620 | 0.1642 |
| 220.3 | A | 0.4446 | 0.369 | 0.0557 | 0.0557 |
| 224.2 | A | 0.1910 | 1.370 | 0.1105 | 0.1105 |
| 225.3 | A | 0.3117 | 1.082 | -0.0245 | 0.1084 |
| 233.5 | A | 0.4144 | 1.114 | 0.0037 | 0.1713 |
| 236.4 | A | 0.1747 | 0.767 | -0.0102 | 0.0756 |
| 248.0 | A | 0.2456 | 0.780 | 0.0459 | 0.0550 |
| 249.6 | A | 0.1579 | 0.681 | 0.0094 | 0.0442 |
| 250.9 | A | 0.3128 | 0.712 | 0.0411 | 0.0617 |
| 254.1 | A | 0.4385 | 1.017 | 0.0446 | 0.1385 |
| 263.9 | A | 0.4975 | 0.846 | 0.1264 | 0.1264 |
| 266.6 | A | 0.0892 | 1.759 | 0.0043 | 0.0406 |
| 268.5 | A | 0.3271 | 0.683 | 0.0271 | 0.0428 |
| 269.7 | A | 0.3769 | 0.790 | 0.0050 | 0.0868 |
| 281.3 | A | 0.2658 | 0.399 | 0.0015 | 0.0244 |
| 283.2 | A | 0.2984 | 1.564 | 0.0478 | 0.1810 |
| 295.0 | A | 0.4453 | 0.668 | -0.0049 | 0.0634 |
| 295.4 | A | 0.3366 | 0.651 | 0.0194 | 0.0605 |
| 314.1 | A | 0.7368 | 1.013 | -0.0003 | 0.1596 |
| 317.8 | A | 0.1658 | 0.886 | 0.0019 | 0.0273 |
| 330.1 | A | 1.2756 | 0.623 | -0.0049 | 0.1142 |
| 340.3 | A | 0.2205 | 0.604 | -0.0116 | 0.0181 |
| 347.0 | A | 0.9034 | 0.775 | -0.0045 | 0.1029 |
| 351.2 | A | 0.8881 | 0.817 | -0.0034 | 0.1099 |
| 353.1 | A | 0.2750 | 1.107 | 0.0142 | 0.0500 |
| 363.3 | A | 0.4780 | 1.117 | 0.0738 | 0.0772 |
| 368.0 | A | 0.4123 | 1.109 | -0.0024 | 0.0739 |
| 370.8 | A | 0.9761 | 0.498 | 0.0084 | 0.0507 |
| 371.3 | A | 0.4720 | 0.591 | 0.0036 | 0.0527 |
| 382.9 | A | 0.1341 | 1.198 | 0.0067 | 0.0151 |
| 384.3 | A | 0.1753 | 1.315 | -0.0067 | 0.0282 |
| 414.0 | A | 0.0590 | 1.324 | 0.0021 | 0.0096 |
| 416.8 | A | 0.1764 | 1.045 | 0.0053 | 0.0171 |
| 422.5 | A | 0.2554 | 1.735 | 0.0410 | 0.0410 |
| 424.7 | A | 0.1904 | 0.925 | 0.0122 | 0.0148 |
| 431.6 | A | 0.1061 | 2.423 | 0.0082 | 0.0178 |
| 472.4 | A | 0.0957 | 4.042 | -0.0087 | 0.0381 |
| 473.4 | A | 0.1094 | 3.395 | -0.0152 | 0.0299 |
| 495.7 | A | 0.3637 | 3.513 | 0.0921 | 0.0971 |
| 497.0 | A | 0.2443 | 2.388 | 0.0464 | 0.0479 |

Together with the electrons' part, the tensor at zero strain is:

```
-0.506   0.273   0.061
-0.412   1.753   0.062
-0.081   0.392  -0.021
 0.078   0.088   0.045
-0.027  -0.023  -0.038
 0.407  -0.555   0.057
```

So r₂₂ is 0.531 from the electrons plus 1.222 from the ions, or 1.753 pm/V. The estimate for d gives an error of 0.002, an error of 0.0181 Å² in each atom's Raman slopes 0.014, the tests of the frequencies 0.001 and the error of ε∞ 0.055, which is 0.057 in quadrature. A slow field also strains the crystal, which adds a part that isn't included. The light's frequency is taken as zero.

The entries depend on the axes, which are the Cartesian ones of the relaxed cell. Over all directions the largest coefficient is 2.06, with the light polarised along (-0.37, 0.93, 0.04) and the field along (-0.34, 0.94, 0.01).

### A check with other Raman tensors

The tensors above were kept so that r agrees with the Raman spectrum. Averaged over the symmetry, they are these slopes of the cell's polarisability in Å², for a shift of one atom of each site along each axis, as xx, yy, zz, yz, xz and xy:

```
F1 x -6.616 -2.921 -1.286 -0.363 -1.690 -0.070
F1 y -1.394 -1.136 -0.085 -0.209 -0.340 -1.006
F1 z -1.855 -1.661 -2.745 -0.513 -1.861 0.296
F2 x 6.114 2.210 0.722 0.405 1.210 -0.132
F2 y 0.876 0.802 -0.267 0.091 0.098 0.905
F2 z 1.341 1.268 2.309 0.372 1.626 -0.314
F3 x -2.007 -1.946 -0.560 0.129 0.684 0.237
F3 y 0.521 3.108 0.721 -0.493 -0.123 -0.665
F3 z 1.474 1.881 2.806 0.199 -0.917 -0.382
F4 x 1.236 1.045 0.010 0.239 0.345 0.328
F4 y 0.945 2.735 0.543 -0.202 0.361 -0.987
F4 z -0.071 1.423 2.806 0.660 0.927 -0.486
F5 x -3.937 -5.151 -2.334 -1.855 1.530 1.672
F5 y 1.037 -0.895 0.430 4.134 -1.592 -2.191
F5 z 0.453 5.254 4.202 1.029 -0.684 -2.030
F6 x 3.643 5.201 2.184 2.097 -1.442 -1.828
F6 y -2.048 -1.290 -1.306 -4.455 2.242 2.840
F6 z -0.050 -4.808 -3.720 -1.354 0.504 2.057
F7 x -4.728 -2.173 -1.207 -0.110 1.465 0.242
F7 y 0.134 0.262 0.312 0.633 0.124 -0.502
F7 z 2.376 1.987 3.694 0.608 -1.721 -0.038
F8 x -0.972 -2.925 -0.298 -0.092 0.073 1.317
F8 y 2.182 11.584 1.739 0.056 -0.128 -2.702
F8 z 0.574 -0.061 -0.324 0.580 -0.321 0.077
F9 x 4.348 1.442 0.776 0.003 -0.908 -0.283
F9 y -0.324 -0.512 -0.675 -0.582 -0.006 0.302
F9 z -1.744 -1.524 -3.233 -0.902 1.357 0.005
F10 x 1.294 0.167 0.115 -0.353 -0.382 0.529
F10 y 1.189 3.689 0.801 0.202 -0.538 -0.867
F10 z -1.198 -2.072 -2.765 0.624 0.652 0.075
F11 x 2.659 1.072 0.999 -0.431 0.575 0.253
F11 y -0.054 -0.318 -0.613 1.099 -0.171 0.163
F11 z 0.735 1.341 3.156 -0.888 0.902 0.129
F12 x -2.962 -1.386 -1.284 0.466 -0.738 -0.225
F12 y -0.165 -0.101 0.162 -1.088 0.128 -0.266
F12 z -1.332 -1.621 -3.489 0.453 -1.096 0.076
F13 x -1.623 -2.294 -0.331 -0.144 -0.433 0.243
F13 y -0.147 2.051 0.466 0.299 -0.085 -0.220
F13 z 0.042 -1.358 -2.785 0.083 -1.163 0.582
F14 x 5.382 3.205 1.087 0.501 1.488 1.134
F14 y 0.956 1.825 0.598 0.341 0.489 1.214
F14 z 1.353 1.803 2.637 0.560 1.787 0.207
F15 x -4.378 -2.682 -0.468 -0.204 -1.036 -1.343
F15 y -1.011 -1.900 -0.567 -0.188 -0.470 -1.373
F15 z -0.824 -1.440 -2.283 -0.556 -1.514 -0.160
F16 x -0.928 -3.108 -0.640 -0.078 0.068 1.344
F16 y 2.245 11.718 1.623 -0.101 -0.133 -2.711
F16 z -0.536 -0.023 0.356 0.686 -0.019 -0.238
F17 x -2.784 -2.684 -1.368 -0.638 0.452 0.644
F17 y -0.413 -6.512 -2.223 5.500 -0.403 -1.939
F17 z 0.357 4.979 3.788 -1.215 0.257 -1.045
F18 x 3.447 3.834 1.991 0.310 -0.816 -0.663
F18 y 0.151 4.657 1.688 -4.943 0.520 2.153
F18 z -0.825 -5.546 -4.350 1.212 0.112 0.982
F19 x -2.485 -1.814 -0.270 0.127 0.737 -1.180
F19 y -1.860 -2.078 -1.066 0.721 0.167 -0.873
F19 z 1.621 1.680 3.239 -1.529 -0.605 0.114
F20 x 2.727 0.788 1.001 -0.042 -0.051 1.082
F20 y 1.989 2.259 0.883 -0.169 0.062 -0.696
F20 z 0.291 1.285 -0.159 0.367 0.361 -0.342
F21 x -1.896 -0.699 -0.514 -0.070 -0.629 -0.529
F21 y -1.074 -0.889 -1.055 -1.314 0.175 -0.304
F21 z -1.057 -1.049 -3.279 -1.281 -0.352 0.358
F22 x 3.096 2.267 0.883 -0.462 -1.194 0.934
F22 y 1.805 2.271 1.048 -0.923 -0.317 0.800
F22 z -2.239 -2.227 -3.808 1.471 1.089 -0.203
F23 x 2.296 1.143 0.974 0.164 0.730 0.451
F23 y 0.954 0.884 0.780 1.333 -0.184 0.425
F23 z 1.384 1.700 3.635 1.026 0.711 -0.135
F24 x -3.633 -1.635 -1.305 -0.055 0.004 -0.103
F24 y -0.404 2.290 0.186 0.142 0.063 -0.044
F24 z -0.154 -1.368 0.170 0.050 -0.492 0.143
Cs1 x -0.881 0.195 -0.083 -0.063 -0.075 0.196
Cs1 y 0.599 -0.318 0.237 0.134 0.123 0.672
Cs1 z 0.325 0.139 0.015 -0.055 0.024 -0.114
Cs2 x 0.561 0.050 0.028 -0.214 -0.114 0.376
Cs2 y 0.343 0.018 -0.052 0.414 -0.215 -0.220
Cs2 z -0.212 0.760 -0.705 -0.255 -0.070 -0.379
Cs3 x -1.862 -0.479 0.944 -0.305 -0.846 -0.454
Cs3 y -0.204 0.175 0.160 0.260 -0.285 -0.712
Cs3 z -1.822 -0.759 -1.021 0.053 0.722 -0.207
Cs4 x 1.980 0.557 -0.868 0.315 0.838 0.243
Cs4 y 0.310 0.003 -0.067 -0.294 0.266 0.635
Cs4 z 1.745 0.726 0.980 0.104 -0.776 0.267
Cs5 x 0.963 -0.172 0.063 -0.003 0.097 -0.224
Cs5 y -1.055 0.095 -0.182 -0.157 -0.137 -0.751
Cs5 z -0.230 -0.114 -0.011 -0.035 -0.026 0.087
Cs6 x -0.594 -0.070 -0.037 0.179 0.119 -0.260
Cs6 y -0.398 0.316 0.033 -0.436 0.229 0.136
Cs6 z 0.229 -0.796 0.709 -0.168 0.202 0.335
Cs7 x -1.018 -0.850 0.984 -0.377 -0.569 0.078
Cs7 y -0.113 -1.198 0.389 0.421 -0.349 -0.280
Cs7 z -1.652 -0.464 -0.981 0.383 0.275 -0.442
Cs8 x 1.084 0.627 -1.060 0.410 0.548 -0.267
Cs8 y -0.002 0.773 -0.441 -0.366 0.384 0.311
Cs8 z 1.633 0.526 0.998 -0.144 -0.316 0.466
Po1 x 1.263 3.706 0.089 0.561 0.445 -3.759
Po1 y -2.121 -10.457 -1.517 -0.197 0.192 1.660
Po1 z 1.784 -4.478 -2.525 -3.097 -1.340 1.994
Po2 x -0.736 1.642 0.323 -0.390 -0.535 1.626
Po2 y -1.222 -7.475 -0.760 0.182 -0.113 2.798
Po2 z -2.200 2.990 2.179 2.573 1.899 -1.541
Po3 x 5.597 3.388 1.707 3.497 -4.903 -5.216
Po3 y -8.606 12.847 0.723 -15.012 3.015 16.499
Po3 z 16.291 -3.851 -8.508 0.713 3.517 6.046
Po4 x -5.361 -3.193 -1.648 -3.246 4.926 4.959
Po4 y 8.937 -13.805 -0.790 15.485 -3.021 -16.401
Po4 z -16.251 4.422 8.565 -1.426 -3.319 -5.925
Po5 x -1.024 4.195 0.241 0.119 0.540 0.330
Po5 y -1.279 -6.993 -0.769 -0.085 0.317 2.612
Po5 z 1.607 -2.868 -2.280 1.078 -2.785 1.617
Po6 x 3.013 0.234 0.575 0.134 -0.516 -1.965
Po6 y -1.758 -11.339 -1.408 0.276 -0.240 2.016
Po6 z -1.244 4.419 2.707 -1.913 2.605 -1.835
Po7 x 8.680 10.062 2.642 3.884 -5.507 -9.327
Po7 y -11.420 16.457 0.704 -18.205 4.106 18.753
Po7 z 12.881 -10.562 -8.949 1.377 4.048 7.940
Po8 x -8.959 -10.850 -2.779 -4.043 5.509 9.609
Po8 y 11.897 -13.604 -0.383 17.698 -4.212 -19.187
Po8 z -13.002 10.068 8.967 -0.931 -4.202 -8.035
```

With them the tensor at zero strain, in pm/V, is:

```
-0.478   0.293   0.064
-0.409   1.784   0.050
-0.093   0.399  -0.008
 0.076   0.095   0.042
-0.038  -0.019  -0.024
 0.410  -0.548   0.051
```

So they differ from the spectrum's by 10.3% in root mean square, have an estimated error of 0.5% of their largest entry, and give r₂₂ = 1.78, which is 1.8% from the first value.

The error bars are numerical, and rounded up. They leave out the functional's own error, which is usually the larger, and all effects of temperature.

## Absorption with the atoms in motion, of CsPoF3 in polymorph S39

Structure: S39 (P1), 40 atoms

Displacing a supercell's atoms lets light drive transitions that the static crystal forbids, by momentum or by symmetry, and it shifts and smears the allowed ones. So the independent-particle spectrum of the main supercell of 80 atoms, from the calculation of the gap against temperature, is compared at rest and as displaced for 300 K. Each is VASP's, in r²SCAN+rVV10 at the held density, on a 3×2×2 mesh of 6 distinct wave vectors, with Gaussians of 0.1 eV. It is used up to 4.73 eV, within which the empty bands cover every transition. The density comes from one wave vector and the mesh need not have the crystal's symmetry, so directions that should be alike can differ a little.

### At rest

The least gap on the mesh is 0.7299 eV. VASP printed these diagonal components:

```
  frequency dependent IMAGINARY DIELECTRIC FUNCTION (independent particle, no local field effects) density-density
     E(ev)      X         Y         Z
    0.000000   -0.000000   -0.000000   -0.000000
    0.100000    0.000000    0.000000    0.000000
    0.200000    0.000000    0.000000    0.000000
    0.300000    0.000000    0.000000    0.000000
    0.400000    0.000000    0.000003    0.000000
    0.500000    0.000073    0.000818    0.000052
    0.600000    0.002684    0.030068    0.001924
    0.700000    0.013398    0.150112    0.009598
    0.800000    0.009090    0.101787    0.006505
    0.900000    0.002407    0.012578    0.000789
    1.000000    0.040317    0.056466    0.004247
    1.100000    0.175282    0.136512    0.015714
    1.200000    0.123303    0.046756    0.009816
    1.300000    0.012999    0.002379    0.000970
    1.400000    0.000195    0.000027    0.000015
    1.500000    0.000016    0.001108    0.000109
    1.600000    0.000320    0.022063    0.002162
    1.700000    0.001838    0.062041    0.005863
    1.800000    0.024561    0.043353    0.002622
    1.900000    0.120477    0.045898    0.001814
    2.000000    0.171860    0.087057    0.006778
    2.100000    0.135060    0.106048    0.011565
    2.200000    0.045083    0.051305    0.006526
    2.300000    0.015089    0.019612    0.002698
    2.400000    0.014533    0.048023    0.007345
    2.500000    0.083210    0.104382    0.109761
    2.600000    0.335949    0.070221    0.698171
    2.700000    0.360512    0.041490    0.741368
    2.800000    0.314556    0.121926    0.555982
    2.900000    0.616123    2.350614    0.888987
    3.000000    0.876477    7.337398    0.556413
    3.100000    0.686482    3.303326    0.877191
    3.200000    0.519255    2.462053    0.410156
    3.300000    0.687470    5.000286    0.172263
    3.400000    0.388756    2.010770    0.289785
    3.500000    0.557896    1.987425    0.850159
    3.600000    0.665097    3.314151    0.567103
    3.700000    0.763432    4.630015    0.193043
    3.800000    1.281073    9.071962    0.333436
    3.900000    1.799548   10.430248    0.850190
    4.000000    1.140129    5.789024    0.672328
    4.100000    0.750524    3.343535    0.408188
    4.200000    1.625987    2.920917    1.830828
    4.300000    3.072812    1.897445    4.938989
    4.400000    2.811164    1.508130    5.329402
    4.500000    1.880288    2.073153    3.981842
    4.600000    1.490828    1.589081    3.231922
    4.700000    1.218433    1.315848    2.438234
```

### At 300 K, pattern 1, forward

The least gap on the mesh is 0.6691 eV. VASP printed these diagonal components:

```
  frequency dependent IMAGINARY DIELECTRIC FUNCTION (independent particle, no local field effects) density-density
     E(ev)      X         Y         Z
    0.000000   -0.000000   -0.000000   -0.000000
    0.100000    0.000000    0.000000    0.000000
    0.200000    0.000000    0.000001    0.000000
    0.300000    0.000001    0.000006    0.000000
    0.400000    0.000006    0.000061    0.000004
    0.500000    0.000418    0.004970    0.000338
    0.600000    0.005076    0.060341    0.004110
    0.700000    0.008419    0.099595    0.006779
    0.800000    0.005504    0.027464    0.001771
    0.900000    0.049021    0.044010    0.003012
    1.000000    0.136711    0.052036    0.007238
    1.100000    0.070635    0.018148    0.004596
    1.200000    0.013578    0.037380    0.005184
    1.300000    0.015495    0.042356    0.006847
    1.400000    0.029818    0.036014    0.006394
    1.500000    0.050251    0.017703    0.002589
    1.600000    0.041121    0.018079    0.001794
    1.700000    0.080232    0.054337    0.004597
    1.800000    0.140751    0.118751    0.007824
    1.900000    0.101191    0.088437    0.008384
    2.000000    0.045084    0.075323    0.009200
    2.100000    0.028199    0.106566    0.007660
    2.200000    0.063234    0.181138    0.046792
    2.300000    0.305954    0.311737    0.370526
    2.400000    0.422504    0.420092    0.504854
    2.500000    0.349118    0.371815    0.423570
    2.600000    0.389560    0.736382    0.413421
    2.700000    0.752634    3.699148    0.349587
    2.800000    0.927349    5.125150    0.300119
    2.900000    0.625723    2.549194    0.390192
    3.000000    1.114045    3.937822    0.879180
    3.100000    1.043546    3.694509    1.164920
    3.200000    0.740132    2.032103    1.046996
    3.300000    0.668100    2.485324    0.661123
    3.400000    0.761581    2.759716    0.511314
    3.500000    0.928636    3.076250    0.682141
    3.600000    1.388228    4.436470    0.972956
    3.700000    1.845660    7.366771    0.959500
    3.800000    1.517321    6.357158    1.164129
    3.900000    1.050041    3.646280    1.269942
    4.000000    1.324859    2.902418    1.820025
    4.100000    1.932732    3.269725    3.246499
    4.200000    2.251298    3.569490    4.652339
    4.300000    1.596998    2.747665    3.668434
    4.400000    1.278151    2.213248    2.931631
    4.500000    1.515891    2.206109    3.178140
    4.600000    1.565486    2.044616    3.357766
    4.700000    1.420714    1.642187    3.189704
```

### At 300 K, pattern 1, reversed

The least gap on the mesh is 0.4450 eV. VASP printed these diagonal components:

```
  frequency dependent IMAGINARY DIELECTRIC FUNCTION (independent particle, no local field effects) density-density
     E(ev)      X         Y         Z
    0.000000   -0.000000   -0.000000   -0.000000
    0.100000    0.000004    0.000026    0.000000
    0.200000    0.000252    0.002104    0.000015
    0.300000    0.007712    0.078892    0.000844
    0.400000    0.056127    0.594373    0.006660
    0.500000    0.059920    0.636044    0.007155
    0.600000    0.019643    0.120998    0.001404
    0.700000    0.126243    0.261044    0.004239
    0.800000    0.256994    0.413459    0.008814
    0.900000    0.099911    0.183423    0.004278
    1.000000    0.053818    0.123890    0.005430
    1.100000    0.068958    0.123669    0.007645
    1.200000    0.048513    0.047005    0.006072
    1.300000    0.021036    0.029828    0.002413
    1.400000    0.025329    0.095634    0.002266
    1.500000    0.037902    0.117892    0.003564
    1.600000    0.063481    0.117272    0.004748
    1.700000    0.091410    0.152582    0.008231
    1.800000    0.081313    0.156284    0.011864
    1.900000    0.081672    0.137238    0.017439
    2.000000    0.098846    0.303035    0.039139
    2.100000    0.083542    0.217333    0.034485
    2.200000    0.047191    0.345959    0.133747
    2.300000    0.085357    1.275880    0.529516
    2.400000    0.102517    0.843164    0.372783
    2.500000    0.130711    0.502516    0.370424
    2.600000    0.167564    0.682251    0.466482
    2.700000    0.140716    0.526860    0.273260
    2.800000    0.159043    0.628711    0.304024
    2.900000    0.435163    2.653802    0.607444
    3.000000    0.793518    6.646332    0.935356
    3.100000    0.520970    3.446430    0.728938
    3.200000    0.540788    2.892076    0.480438
    3.300000    0.636047    4.242817    0.411366
    3.400000    0.516609    3.067179    0.457832
    3.500000    0.573002    3.630261    0.466235
    3.600000    0.557557    3.581807    0.482641
    3.700000    0.472346    3.953421    0.446998
    3.800000    0.668893    4.174081    0.540444
    3.900000    1.136300    5.272386    0.750070
    4.000000    1.436084    6.081817    0.894834
    4.100000    1.171451    4.729498    1.022927
    4.200000    0.827628    3.456851    1.135319
    4.300000    0.935848    2.600880    1.689977
    4.400000    1.852918    1.912143    3.159353
    4.500000    2.537799    1.904114    3.847348
    4.600000    2.427481    1.803452    3.325994
    4.700000    2.226366    1.484003    3.239808
```

### At 300 K, pattern 2, forward

The least gap on the mesh is 0.5997 eV. VASP printed these diagonal components:

```
  frequency dependent IMAGINARY DIELECTRIC FUNCTION (independent particle, no local field effects) density-density
     E(ev)      X         Y         Z
    0.000000   -0.000000   -0.000000   -0.000000
    0.100000    0.000002    0.000008    0.000000
    0.200000    0.000007    0.000025    0.000000
    0.300000    0.000005    0.000042    0.000001
    0.400000    0.000180    0.004293    0.000170
    0.500000    0.003742    0.089701    0.003550
    0.600000    0.010625    0.254871    0.010068
    0.700000    0.004491    0.099562    0.003901
    0.800000    0.021503    0.052447    0.001394
    0.900000    0.192212    0.268903    0.009831
    1.000000    0.284663    0.249899    0.013835
    1.100000    0.072560    0.057478    0.003962
    1.200000    0.011001    0.008403    0.000925
    1.300000    0.008215    0.009992    0.000644
    1.400000    0.016730    0.039727    0.001354
    1.500000    0.020847    0.068747    0.003291
    1.600000    0.040826    0.108697    0.006970
    1.700000    0.093140    0.168842    0.012662
    1.800000    0.171054    0.184227    0.017133
    1.900000    0.189562    0.222052    0.027477
    2.000000    0.296515    0.404383    0.054700
    2.100000    0.224924    0.371833    0.055419
    2.200000    0.079639    0.180462    0.034467
    2.300000    0.099386    0.329125    0.069741
    2.400000    0.286106    0.490744    0.266651
    2.500000    0.650158    0.914119    0.659257
    2.600000    0.653672    1.145065    0.667296
    2.700000    0.814266    2.173187    0.780658
    2.800000    0.579678    2.859086    0.596749
    2.900000    0.460990    1.943626    0.472055
    3.000000    0.747750    3.411878    0.598624
    3.100000    0.668748    3.570820    0.367436
    3.200000    0.585669    2.632622    0.320338
    3.300000    0.463333    2.232543    0.259837
    3.400000    0.885527    3.041030    0.688917
    3.500000    0.911066    2.994337    0.651160
    3.600000    0.681820    3.293215    0.411839
    3.700000    0.840575    3.691810    0.510031
    3.800000    1.244137    5.726133    0.644498
    3.900000    1.314748    6.978868    0.738613
    4.000000    1.326579    5.456731    1.083201
    4.100000    1.903184    3.932372    1.806741
    4.200000    2.480386    3.208081    2.860910
    4.300000    2.646280    2.606472    3.898861
    4.400000    2.175801    2.353370    3.708829
    4.500000    1.488863    2.677107    2.690578
    4.600000    1.145586    2.288928    2.087073
    4.700000    1.205963    1.900421    2.023113
```

### At 300 K, pattern 2, reversed

The least gap on the mesh is 0.7421 eV. VASP printed these diagonal components:

```
  frequency dependent IMAGINARY DIELECTRIC FUNCTION (independent particle, no local field effects) density-density
     E(ev)      X         Y         Z
    0.000000   -0.000000   -0.000000    0.000000
    0.100000    0.000000    0.000000    0.000000
    0.200000    0.000000    0.000000    0.000000
    0.300000    0.000000    0.000000    0.000000
    0.400000    0.000000    0.000001    0.000000
    0.500000    0.000079    0.000324    0.000017
    0.600000    0.003736    0.015250    0.000797
    0.700000    0.023877    0.097468    0.005091
    0.800000    0.020759    0.084729    0.004427
    0.900000    0.005840    0.019645    0.001059
    1.000000    0.052485    0.099434    0.005209
    1.100000    0.134198    0.164635    0.011198
    1.200000    0.053763    0.055094    0.005975
    1.300000    0.003951    0.004561    0.002137
    1.400000    0.002422    0.004945    0.001220
    1.500000    0.007675    0.030645    0.003016
    1.600000    0.013978    0.064325    0.004382
    1.700000    0.031910    0.084937    0.006202
    1.800000    0.071991    0.099166    0.008642
    1.900000    0.119617    0.093319    0.012678
    2.000000    0.103586    0.080276    0.016777
    2.100000    0.073233    0.113000    0.024606
    2.200000    0.055671    0.085823    0.024056
    2.300000    0.040318    0.086661    0.023985
    2.400000    0.049492    0.255665    0.115109
    2.500000    0.132706    1.455502    0.586113
    2.600000    0.427962    3.907716    0.645151
    2.700000    0.440293    3.307244    0.558882
    2.800000    0.339369    2.393762    0.785816
    2.900000    0.463659    3.523231    0.757891
    3.000000    0.495882    3.109549    0.766299
    3.100000    0.372302    2.425900    0.573445
    3.200000    0.330438    2.079099    0.380776
    3.300000    0.389082    2.516390    0.652732
    3.400000    0.484413    3.178548    0.716208
    3.500000    0.752320    4.697512    0.767746
    3.600000    0.973132    6.431018    0.997258
    3.700000    1.140474    8.081321    1.417061
    3.800000    1.624967    6.952151    2.202558
    3.900000    1.516692    4.273918    1.967811
    4.000000    1.350626    3.509525    1.776258
    4.100000    1.473283    2.598095    2.353218
    4.200000    1.931842    2.009623    3.553087
    4.300000    2.122143    2.192550    4.082569
    4.400000    1.747242    1.960945    3.605258
    4.500000    1.310938    1.909220    2.997119
    4.600000    1.441526    1.734685    3.028464
    4.700000    1.488919    1.761471    2.854391
```

### The onset and the weight

VASP's data file has the same curves more finely. Averaged over the three directions, over steps of 0.02 eV, and over each pair of arrangements, they are:

```
E (eV), at rest, pattern 1, pattern 2
0.16 0.0000 0.0001 0.0000
0.18 0.0000 0.0002 0.0000
0.20 0.0000 0.0004 0.0000
0.22 0.0000 0.0009 0.0000
0.24 0.0000 0.0020 0.0000
0.26 0.0000 0.0041 0.0000
0.28 0.0000 0.0080 0.0000
0.30 0.0000 0.0148 0.0000
0.32 0.0000 0.0256 0.0000
0.34 0.0000 0.0412 0.0001
0.36 0.0000 0.0616 0.0001
0.38 0.0000 0.0853 0.0003
0.40 0.0000 0.1093 0.0008
0.42 0.0000 0.1296 0.0017
0.44 0.0000 0.1422 0.0034
0.46 0.0000 0.1442 0.0062
0.48 0.0001 0.1354 0.0105
0.50 0.0003 0.1178 0.0163
0.52 0.0008 0.0956 0.0236
0.54 0.0018 0.0731 0.0316
0.56 0.0036 0.0543 0.0392
0.58 0.0067 0.0415 0.0454
0.60 0.0117 0.0357 0.0490
0.62 0.0188 0.0366 0.0500
0.64 0.0280 0.0433 0.0486
0.66 0.0385 0.0545 0.0457
0.68 0.0490 0.0687 0.0423
0.70 0.0575 0.0843 0.0391
0.72 0.0623 0.0994 0.0363
0.74 0.0625 0.1119 0.0338
0.76 0.0578 0.1199 0.0317
0.78 0.0495 0.1223 0.0305
0.80 0.0391 0.1187 0.0311
0.82 0.0286 0.1100 0.0344
0.84 0.0194 0.0981 0.0415
0.86 0.0123 0.0851 0.0526
0.88 0.0077 0.0732 0.0670
0.90 0.0054 0.0642 0.0829
0.92 0.0054 0.0588 0.0980
0.94 0.0079 0.0570 0.1100
0.96 0.0132 0.0580 0.1174
0.98 0.0218 0.0606 0.1197
1.00 0.0339 0.0631 0.1174
1.02 0.0493 0.0643 0.1116
1.04 0.0668 0.0634 0.1036
1.06 0.0843 0.0601 0.0944
1.08 0.0992 0.0550 0.0845
1.10 0.1087 0.0489 0.0740
1.12 0.1111 0.0428 0.0630
1.14 0.1058 0.0373 0.0519
1.16 0.0940 0.0328 0.0411
1.18 0.0778 0.0292 0.0312
1.20 0.0600 0.0263 0.0226
1.22 0.0431 0.0239 0.0158
1.24 0.0288 0.0219 0.0108
1.26 0.0180 0.0203 0.0075
1.28 0.0104 0.0195 0.0056
1.30 0.0056 0.0197 0.0050
1.32 0.0028 0.0211 0.0052
1.34 0.0013 0.0234 0.0062
1.36 0.0006 0.0264 0.0075
1.38 0.0002 0.0296 0.0092
1.40 0.0001 0.0325 0.0111
1.42 0.0000 0.0349 0.0130
1.44 0.0000 0.0365 0.0151
1.46 0.0001 0.0375 0.0172
1.48 0.0002 0.0380 0.0197
1.50 0.0004 0.0383 0.0224
1.52 0.0009 0.0386 0.0254
1.54 0.0018 0.0389 0.0288
1.56 0.0032 0.0393 0.0323
1.58 0.0053 0.0399 0.0360
1.60 0.0082 0.0411 0.0399
1.62 0.0118 0.0433 0.0442
1.64 0.0156 0.0467 0.0490
1.66 0.0191 0.0517 0.0544
1.68 0.0217 0.0580 0.0602
1.70 0.0232 0.0652 0.0663
1.72 0.0234 0.0725 0.0723
1.74 0.0227 0.0788 0.0779
1.76 0.0220 0.0835 0.0831
1.78 0.0220 0.0859 0.0878
1.80 0.0237 0.0860 0.0920
1.82 0.0272 0.0841 0.0958
1.84 0.0327 0.0809 0.0993
1.86 0.0399 0.0772 0.1028
1.88 0.0479 0.0741 0.1064
1.90 0.0560 0.0725 0.1109
1.92 0.0637 0.0734 0.1169
1.94 0.0708 0.0769 0.1250
1.96 0.0772 0.0826 0.1355
1.98 0.0831 0.0892 0.1475
2.00 0.0885 0.0949 0.1592
2.02 0.0929 0.0982 0.1682
2.04 0.0954 0.0977 0.1720
2.06 0.0951 0.0936 0.1690
2.08 0.0913 0.0869 0.1591
2.10 0.0841 0.0798 0.1436
2.12 0.0743 0.0749 0.1254
2.14 0.0634 0.0751 0.1074
2.16 0.0525 0.0835 0.0924
2.18 0.0427 0.1033 0.0820
2.20 0.0344 0.1374 0.0770
2.22 0.0277 0.1874 0.0773
2.24 0.0223 0.2529 0.0819
2.26 0.0181 0.3294 0.0893
2.28 0.0148 0.4085 0.0983
2.30 0.0126 0.4785 0.1083
2.32 0.0115 0.5274 0.1198
2.34 0.0118 0.5468 0.1351
2.36 0.0137 0.5347 0.1580
2.38 0.0175 0.4966 0.1933
2.40 0.0234 0.4444 0.2452
2.42 0.0317 0.3924 0.3160
2.44 0.0425 0.3535 0.4051
2.46 0.0564 0.3354 0.5082
2.48 0.0748 0.3387 0.6195
2.50 0.0997 0.3585 0.7328
2.52 0.1339 0.3859 0.8443
2.54 0.1797 0.4127 0.9522
2.56 0.2370 0.4345 1.0559
2.58 0.3024 0.4533 1.1534
2.60 0.3674 0.4770 1.2400
2.62 0.4209 0.5169 1.3085
2.64 0.4520 0.5838 1.3525
2.66 0.4539 0.6831 1.3699
2.68 0.4274 0.8118 1.3646
2.70 0.3807 0.9568 1.3455
2.72 0.3282 1.0975 1.3223
2.74 0.2854 1.2101 1.3017
2.76 0.2665 1.2748 1.2855
2.78 0.2808 1.2824 1.2720
2.80 0.3333 1.2388 1.2591
2.82 0.4261 1.1653 1.2467
2.84 0.5617 1.0941 1.2377
2.86 0.7454 1.0609 1.2364
2.88 0.9857 1.0958 1.2468
2.90 1.2891 1.2156 1.2711
2.92 1.6513 1.4179 1.3093
2.94 2.0483 1.6797 1.3593
2.96 2.4327 1.9599 1.4167
2.98 2.7411 2.2081 1.4738
3.00 2.9122 2.3773 1.5202
3.02 2.9079 2.4363 1.5441
3.04 2.7280 2.3784 1.5360
3.06 2.4105 2.2221 1.4928
3.08 2.0196 2.0041 1.4199
3.10 1.6262 1.7680 1.3297
3.12 1.2927 1.5542 1.2384
3.14 1.0631 1.3916 1.1602
3.16 0.9613 1.2951 1.1037
3.18 0.9909 1.2654 1.0703
3.20 1.1356 1.2910 1.0555
3.22 1.3589 1.3518 1.0523
3.24 1.6076 1.4239 1.0541
3.26 1.8208 1.4844 1.0584
3.28 1.9442 1.5170 1.0672
3.30 1.9454 1.5156 1.0868
3.32 1.8236 1.4849 1.1252
3.34 1.6081 1.4380 1.1883
3.36 1.3483 1.3911 1.2769
3.38 1.0979 1.3581 1.3846
3.40 0.9018 1.3472 1.4985
3.42 0.7879 1.3603 1.6030
3.44 0.7666 1.3941 1.6854
3.46 0.8314 1.4426 1.7408
3.48 0.9630 1.4995 1.7736
3.50 1.1319 1.5594 1.7960
3.52 1.3028 1.6191 1.8230
3.54 1.4415 1.6786 1.8673
3.56 1.5238 1.7417 1.9351
3.58 1.5432 1.8148 2.0256
3.60 1.5144 1.9046 2.1317
3.62 1.4704 2.0145 2.2432
3.64 1.4531 2.1418 2.3500
3.66 1.5008 2.2763 2.4464
3.68 1.6376 2.4030 2.5323
3.70 1.8670 2.5050 2.6138
3.72 2.1728 2.5685 2.6987
3.74 2.5248 2.5860 2.7923
3.76 2.8896 2.5577 2.8924
3.78 3.2399 2.4919 2.9884
3.80 3.5598 2.4034 3.0633
3.82 3.8427 2.3105 3.1000
3.84 4.0831 2.2318 3.0873
3.86 4.2668 2.1819 3.0244
3.88 4.3672 2.1681 2.9220
3.90 4.3509 2.1891 2.7985
3.92 4.1929 2.2352 2.6751
3.94 3.8914 2.2917 2.5698
3.96 3.4764 2.3445 2.4925
3.98 3.0034 2.3842 2.4441
4.00 2.5380 2.4094 2.4179
4.02 2.1367 2.4263 2.4029
4.04 1.8331 2.4443 2.3894
4.06 1.6354 2.4717 2.3727
4.08 1.5322 2.5121 2.3552
4.10 1.5043 2.5623 2.3457
4.12 1.5344 2.6145 2.3559
4.14 1.6131 2.6582 2.3952
4.16 1.7381 2.6829 2.4666
4.18 1.9104 2.6806 2.5639
4.20 2.1282 2.6469 2.6737
4.22 2.3818 2.5828 2.7788
4.24 2.6520 2.4948 2.8634
4.26 2.9124 2.3940 2.9171
4.28 3.1353 2.2940 2.9363
4.30 3.2986 2.2082 2.9231
4.32 3.3912 2.1476 2.8834
4.34 3.4151 2.1191 2.8242
4.36 3.3825 2.1250 2.7523
4.38 3.3106 2.1628 2.6736
4.40 3.2156 2.2255 2.5918
4.42 3.1091 2.3024 2.5091
4.44 2.9972 2.3811 2.4256
4.46 2.8819 2.4501 2.3415
4.48 2.7640 2.5011 2.2583
4.50 2.6452 2.5302 2.1796
4.52 2.5284 2.5379 2.1100
4.54 2.4163 2.5270 2.0535
4.56 2.3097 2.5015 2.0110
4.58 2.2066 2.4650 1.9796
4.60 2.1038 2.4205 1.9545
4.62 1.9993 2.3708 1.9311
4.64 1.8951 2.3194 1.9082
4.66 1.7975 2.2706 1.8882
4.68 1.7157 2.2297 1.8753
4.70 1.6597 2.2015 1.8731
```

Each is summed from zero, a row standing for 0.01 eV on either side, and the table gives the photon energy by which the area reaches each value. Areas are used since the mesh leaves spikes in the curve itself.

| Area under ε₂ from zero (eV) | Reached at rest by (eV) | At 300 K, pattern 1 (eV) | At 300 K, pattern 2 (eV) | Shift (meV) |
| --- | --- | --- | --- | --- |
| 0.01 | 0.818 | 0.432 | 0.736 | −234 ± 152 |
| 0.03 | 1.210 | 0.682 | 1.017 | −360 ± 167 |
| 0.1 | 2.617 | 1.896 | 2.087 | −626 ± 96 |
| 0.3 | 2.938 | 2.627 | 2.613 | −318 ± 7 |
| 1 | 3.309 | 3.107 | 3.133 | −189 ± 13 |
| 3 | 4.238 | 4.136 | 4.106 | −117 ± 15 |

The area in each window, in eV, shows how the motion changes the absorption there.

| Window (eV) | At rest | At 300 K |
| --- | --- | --- |
| 0.0 to 0.5 | 0.0000 | 0.0100 ± 0.0093 |
| 0.5 to 1.0 | 0.0125 | 0.0328 ± 0.0055 |
| 1.0 to 1.5 | 0.0197 | 0.0179 ± 0.0001 |
| 1.5 to 2.0 | 0.0154 | 0.0363 ± 0.0033 |
| 2.0 to 2.5 | 0.0240 | 0.1168 ± 0.0189 |
| 2.5 to 3.0 | 0.3847 | 0.5744 ± 0.0527 |
| 3.0 to 3.5 | 0.7593 | 0.7279 ± 0.0638 |
| 3.5 to 4.0 | 1.3390 | 1.1865 ± 0.0860 |
| 4.0 to 4.5 | 1.2601 | 1.2486 ± 0.0374 |

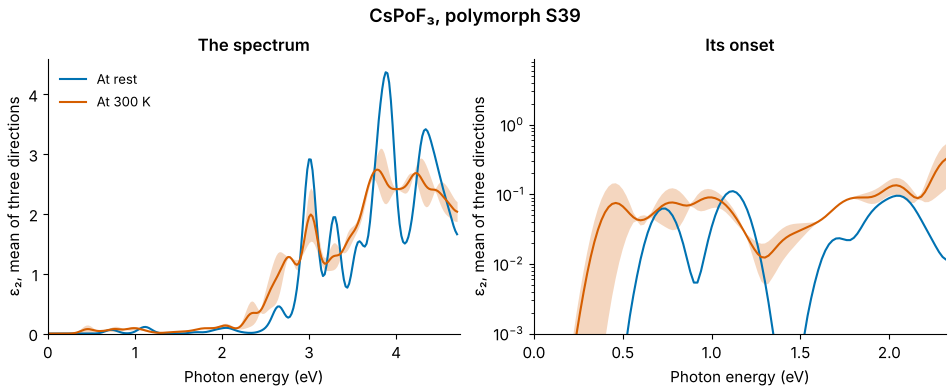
The imaginary part of the permittivity in a supercell of 80 atoms, at rest and displaced as at 300 K, on a linear and a logarithmic scale. The shading spans the two pairs of arrangements. Both curves have the same Gaussian smearing of 0.1 eV.

### Limits

The mesh's least gap at rest is 0.73 eV, against 0.67 eV at the wave vectors where the gap's shift is followed. A mesh this coarse can leave false peaks in either curve, and no finer one was tried.

The smallest areas can follow the smearing's tail and each arrangement's outermost levels, whose least gaps on the mesh are 0.67, 0.45, 0.60 and 0.74 eV. Those depend on the supercell's size, so these shifts aren't the gap's.

Electrons and holes don't interact, the gap is that of r²SCAN+rVV10, and spin–orbit coupling, thermal expansion and polar waves longer than the supercell are left out.

The bars are half the difference between two pairs of arrangements, and at least one in the last digit. They cover sampling alone, and two pairs can agree by chance.

The displacements are those of PET-MAD's harmonic phonons, and DFT's restoring work on them is 1.18 times the harmonic one.

### Wall time and hardware

The supercells ran on VASP 6.6.1, in the patched build r10

## Molecular dynamics of CsPoF3, polymorph S39

Classical molecular dynamics in the open learned potential PET-MAD (pet-mad-s v1.6.0), which learned r²SCAN, by velocity Verlet with stochastic rescaling of the velocities and of the cell, which sample the constant-temperature, constant-pressure ensemble. It asks whether the structure survives heat, where it melts, and how its atoms move. The nuclei are classical, which overstates the heat capacity and the expansion of light or stiffly bound atoms near room temperature, and understates their motion. The potential has no explicit electrons. The runs last tens of picoseconds in small boxes, so surviving them shows that nothing happens quickly, and says nothing of slow decomposition. PET-MAD has no spin–orbit coupling, and no bar covers that. The atomic mass is taken as 209 for Po, and the heat and damage of radioactive decay are left out.

### The box

Relaxed again in the learned potential PET-MAD, the cell has 40 atoms, with a = 7.813, b = 9.063 and c = 15.401 Å, α = 98.5°, β = 102.4° and γ = 107.1°. Its volume is 24.800 Å³ per atom, 3.4% more than in r²SCAN+rVV10. This is the smallest cell with its shortest edges, and all directions below refer to it.

| Atom | Element | x | y | z |
| --- | --- | --- | --- | --- |
| 1 | F | 0.5157 | 0.5555 | 0.6836 |
| 2 | F | 0.5517 | 0.9464 | 0.3047 |
| 3 | F | 0.7212 | 0.3689 | 0.8515 |
| 4 | F | 0.3987 | 0.1642 | 0.3214 |
| 5 | F | 0.1687 | 0.3688 | 0.3406 |
| 6 | F | 0.8973 | 0.1145 | 0.6481 |
| 7 | F | 0.6574 | 0.6610 | 0.8685 |
| 8 | F | 0.8000 | 0.8296 | 0.7566 |
| 9 | F | 0.3942 | 0.8219 | 0.1281 |
| 10 | F | 0.3404 | 0.0937 | 0.1408 |
| 11 | F | 0.0383 | 0.1997 | 0.8684 |
| 12 | F | 0.0183 | 0.2992 | 0.1251 |
| 13 | F | 0.6649 | 0.3196 | 0.6695 |
| 14 | F | 0.5593 | 0.4689 | 0.3057 |
| 15 | F | 0.5033 | 0.0345 | 0.6869 |
| 16 | F | 0.2750 | 0.5673 | 0.2353 |
| 17 | F | 0.1520 | 0.8587 | 0.3434 |
| 18 | F | 0.9065 | 0.6319 | 0.6519 |
| 19 | F | 0.6663 | 0.0702 | 0.8626 |
| 20 | F | 0.0082 | 0.4252 | 0.7799 |
| 21 | F | 0.0208 | 0.7588 | 0.1202 |
| 22 | F | 0.4079 | 0.4105 | 0.1205 |
| 23 | F | 0.0516 | 0.7433 | 0.8686 |
| 24 | F | 0.0546 | 0.0444 | 0.2115 |
| 25 | Cs | 0.5314 | 0.0076 | 0.4960 |
| 26 | Cs | 0.1228 | 0.5253 | 0.0017 |
| 27 | Cs | 0.7556 | 0.2357 | 0.2414 |
| 28 | Cs | 0.3054 | 0.2635 | 0.7534 |
| 29 | Cs | 0.5325 | 0.4770 | 0.4949 |
| 30 | Cs | 0.9396 | 0.9776 | 0.9888 |
| 31 | Cs | 0.7215 | 0.7340 | 0.2215 |
| 32 | Cs | 0.3450 | 0.7713 | 0.7660 |
| 33 | Po | 0.2801 | 0.3408 | 0.2227 |
| 34 | Po | 0.7872 | 0.1911 | 0.7678 |
| 35 | Po | 0.0705 | 0.1114 | 0.4416 |
| 36 | Po | 0.9958 | 0.3751 | 0.5465 |
| 37 | Po | 0.2691 | 0.9235 | 0.2234 |
| 38 | Po | 0.7924 | 0.6060 | 0.7683 |
| 39 | Po | 0.0801 | 0.6262 | 0.4427 |
| 40 | Po | 0.9815 | 0.8728 | 0.5506 |

It was repeated 2×2×1 times, which gives 160 atoms and a box 14.4 Å wide at its narrowest. The time step was 2 fs, set by the lightest atom.

### Heating until it flows

Three independent runs began at 100 K and were heated at 20 K/ps at zero pressure, with the cell free to change size and shape. The first run's table has every element. Each row is a mean over 2 ps. An element's order is the projection of its 20 strongest Bragg amplitudes on those of the crystal at rest, Re Σ F(hkl) F₀(hkl)* / Σ |F₀(hkl)|². Vibration lowers it gently, and melting takes it to 0. Its move is the mean squared shift, in Å², of its atoms' mean positions since two rows before. The order counts as lost from where its mean over the atoms stays under 0.25, which sliding layers or turning groups can bring about too. The box flows from where every element's move stays over 1.5 Å².

| T (K) | Enthalpy (meV/atom) | V (Å³/atom) | F order | Cs order | Po order | Mean order | F move | Cs move | Po move |
| --- | --- | --- | --- | --- | --- | --- | --- | --- | --- |
| 120 | 0.0 | 25.217 | 0.96 | 0.97 | 0.98 | 0.97 | 0.00 | 0.00 | 0.00 |
| 160 | 8.5 | 25.255 | 0.96 | 0.96 | 0.97 | 0.96 | 0.00 | 0.00 | 0.00 |
| 200 | 20.2 | 25.521 | 0.94 | 0.96 | 0.95 | 0.94 | 0.00 | 0.01 | 0.00 |
| 240 | 30.4 | 25.452 | 0.92 | 0.93 | 0.95 | 0.93 | 0.01 | 0.01 | 0.00 |
| 280 | 40.5 | 25.601 | 0.89 | 0.92 | 0.94 | 0.91 | 0.01 | 0.01 | 0.00 |
| 320 | 50.8 | 25.511 | 0.89 | 0.90 | 0.94 | 0.90 | 0.01 | 0.01 | 0.00 |
| 360 | 61.4 | 25.705 | 0.86 | 0.88 | 0.92 | 0.87 | 0.02 | 0.02 | 0.01 |
| 400 | 74.8 | 25.772 | 0.85 | 0.87 | 0.93 | 0.87 | 0.02 | 0.02 | 0.01 |
| 440 | 85.0 | 26.063 | 0.84 | 0.87 | 0.93 | 0.87 | 0.02 | 0.01 | 0.00 |
| 480 | 93.0 | 25.944 | 0.80 | 0.85 | 0.92 | 0.84 | 0.03 | 0.02 | 0.01 |
| 520 | 110.3 | 26.216 | 0.77 | 0.81 | 0.89 | 0.80 | 0.04 | 0.07 | 0.01 |
| 560 | 117.8 | 26.419 | 0.74 | 0.79 | 0.86 | 0.78 | 0.09 | 0.18 | 0.04 |
| 600 | 126.0 | 26.167 | 0.75 | 0.75 | 0.87 | 0.78 | 0.05 | 0.20 | 0.01 |
| 640 | 141.8 | 26.784 | 0.63 | 0.70 | 0.83 | 0.68 | 0.46 | 0.49 | 0.10 |
| 680 | 165.8 | 26.994 | 0.52 | 0.63 | 0.75 | 0.58 | 0.92 | 0.59 | 0.23 |
| 720 | 179.7 | 26.781 | 0.43 | 0.46 | 0.69 | 0.49 | 2.52 | 1.23 | 0.80 |
| 760 | 186.6 | 27.292 | 0.30 | 0.39 | 0.53 | 0.37 | 4.02 | 1.83 | 0.89 |
| 800 | 200.6 | 27.895 | 0.23 | 0.36 | 0.49 | 0.31 | 4.56 | 1.10 | 0.60 |
| 840 | 215.5 | 28.477 | 0.13 | 0.28 | 0.26 | 0.19 | 6.96 | 3.56 | 2.07 |
| 880 | 227.5 | 29.554 | 0.07 | 0.17 | 0.18 | 0.11 | 7.64 | 3.15 | 3.04 |
| 920 | 252.4 | 29.899 | 0.06 | 0.13 | 0.17 | 0.10 | 6.01 | 2.37 | 1.10 |
| 960 | 266.5 | 31.084 | 0.03 | 0.04 | 0.13 | 0.05 | 8.01 | 6.53 | 2.75 |
| 1000 | 274.9 | 31.259 | 0.03 | 0.07 | 0.04 | 0.04 | 9.01 | 6.53 | 4.47 |
| 1040 | 290.6 | 30.901 | 0.02 | 0.06 | -0.03 | 0.02 | 11.83 | 7.54 | 9.26 |
| 1080 | 300.2 | 31.136 | 0.03 | 0.05 | -0.01 | 0.03 | 12.69 | 10.44 | 7.00 |
| 1120 | 299.3 | 32.033 | 0.01 | 0.02 | -0.03 | 0.01 | 9.53 | 8.10 | 4.92 |

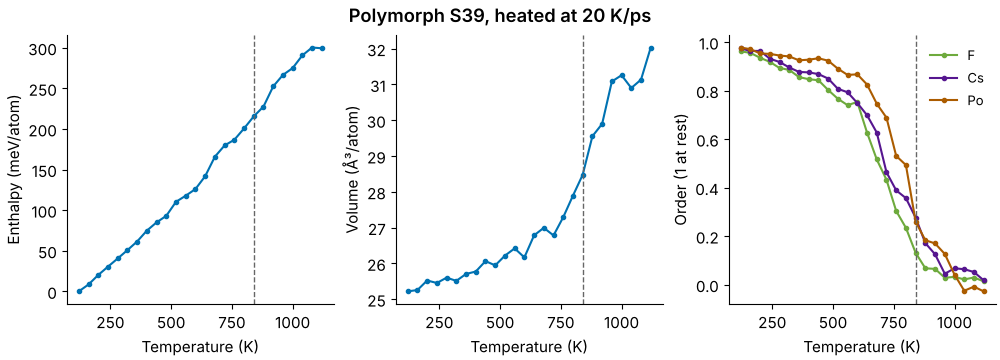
The enthalpy (from the first point), volume and each element's order as polymorph S39 is heated at 20 K/ps in the learned potential PET-MAD. The dashed line, at 840 K, is where the order's mean over the atoms falls under 0.25 for good.

Heated at 20 K/ps, the crystal lost its order at about 840 K, and all its atoms flowed from about 960 K. A perfect crystal with no surface superheats at this rate, so it would melt below where it flowed.

Another run, with the order's mean over the atoms, and the least move among the elements:

| T (K) | Enthalpy (meV/atom) | V (Å³/atom) | Mean order | Move |
| --- | --- | --- | --- | --- |
| 120 | 0.0 | 25.165 | 0.97 | 0.00 |
| 160 | 10.7 | 25.229 | 0.96 | 0.00 |
| 200 | 23.1 | 25.406 | 0.94 | 0.00 |
| 240 | 34.2 | 25.491 | 0.93 | 0.00 |
| 280 | 40.9 | 25.541 | 0.92 | 0.01 |
| 320 | 50.7 | 25.452 | 0.91 | 0.01 |
| 360 | 62.3 | 25.634 | 0.90 | 0.01 |
| 400 | 73.1 | 25.657 | 0.88 | 0.00 |
| 440 | 85.0 | 26.089 | 0.86 | 0.01 |
| 480 | 96.3 | 26.309 | 0.85 | 0.01 |
| 520 | 109.2 | 26.635 | 0.79 | 0.02 |
| 560 | 127.6 | 27.060 | 0.72 | 0.08 |
| 600 | 133.8 | 27.251 | 0.69 | 0.11 |
| 640 | 162.4 | 27.103 | 0.55 | 0.36 |
| 680 | 156.6 | 26.696 | 0.58 | 0.20 |
| 720 | 177.9 | 27.430 | 0.52 | 0.16 |
| 760 | 202.2 | 27.940 | 0.43 | 0.48 |
| 800 | 222.3 | 27.860 | 0.19 | 1.61 |
| 840 | 232.7 | 27.855 | 0.09 | 1.68 |
| 880 | 238.0 | 28.607 | 0.06 | 1.65 |
| 920 | 248.7 | 29.245 | 0.07 | 1.81 |
| 960 | 257.2 | 29.371 | 0.06 | 2.02 |
| 1000 | 260.8 | 30.181 | 0.04 | 1.74 |

Another run, with the order's mean over the atoms, and the least move among the elements:

| T (K) | Enthalpy (meV/atom) | V (Å³/atom) | Mean order | Move |
| --- | --- | --- | --- | --- |
| 120 | 0.0 | 24.902 | 0.97 | 0.00 |
| 160 | 10.3 | 25.121 | 0.95 | 0.00 |
| 200 | 21.7 | 25.326 | 0.94 | 0.00 |
| 240 | 31.8 | 25.491 | 0.93 | 0.00 |
| 280 | 41.1 | 25.395 | 0.93 | 0.00 |
| 320 | 57.7 | 25.846 | 0.90 | 0.00 |
| 360 | 66.5 | 25.872 | 0.88 | 0.01 |
| 400 | 71.2 | 25.737 | 0.88 | 0.00 |
| 440 | 86.3 | 25.936 | 0.83 | 0.02 |
| 480 | 97.6 | 26.340 | 0.81 | 0.02 |
| 520 | 113.3 | 26.364 | 0.82 | 0.04 |
| 560 | 113.3 | 26.045 | 0.85 | 0.03 |
| 600 | 132.5 | 26.308 | 0.76 | 0.04 |
| 640 | 143.8 | 26.544 | 0.73 | 0.04 |
| 680 | 162.1 | 26.922 | 0.67 | 0.14 |
| 720 | 175.3 | 26.516 | 0.60 | 0.10 |
| 760 | 199.2 | 27.131 | 0.57 | 0.18 |
| 800 | 205.2 | 27.617 | 0.47 | 0.35 |
| 840 | 210.7 | 27.935 | 0.36 | 0.72 |
| 880 | 240.2 | 29.025 | 0.23 | 1.10 |
| 920 | 242.1 | 29.083 | 0.13 | 1.35 |
| 960 | 242.7 | 30.092 | 0.09 | 2.07 |
| 1000 | 266.8 | 31.396 | 0.01 | 3.35 |
| 1040 | 280.5 | 31.522 | 0.05 | 2.67 |
| 1080 | 282.7 | 31.108 | 0.01 | 4.28 |
| 1120 | 298.7 | 31.914 | -0.01 | 5.05 |

Read in the same way, the runs give:

| Run | Order lost (K) | Flows (K) |
| --- | --- | --- |
| 1 | 840 | 960 |
| 2 | 800 | 800 |
| 3 | 880 | 960 |

Over 3 independent heating runs the order was lost at 840 ± 23 K. That error is the runs' scatter, and leaves out the potential's own. It is the standard error of the mean, or half the step between rows if that is larger.

### The crystal beside its own melt

A second copy of the box was melted, and cooled to 600 K. That melt and the crystal were each followed there for 4 ps at zero pressure. The enthalpy is from the crystal at rest. Errors are from five blocks, and are doubled, since blocks so short are correlated.

|  | Enthalpy (meV/atom) | V (Å³/atom) |
| --- | --- | --- |
| Crystal | 165.3 ± 2.3 | 26.595 ± 0.244 |
| Melt | 204.7 ± 3.1 | 31.872 ± 0.277 |

So the heat of melting at that temperature is 204.7 − 165.3 = 39 ± 4 meV per atom, and the volume changes by 31.872/26.595 − 1 = 20%. A melt that is thick at that temperature may not have had time to settle, which those errors leave out.

A surface takes away the barrier to melting, so such a melt was stacked on a slab of the crystal 29.4 Å thick, cut across the c axis where that leaves the least dipole. That gave 480 atoms, 48.4 Å long, with two interfaces of 285 Å². Copies settled for 2 ps at each temperature and then ran for 20 ps at zero pressure. Melting takes up heat and freezing gives it out, so the enthalpy shows which side grows. The table has it in meV per atom, from the mean of each run's first three values.

| Time (ps) | 490 K | 550 K | 620 K | 680 K | 740 K | 800 K |
| --- | --- | --- | --- | --- | --- | --- |
| 0.5 | -0.2 | 0.4 | 1.4 | 9.4 | 6.1 | 0.3 |
| 1.5 | 0.8 | 2.6 | -0.8 | -4.7 | 1.4 | 4.6 |
| 2.5 | -0.5 | -3.0 | -0.6 | -4.7 | -7.5 | -4.9 |
| 3.5 | 1.6 | -4.1 | -4.9 | 1.5 | -2.0 | 0.9 |
| 4.5 | 1.1 | -4.5 | -2.8 | -4.2 | 0.9 | -1.2 |
| 5.5 | -2.4 | -9.8 | -5.8 | -2.7 | 1.4 | -5.9 |
| 6.5 | -0.3 | -8.4 | 0.6 | -3.3 | 1.5 | 0.9 |
| 7.5 | -8.4 | -9.4 | 4.5 | -3.3 | 2.2 | -0.6 |
| 8.5 | -1.1 | -2.1 | 1.5 | -1.8 | -2.6 | -7.0 |
| 9.5 | 1.7 | -6.3 | -1.4 | -4.2 | -3.6 | -6.6 |
| 10.5 | 0.1 | -8.1 | 2.9 | -4.5 | -0.6 | -7.0 |
| 11.5 | -3.0 | -8.5 | 7.2 | -6.9 | -7.2 | -0.8 |
| 12.5 | -3.4 | -6.7 | 2.9 | -8.9 | 4.5 | -1.2 |
| 13.5 | -2.8 | -6.7 | 5.3 | -5.2 | 1.1 | -3.4 |
| 14.5 | -8.5 | -8.7 | -0.6 | -5.8 | -0.1 | -1.6 |
| 15.5 | -6.1 | -10.0 | 3.5 | -1.3 | 3.4 | -13.2 |
| 16.5 | -8.3 | -8.8 | 0.8 | -7.7 | -2.5 | -4.5 |
| 17.5 | -11.2 | -10.6 | -2.0 | -5.2 | -4.6 | -12.3 |
| 18.5 | -12.9 | -14.8 | -2.3 | -5.8 | -0.1 | -16.0 |
| 19.5 | -12.7 | -15.4 | -1.4 | -6.4 | -2.9 | -10.4 |

The mean of the last three values, over the heat of melting of 39 meV per atom, is the run's rise, which is about the share of the box that melted between those times. It misses what melted sooner, so it can be small in a hot run whose slab has gone. Its error is from the scatter between successive values, taken 1.6 times since they are correlated. The table also gives the share of each element's atoms in the slab that ended within 1.5 Å of where they began, and the share of the melt's atoms within 0.7 Å of the crystal's lattice, carried on beyond its faces, at the start and at the end. A run melts if its rise is over 6% and over twice its error. If instead no element kept 30% of its places, its slab counts as gone, by melting while it settled, provided that a colder run melted. Otherwise it has only left its places, as sliding would do too. It grows if half the melt ends on the lattice, or if the enthalpy fell by 6% and the share on the lattice rose by 10 points, since a cold melt also gives out heat by relaxing.

| T (K) | Rise (%) | F kept (%) | Cs kept (%) | Po kept (%) | Melt on the lattice (%) | Verdict |
| --- | --- | --- | --- | --- | --- | --- |
| 490 | -31 ± 8 | 32 | 36 | 44 | 2 to 3 | steady |
| 550 | -35 ± 7 | 42 | 45 | 47 | 4 to 1 | steady |
| 620 | -5 ± 8 | 5 | 14 | 33 | 4 to 4 | steady |
| 680 | -15 ± 10 | 5 | 12 | 27 | 1 to 2 | left its places |
| 740 | -6 ± 11 | 3 | 3 | 16 | 2 to 1 | left its places |
| 800 | -33 ± 13 | 5 | 11 | 6 | 2 to 6 | left its places |

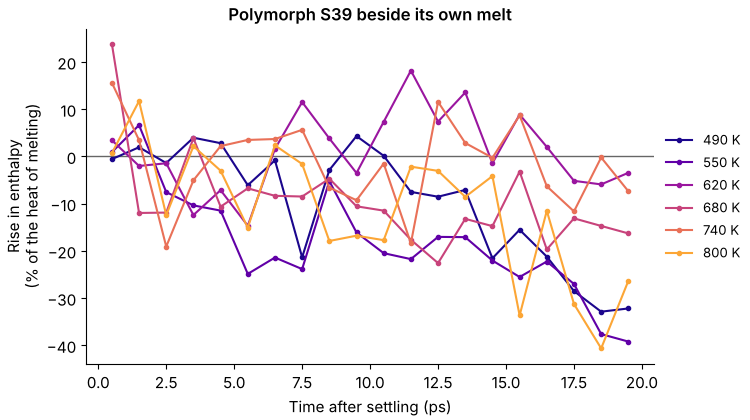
The enthalpy of a box of polymorph S39 and its melt against time, at 6 temperatures, from each run's start and as a share of the heat of melting. A rising line is melting, and a falling one is growth or a relaxing melt. A level line is a slab that neither melts nor grows, or one that has already gone.

Beside its own melt the slab's atoms left their places from 680 K, but with no clear rise in the enthalpy. That may be melting, sliding or a change of structure, so the test gave no firm bound. A complex crystal grows far more slowly than it melts, and a slab this thin can melt a little below the bulk. This is melting to a liquid of the same composition, and a real sample may first split into other compounds, which takes longer than any of these runs.

### Runs at fixed temperatures

Independent runs began from the crystal at rest. Each settled for 5 ps and was measured for 10 ps at zero pressure, and then ran for 10 ps in its mean cell with a weak thermostat, so that the vibrations are undisturbed. The temperatures were chosen from the runs above. The enthalpy is measured from the crystal at rest, and errors are from five blocks, taken 1.5 times since blocks so short are correlated.

| T set (K) | T found (K) | Enthalpy (meV/atom) | V (Å³/atom) | a (Å) | b (Å) | c (Å) | α (°) | β (°) | γ (°) |
| --- | --- | --- | --- | --- | --- | --- | --- | --- | --- |
| 300 | 306 | 82.6 ± 2.6 | 25.924 ± 0.111 | 7.925 ± 0.019 | 9.190 ± 0.014 | 15.931 ± 0.091 | 98.15 ± 0.44 | 104.49 ± 0.19 | 108.08 ± 0.13 |
| 375 | 383 | 102.2 ± 3.7 | 25.846 ± 0.161 | 7.893 ± 0.020 | 9.146 ± 0.011 | 15.826 ± 0.079 | 98.95 ± 0.12 | 103.92 ± 0.40 | 106.22 ± 0.13 |
| 450 | 458 | 122.9 ± 1.6 | 26.013 ± 0.136 | 7.966 ± 0.022 | 9.153 ± 0.020 | 15.927 ± 0.077 | 97.96 ± 0.38 | 104.63 ± 0.44 | 107.72 ± 0.46 |
| 550 | 556 | 152.4 ± 1.4 | 26.503 ± 0.096 | 7.985 ± 0.037 | 9.318 ± 0.021 | 15.628 ± 0.048 | 98.48 ± 0.19 | 102.47 ± 0.43 | 106.63 ± 0.24 |
| 625 | 630 | 181.3 ± 3.9 | 26.942 ± 0.251 | 8.094 ± 0.028 | 9.356 ± 0.024 | 15.825 ± 0.068 | 97.54 ± 1.07 | 103.14 ± 0.88 | 108.67 ± 0.41 |

A run that is still changing shows a drift. These are successive tenths of each measured stretch, as the enthalpy in meV per atom and V in Å³ per atom.

| Tenth | 300 K | 375 K | 450 K | 550 K | 625 K |
| --- | --- | --- | --- | --- | --- |
| 1 | 81.2, 25.688 | 95.1, 25.892 | 123.0, 26.333 | 148.6, 26.498 | 179.8, 27.276 |
| 2 | 79.2, 25.616 | 96.4, 26.065 | 127.4, 26.208 | 156.4, 26.607 | 194.3, 27.629 |
| 3 | 84.6, 26.089 | 100.9, 25.971 | 126.3, 25.819 | 153.2, 26.664 | 190.8, 27.351 |
| 4 | 87.9, 25.999 | 97.9, 25.865 | 123.5, 25.634 | 151.4, 26.412 | 184.9, 26.784 |
| 5 | 78.2, 25.904 | 103.4, 25.787 | 117.8, 25.818 | 157.7, 26.623 | 179.9, 26.596 |
| 6 | 79.1, 25.903 | 107.1, 25.525 | 123.6, 26.119 | 152.0, 26.719 | 177.9, 27.146 |
| 7 | 81.2, 25.945 | 100.5, 25.486 | 120.5, 26.287 | 154.6, 26.753 | 180.0, 26.700 |
| 8 | 80.0, 25.968 | 100.1, 25.608 | 127.2, 25.962 | 152.4, 26.198 | 173.9, 26.130 |
| 9 | 87.7, 25.942 | 110.2, 26.031 | 120.6, 25.927 | 150.8, 26.342 | 174.8, 26.582 |
| 10 | 87.1, 26.184 | 109.9, 26.235 | 119.3, 26.026 | 147.3, 26.219 | 176.7, 27.224 |

Straight lines were put through the runs at 300, 375, 450 and 550 K. They take the two coldest runs, and further ones for as long as the framework stands, no element diffuses and the relaxed frame stays within 3 meV per atom of the coldest's (below). A line's slope is Σ (T − T̄) y / Σ (T − T̄)², where T is the temperature found and Σ (T − T̄)² = 34173 K². With y = ln V, the volume's expansion is 3.118/34173 = 91 ± 38 × 10⁻⁶/K. The same for a, b and c gives 39 ± 21, 55 ± 42 and -65 ± 38 × 10⁻⁶/K. With y the enthalpy in meV, the heat capacity is 9559/34173 = 0.2797 meV/K per atom, or 3.25 ± 0.14 k. The errors are from the blocks' errors, or from the points' scatter about the line where that is larger. These are means over that range with classical nuclei, and a classical harmonic crystal has exactly 3 k.

### Whether it survives

The last frame of each run was relaxed at 0 K, cell and all. A crystal that only vibrated returns to its starting energy, one that gathered defects ends above it, and an end below it is a lower structure or distortion that this box can hold. The framework counts as standing if the order's mean over the atoms is over 0.2 and some element's is over 0.3.

| T (K) | F order | Cs order | Po order | Mean order | Relaxed energy (meV/atom) | Relaxed V (Å³/atom) | Atoms off their sites |
| --- | --- | --- | --- | --- | --- | --- | --- |
| 300 | 0.86 | 0.92 | 0.90 | 0.88 | 0.0 | 24.913 | 0 |
| 375 | 0.85 | 0.90 | 0.91 | 0.87 | 0.0 | 24.903 | 0 |
| 450 | 0.75 | 0.82 | 0.87 | 0.79 | 0.0 | 24.915 | 0 |
| 550 | 0.71 | 0.78 | 0.85 | 0.75 | 0.0 | 24.903 | 0 |
| 625 | 0.21 | 0.33 | 0.46 | 0.28 | 17.6 | 25.097 | 79 F, 20 Cs, 20 Po |

The framework stood for 25 ps at 300, 375, 450, 550 and 625 K. Relaxed at 0 K, the last frame from 300, 375, 450 and 550 K returned to the starting structure. That from 625 K ended 17.6 meV per atom above the starting structure, with 119 atoms more than 0.7 Å from any starting site of their element. At 625 K a fifth or more of every element lay over 0.7 Å from any starting site of that element once the last frame was relaxed, as when a layer or chain slides or a part of the box changes its form. No element's own diffusion was resolved while the framework stood.

### Thermal motion

The atoms' paths were followed over the last 20 ps of each run.

The mean squared displacement of F, in Å²:

| Time (ps) | 300 K | 375 K | 450 K | 550 K | 625 K |
| --- | --- | --- | --- | --- | --- |
| 0.05 | 0.066 | 0.084 | 0.100 | 0.121 | 0.135 |
| 0.10 | 0.136 | 0.171 | 0.207 | 0.253 | 0.300 |
| 0.15 | 0.180 | 0.222 | 0.270 | 0.341 | 0.419 |
| 0.20 | 0.212 | 0.258 | 0.318 | 0.408 | 0.525 |
| 0.30 | 0.242 | 0.291 | 0.373 | 0.490 | 0.697 |
| 0.50 | 0.294 | 0.351 | 0.462 | 0.611 | 0.977 |
| 0.80 | 0.307 | 0.349 | 0.495 | 0.682 | 1.277 |
| 1.25 | 0.259 | 0.319 | 0.457 | 0.682 | 1.595 |
| 2.00 | 0.261 | 0.315 | 0.431 | 0.618 | 2.000 |
| 3.00 | 0.252 | 0.324 | 0.417 | 0.694 | 2.530 |
| 4.00 | 0.285 | 0.314 | 0.446 | 0.674 | 2.983 |
| 5.00 | 0.266 | 0.312 | 0.434 | 0.638 | 3.352 |
| 6.00 | 0.261 | 0.314 | 0.430 | 0.613 | 3.716 |
| 7.00 | 0.256 | 0.319 | 0.441 | 0.668 | 4.113 |
| 8.00 | 0.281 | 0.314 | 0.430 | 0.735 | 4.333 |

The mean squared displacement of Cs, in Å²:

| Time (ps) | 300 K | 375 K | 450 K | 550 K | 625 K |
| --- | --- | --- | --- | --- | --- |
| 0.05 | 0.015 | 0.018 | 0.023 | 0.027 | 0.032 |
| 0.10 | 0.053 | 0.065 | 0.081 | 0.096 | 0.111 |
| 0.15 | 0.104 | 0.127 | 0.160 | 0.190 | 0.220 |
| 0.20 | 0.158 | 0.191 | 0.242 | 0.291 | 0.337 |
| 0.30 | 0.245 | 0.291 | 0.374 | 0.463 | 0.545 |
| 0.50 | 0.318 | 0.362 | 0.499 | 0.643 | 0.802 |
| 0.80 | 0.311 | 0.350 | 0.516 | 0.701 | 0.998 |
| 1.25 | 0.248 | 0.315 | 0.446 | 0.671 | 1.138 |
| 2.00 | 0.242 | 0.274 | 0.432 | 0.634 | 1.355 |
| 3.00 | 0.258 | 0.306 | 0.409 | 0.754 | 1.599 |
| 4.00 | 0.267 | 0.291 | 0.452 | 0.762 | 1.823 |
| 5.00 | 0.260 | 0.286 | 0.417 | 0.755 | 2.024 |
| 6.00 | 0.257 | 0.302 | 0.424 | 0.793 | 2.159 |
| 7.00 | 0.271 | 0.297 | 0.392 | 0.777 | 2.355 |
| 8.00 | 0.283 | 0.300 | 0.418 | 0.749 | 2.585 |

The mean squared displacement of Po, in Å²:

| Time (ps) | 300 K | 375 K | 450 K | 550 K | 625 K |
| --- | --- | --- | --- | --- | --- |
| 0.05 | 0.009 | 0.011 | 0.014 | 0.016 | 0.019 |
| 0.10 | 0.027 | 0.034 | 0.043 | 0.052 | 0.060 |
| 0.15 | 0.049 | 0.063 | 0.078 | 0.095 | 0.110 |
| 0.20 | 0.070 | 0.090 | 0.111 | 0.137 | 0.160 |
| 0.30 | 0.107 | 0.138 | 0.173 | 0.218 | 0.259 |
| 0.50 | 0.134 | 0.172 | 0.229 | 0.308 | 0.394 |
| 0.80 | 0.127 | 0.157 | 0.220 | 0.316 | 0.450 |
| 1.25 | 0.101 | 0.134 | 0.191 | 0.297 | 0.501 |
| 2.00 | 0.103 | 0.135 | 0.193 | 0.251 | 0.583 |
| 3.00 | 0.101 | 0.140 | 0.182 | 0.293 | 0.687 |
| 4.00 | 0.108 | 0.132 | 0.188 | 0.296 | 0.769 |
| 5.00 | 0.103 | 0.137 | 0.183 | 0.266 | 0.818 |
| 6.00 | 0.101 | 0.140 | 0.173 | 0.267 | 0.879 |
| 7.00 | 0.105 | 0.138 | 0.176 | 0.289 | 0.924 |
| 8.00 | 0.115 | 0.141 | 0.187 | 0.323 | 1.018 |

U is the variance of an atom's position along one direction, for the atoms that kept to one site, with their mean position over each picosecond within 1 Å of it, and B = 8π²U is the thermal factor that diffraction would measure. Their errors are from the scatter among copies of one site, and from how far the run was off its temperature, and are doubled, since the copies don't move independently. The counts and the furthest move compare an atom's mean position in the last picosecond with that in the first, so they leave out vibration and fast turning. D is a sixth of the slope of the mean squared displacement, between a tenth and four tenths of the run. It is resolved if it's over three times its error, from resampling the atoms, and ten atoms went beyond 2 Å, or if it's over twice its error and five went beyond 6 Å. The element then diffuses if two went beyond 6 Å, and otherwise D is an upper limit. Short of that, it changes place if any atom went beyond 2 Å, and strays if over a quarter of its atoms didn't keep to one site. Otherwise it vibrates, off its site if half its atoms ended over 0.5 Å from any. The box counts as shifted if a fifth of every element went beyond 2 Å, or lay off its sites once relaxed (half, if that changed the energy by over 1.5 meV per atom). U and B are then upper limits, and only an element that went half as far again as any other gets a D.

| T (K) | Element | Atoms | Kept one site | Median from a site (Å) | U (Å²) | B (Å²) | Over 2 Å | Over 6 Å | Furthest (Å) | D (cm²/s) | Verdict |
| --- | --- | --- | --- | --- | --- | --- | --- | --- | --- | --- | --- |
| 300 | F | 96 | 96 | 0.23 | 0.0438 ± 0.0020 | 3.46 ± 0.16 | 0 | 0 | 0.4 | not resolved | vibrates |
| 300 | Cs | 32 | 31 | 0.21 | 0.0408 ± 0.0032 | 3.22 ± 0.25 | 0 | 0 | 0.5 | not resolved | vibrates |
| 300 | Po | 32 | 32 | 0.16 | 0.0176 ± 0.0010 | 1.39 ± 0.08 | 0 | 0 | 0.3 | not resolved | vibrates |
| 375 | F | 96 | 96 | 0.19 | 0.0521 ± 0.0024 | 4.11 ± 0.19 | 0 | 0 | 0.5 | not resolved | vibrates |
| 375 | Cs | 32 | 32 | 0.16 | 0.0488 ± 0.0034 | 3.86 ± 0.27 | 0 | 0 | 0.4 | not resolved | vibrates |
| 375 | Po | 32 | 32 | 0.13 | 0.0224 ± 0.0013 | 1.77 ± 0.10 | 0 | 0 | 0.4 | not resolved | vibrates |
| 450 | F | 96 | 93 | 0.33 | 0.0722 ± 0.0033 | 5.70 ± 0.26 | 0 | 0 | 0.8 | not resolved | vibrates |
| 450 | Cs | 32 | 28 | 0.35 | 0.0649 ± 0.0055 | 5.13 ± 0.44 | 0 | 0 | 1.1 | not resolved | vibrates |
| 450 | Po | 32 | 32 | 0.20 | 0.0312 ± 0.0016 | 2.47 ± 0.13 | 0 | 0 | 0.5 | not resolved | vibrates |
| 550 | F | 96 | 81 | 0.28 | 0.1025 ± 0.0044 | 8.10 ± 0.34 | 0 | 0 | 1.5 | not resolved | vibrates |
| 550 | Cs | 32 | 21 | 0.27 | 0.0851 ± 0.0051 | 6.72 ± 0.40 | 0 | 0 | 1.9 | not resolved | strays |
| 550 | Po | 32 | 32 | 0.22 | 0.0459 ± 0.0025 | 3.63 ± 0.20 | 0 | 0 | 0.5 | not resolved | vibrates |
| 625 | F | 96 | 3 | 1.26 | none | none | 63 | 1 | 6.2 | not given | box shifted |
| 625 | Cs | 32 | 3 | 1.06 | none | none | 8 | 0 | 5.2 | not given | box shifted |
| 625 | Po | 32 | 14 | 0.94 | at most 0.0791 | at most 6.25 | 3 | 0 | 4.1 | not given | box shifted |

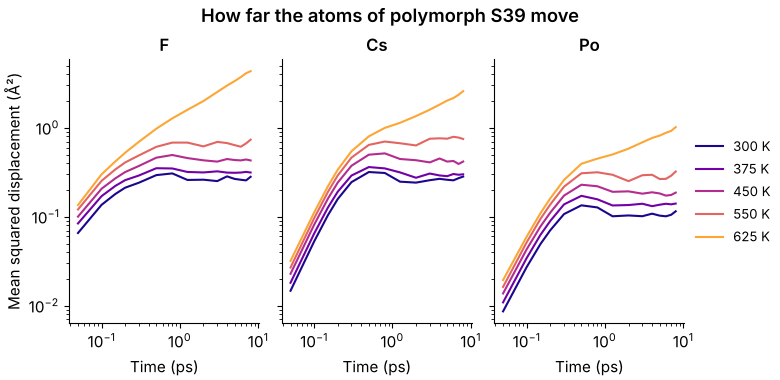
Each element's mean squared displacement against time in polymorph S39, with no defects put in. A level line is bounded motion, such as vibration or a group's turning, and one that keeps rising is hopping, diffusion or the sliding of layers or chains.

### Radial distributions

g(r) is the density of one element's atoms at a distance r from another's, over their mean density. It was gathered in the mean cell in steps of 0.05 Å, and is printed in steps of 0.1 Å from the first that isn't empty.

At 300 K:

| r (Å) | F–F | F–Cs | F–Po | Cs–Cs | Cs–Po | Po–Po |
| --- | --- | --- | --- | --- | --- | --- |
| 1.95 | 0 | 0 | 0.37 | 0 | 0 | 0 |
| 2.05 | 0 | 0 | 3.32 | 0 | 0 | 0 |
| 2.15 | 0 | 0 | 8.98 | 0 | 0 | 0 |
| 2.25 | 0.01 | 0 | 6.47 | 0 | 0 | 0 |
| 2.35 | 0.09 | 0 | 2.19 | 0 | 0 | 0 |
| 2.45 | 0.53 | 0 | 0.89 | 0 | 0 | 0 |
| 2.55 | 2.09 | 0.01 | 1.04 | 0 | 0 | 0 |
| 2.65 | 3.49 | 0.12 | 1.01 | 0 | 0 | 0 |
| 2.75 | 3.86 | 0.96 | 1.24 | 0 | 0 | 0.03 |
| 2.85 | 2.54 | 2.49 | 0.95 | 0 | 0 | 1.19 |
| 2.95 | 1.96 | 4.05 | 0.78 | 0 | 0 | 6.57 |
| 3.05 | 1.68 | 4.45 | 0.90 | 0 | 0 | 3.52 |
| 3.15 | 1.47 | 3.76 | 0.63 | 0 | 0 | 0.31 |
| 3.25 | 1.21 | 3.07 | 0.52 | 0 | 0 | 0.02 |
| 3.35 | 0.90 | 2.32 | 0.52 | 0 | 0 | 0 |
| 3.45 | 0.73 | 1.72 | 0.55 | 0 | 0 | 0 |
| 3.55 | 0.61 | 1.21 | 0.62 | 0 | 0.03 | 0.02 |
| 3.65 | 0.48 | 0.96 | 0.62 | 0 | 0.11 | 0.62 |
| 3.75 | 0.41 | 0.60 | 0.71 | 0.02 | 0.69 | 1.48 |
| 3.85 | 0.43 | 0.51 | 0.52 | 0.10 | 2.19 | 1.15 |
| 3.95 | 0.54 | 0.39 | 0.52 | 0.08 | 4.26 | 0.32 |
| 4.05 | 0.81 | 0.39 | 0.32 | 0.27 | 5.23 | 0.05 |
| 4.15 | 1.20 | 0.35 | 0.23 | 0.51 | 6.01 | 0.25 |
| 4.25 | 1.63 | 0.36 | 0.14 | 0.67 | 5.00 | 0.58 |
| 4.35 | 1.33 | 0.33 | 0.17 | 1.02 | 4.20 | 1.18 |
| 4.45 | 0.95 | 0.26 | 0.37 | 1.30 | 2.65 | 1.90 |
| 4.55 | 0.73 | 0.24 | 0.59 | 1.53 | 1.65 | 2.48 |
| 4.65 | 0.72 | 0.21 | 0.73 | 1.56 | 0.89 | 2.65 |
| 4.75 | 0.69 | 0.31 | 0.88 | 1.76 | 0.55 | 1.92 |
| 4.85 | 0.76 | 0.32 | 1.02 | 1.67 | 0.48 | 1.50 |
| 4.95 | 0.70 | 0.50 | 1.03 | 1.55 | 0.35 | 0.80 |
| 5.05 | 0.78 | 0.76 | 1.05 | 1.59 | 0.20 | 0.66 |
| 5.15 | 0.79 | 1.01 | 1.03 | 1.78 | 0.18 | 0.38 |
| 5.25 | 0.79 | 1.52 | 1.03 | 1.78 | 0.13 | 0.40 |
| 5.35 | 0.80 | 1.85 | 1.08 | 2.15 | 0.20 | 0.47 |
| 5.45 | 0.85 | 2.10 | 1.08 | 1.74 | 0.25 | 0.39 |
| 5.55 | 0.82 | 2.10 | 1.07 | 1.74 | 0.37 | 0.34 |
| 5.65 | 1.02 | 2.01 | 1.13 | 1.43 | 0.47 | 0.27 |
| 5.75 | 1.07 | 1.68 | 1.15 | 1.33 | 0.50 | 0.58 |
| 5.85 | 1.10 | 1.45 | 1.17 | 0.87 | 0.49 | 0.89 |
| 5.95 | 1.10 | 1.11 | 1.00 | 0.71 | 0.54 | 1.51 |

At 375 K:

| r (Å) | F–F | F–Cs | F–Po | Cs–Cs | Cs–Po | Po–Po |
| --- | --- | --- | --- | --- | --- | --- |
| 1.95 | 0 | 0 | 0.36 | 0 | 0 | 0 |
| 2.05 | 0 | 0 | 3.59 | 0 | 0 | 0 |
| 2.15 | 0 | 0 | 8.92 | 0 | 0 | 0 |
| 2.25 | 0 | 0 | 5.88 | 0 | 0 | 0 |
| 2.35 | 0.11 | 0 | 2.27 | 0 | 0 | 0 |
| 2.45 | 0.62 | 0 | 1.08 | 0 | 0 | 0 |
| 2.55 | 2.08 | 0.01 | 1.04 | 0 | 0 | 0 |
| 2.65 | 3.32 | 0.29 | 1.21 | 0 | 0 | 0 |
| 2.75 | 3.61 | 1.14 | 1.03 | 0 | 0 | 0.03 |
| 2.85 | 2.82 | 2.85 | 1.10 | 0 | 0 | 1.60 |
| 2.95 | 2.16 | 3.75 | 0.90 | 0 | 0 | 6.13 |
| 3.05 | 1.65 | 3.98 | 0.76 | 0 | 0 | 3.40 |
| 3.15 | 1.42 | 3.71 | 0.59 | 0 | 0 | 0.42 |
| 3.25 | 1.10 | 2.83 | 0.56 | 0 | 0 | 0.05 |
| 3.35 | 0.92 | 2.24 | 0.52 | 0 | 0 | 0 |
| 3.45 | 0.83 | 1.73 | 0.52 | 0 | 0 | 0 |
| 3.55 | 0.61 | 1.26 | 0.58 | 0 | 0.08 | 0.04 |
| 3.65 | 0.47 | 0.92 | 0.64 | 0 | 0.26 | 0.61 |
| 3.75 | 0.43 | 0.65 | 0.57 | 0 | 0.90 | 1.26 |
| 3.85 | 0.44 | 0.57 | 0.52 | 0.07 | 2.12 | 1.10 |
| 3.95 | 0.60 | 0.46 | 0.41 | 0.18 | 4.19 | 0.55 |
| 4.05 | 0.76 | 0.39 | 0.40 | 0.34 | 4.94 | 0.13 |
| 4.15 | 1.23 | 0.31 | 0.25 | 0.49 | 5.79 | 0.28 |
| 4.25 | 1.49 | 0.35 | 0.24 | 0.98 | 4.74 | 0.70 |
| 4.35 | 1.24 | 0.35 | 0.27 | 0.86 | 3.95 | 1.44 |
| 4.45 | 0.97 | 0.30 | 0.41 | 1.18 | 2.59 | 2.01 |
| 4.55 | 0.85 | 0.27 | 0.60 | 1.56 | 1.89 | 2.37 |
| 4.65 | 0.68 | 0.31 | 0.76 | 1.71 | 1.05 | 2.30 |
| 4.75 | 0.74 | 0.30 | 0.92 | 1.65 | 0.72 | 2.05 |
| 4.85 | 0.67 | 0.46 | 1.00 | 1.64 | 0.46 | 1.13 |
| 4.95 | 0.75 | 0.57 | 1.12 | 1.86 | 0.27 | 1.05 |
| 5.05 | 0.74 | 0.86 | 1.02 | 2.16 | 0.25 | 0.60 |
| 5.15 | 0.78 | 1.15 | 1.01 | 1.79 | 0.20 | 0.54 |
| 5.25 | 0.82 | 1.41 | 1.05 | 1.90 | 0.25 | 0.43 |
| 5.35 | 0.79 | 1.78 | 1.10 | 1.71 | 0.27 | 0.41 |
| 5.45 | 0.87 | 1.90 | 1.00 | 1.73 | 0.25 | 0.29 |
| 5.55 | 0.95 | 1.98 | 1.11 | 1.41 | 0.32 | 0.26 |
| 5.65 | 1.04 | 1.95 | 1.03 | 1.29 | 0.33 | 0.43 |
| 5.75 | 1.06 | 1.70 | 1.08 | 0.93 | 0.38 | 0.59 |
| 5.85 | 1.08 | 1.45 | 1.08 | 0.90 | 0.50 | 0.92 |
| 5.95 | 1.05 | 1.09 | 1.03 | 0.68 | 0.51 | 1.05 |

At 450 K:

| r (Å) | F–F | F–Cs | F–Po | Cs–Cs | Cs–Po | Po–Po |
| --- | --- | --- | --- | --- | --- | --- |
| 1.95 | 0 | 0 | 0.37 | 0 | 0 | 0 |
| 2.05 | 0 | 0 | 3.83 | 0 | 0 | 0 |
| 2.15 | 0 | 0 | 8.07 | 0 | 0 | 0 |
| 2.25 | 0 | 0 | 6.30 | 0 | 0 | 0 |
| 2.35 | 0.18 | 0 | 2.55 | 0 | 0 | 0 |
| 2.45 | 0.78 | 0 | 1.18 | 0 | 0 | 0 |
| 2.55 | 2.12 | 0.06 | 1.16 | 0 | 0 | 0 |
| 2.65 | 3.28 | 0.35 | 1.10 | 0 | 0 | 0 |
| 2.75 | 3.34 | 1.42 | 0.89 | 0 | 0 | 0.27 |
| 2.85 | 2.79 | 2.69 | 0.92 | 0 | 0 | 2.37 |
| 2.95 | 2.22 | 3.58 | 0.79 | 0 | 0 | 4.70 |
| 3.05 | 1.76 | 3.82 | 0.82 | 0 | 0 | 3.32 |
| 3.15 | 1.35 | 3.60 | 0.75 | 0 | 0 | 0.87 |
| 3.25 | 1.22 | 2.84 | 0.59 | 0 | 0 | 0.15 |
| 3.35 | 0.82 | 2.19 | 0.48 | 0 | 0 | 0.02 |
| 3.45 | 0.75 | 1.65 | 0.55 | 0 | 0.01 | 0 |
| 3.55 | 0.59 | 1.16 | 0.53 | 0 | 0.10 | 0.04 |
| 3.65 | 0.55 | 1.00 | 0.60 | 0.02 | 0.37 | 0.50 |
| 3.75 | 0.47 | 0.68 | 0.59 | 0.02 | 1.07 | 1.40 |
| 3.85 | 0.46 | 0.71 | 0.52 | 0.05 | 2.15 | 0.93 |
| 3.95 | 0.65 | 0.49 | 0.39 | 0.26 | 3.86 | 0.48 |
| 4.05 | 0.86 | 0.46 | 0.41 | 0.54 | 5.01 | 0.32 |
| 4.15 | 1.19 | 0.46 | 0.30 | 0.54 | 5.08 | 0.31 |
| 4.25 | 1.44 | 0.34 | 0.32 | 0.97 | 4.90 | 0.82 |
| 4.35 | 1.21 | 0.34 | 0.38 | 1.05 | 3.35 | 1.17 |
| 4.45 | 0.98 | 0.34 | 0.47 | 1.20 | 2.76 | 2.14 |
| 4.55 | 0.79 | 0.32 | 0.61 | 1.39 | 1.95 | 2.62 |
| 4.65 | 0.67 | 0.33 | 0.78 | 1.50 | 1.27 | 1.99 |
| 4.75 | 0.72 | 0.37 | 0.91 | 1.65 | 0.80 | 1.74 |
| 4.85 | 0.71 | 0.47 | 0.98 | 1.71 | 0.56 | 1.42 |
| 4.95 | 0.77 | 0.65 | 0.97 | 1.69 | 0.45 | 0.95 |
| 5.05 | 0.75 | 0.86 | 1.01 | 1.45 | 0.35 | 0.73 |
| 5.15 | 0.78 | 1.12 | 0.98 | 1.73 | 0.22 | 0.57 |
| 5.25 | 0.82 | 1.40 | 1.00 | 1.87 | 0.25 | 0.31 |
| 5.35 | 0.79 | 1.59 | 1.04 | 1.83 | 0.32 | 0.43 |
| 5.45 | 0.87 | 1.82 | 1.10 | 1.58 | 0.32 | 0.24 |
| 5.55 | 0.91 | 1.90 | 1.07 | 1.40 | 0.38 | 0.44 |
| 5.65 | 0.98 | 1.77 | 1.04 | 1.50 | 0.41 | 0.58 |
| 5.75 | 1.06 | 1.67 | 1.11 | 1.12 | 0.45 | 0.66 |
| 5.85 | 1.02 | 1.41 | 1.06 | 0.83 | 0.50 | 0.98 |
| 5.95 | 1.01 | 1.14 | 1.04 | 0.84 | 0.53 | 0.92 |

At 550 K:

| r (Å) | F–F | F–Cs | F–Po | Cs–Cs | Cs–Po | Po–Po |
| --- | --- | --- | --- | --- | --- | --- |
| 1.95 | 0 | 0 | 0.59 | 0 | 0 | 0 |
| 2.05 | 0 | 0 | 3.75 | 0 | 0 | 0 |
| 2.15 | 0 | 0 | 8.15 | 0 | 0 | 0 |
| 2.25 | 0.01 | 0 | 6.28 | 0 | 0 | 0 |
| 2.35 | 0.23 | 0 | 2.54 | 0 | 0 | 0 |
| 2.45 | 0.87 | 0.01 | 1.35 | 0 | 0 | 0 |
| 2.55 | 2.13 | 0.07 | 1.06 | 0 | 0 | 0 |
| 2.65 | 3.02 | 0.53 | 0.95 | 0 | 0 | 0 |
| 2.75 | 3.25 | 1.55 | 0.93 | 0 | 0 | 0.17 |
| 2.85 | 2.76 | 2.62 | 0.87 | 0 | 0 | 2.38 |
| 2.95 | 2.16 | 3.52 | 0.80 | 0 | 0 | 3.82 |
| 3.05 | 1.84 | 3.46 | 0.77 | 0 | 0 | 3.75 |
| 3.15 | 1.38 | 3.28 | 0.64 | 0 | 0 | 1.36 |
| 3.25 | 1.13 | 2.62 | 0.58 | 0 | 0 | 0.25 |
| 3.35 | 0.98 | 1.92 | 0.63 | 0 | 0 | 0.05 |
| 3.45 | 0.73 | 1.71 | 0.59 | 0 | 0.03 | 0 |
| 3.55 | 0.59 | 1.27 | 0.47 | 0 | 0.11 | 0.06 |
| 3.65 | 0.60 | 1.12 | 0.53 | 0.04 | 0.42 | 0.39 |
| 3.75 | 0.54 | 0.81 | 0.55 | 0.08 | 0.95 | 1.03 |
| 3.85 | 0.61 | 0.64 | 0.57 | 0.16 | 2.00 | 1.09 |
| 3.95 | 0.66 | 0.56 | 0.43 | 0.22 | 3.01 | 0.68 |
| 4.05 | 0.83 | 0.45 | 0.45 | 0.35 | 4.04 | 0.44 |
| 4.15 | 1.23 | 0.39 | 0.33 | 0.63 | 4.44 | 0.50 |
| 4.25 | 1.32 | 0.42 | 0.37 | 0.76 | 4.72 | 0.70 |
| 4.35 | 1.13 | 0.42 | 0.47 | 1.02 | 3.93 | 1.14 |
| 4.45 | 1.02 | 0.37 | 0.44 | 1.12 | 2.93 | 1.57 |
| 4.55 | 0.76 | 0.41 | 0.57 | 1.50 | 2.48 | 2.06 |
| 4.65 | 0.66 | 0.44 | 0.68 | 1.79 | 1.69 | 2.00 |
| 4.75 | 0.67 | 0.45 | 0.78 | 1.99 | 1.02 | 1.85 |
| 4.85 | 0.72 | 0.55 | 0.96 | 1.66 | 0.65 | 1.46 |
| 4.95 | 0.71 | 0.68 | 0.99 | 2.09 | 0.61 | 1.17 |
| 5.05 | 0.74 | 0.85 | 1.00 | 1.76 | 0.50 | 0.92 |
| 5.15 | 0.82 | 1.09 | 0.99 | 1.79 | 0.29 | 0.76 |
| 5.25 | 0.82 | 1.39 | 0.98 | 1.88 | 0.31 | 0.36 |
| 5.35 | 0.83 | 1.48 | 1.05 | 1.58 | 0.32 | 0.41 |
| 5.45 | 0.90 | 1.73 | 1.04 | 1.61 | 0.32 | 0.43 |
| 5.55 | 0.97 | 1.73 | 1.05 | 1.19 | 0.32 | 0.45 |
| 5.65 | 1.01 | 1.72 | 1.00 | 1.28 | 0.36 | 0.53 |
| 5.75 | 0.98 | 1.62 | 1.06 | 1.02 | 0.38 | 0.65 |
| 5.85 | 1.03 | 1.48 | 1.06 | 0.89 | 0.48 | 0.88 |
| 5.95 | 1.00 | 1.20 | 1.05 | 0.80 | 0.58 | 0.86 |

At 625 K:

| r (Å) | F–F | F–Cs | F–Po | Cs–Cs | Cs–Po | Po–Po |
| --- | --- | --- | --- | --- | --- | --- |
| 1.95 | 0 | 0 | 0.66 | 0 | 0 | 0 |
| 2.05 | 0 | 0 | 5.21 | 0 | 0 | 0 |
| 2.15 | 0 | 0 | 8.41 | 0 | 0 | 0 |
| 2.25 | 0.06 | 0 | 5.18 | 0 | 0 | 0 |
| 2.35 | 0.18 | 0 | 2.57 | 0 | 0 | 0 |
| 2.45 | 0.73 | 0.04 | 1.10 | 0 | 0 | 0 |
| 2.55 | 1.71 | 0.14 | 0.86 | 0 | 0 | 0 |
| 2.65 | 2.73 | 0.85 | 0.60 | 0 | 0 | 0 |
| 2.75 | 2.88 | 1.67 | 0.65 | 0 | 0 | 0.39 |
| 2.85 | 2.64 | 2.67 | 0.58 | 0 | 0 | 2.56 |
| 2.95 | 2.28 | 3.27 | 0.51 | 0 | 0 | 4.09 |
| 3.05 | 1.72 | 3.09 | 0.57 | 0 | 0 | 3.50 |
| 3.15 | 1.38 | 2.84 | 0.59 | 0 | 0 | 1.14 |
| 3.25 | 1.21 | 2.32 | 0.50 | 0 | 0 | 0.36 |
| 3.35 | 0.93 | 1.91 | 0.58 | 0 | 0.01 | 0.02 |
| 3.45 | 0.90 | 1.60 | 0.47 | 0 | 0.06 | 0 |
| 3.55 | 0.75 | 1.28 | 0.49 | 0.02 | 0.21 | 0.04 |
| 3.65 | 0.78 | 0.98 | 0.56 | 0.04 | 0.61 | 0.12 |
| 3.75 | 0.63 | 0.93 | 0.59 | 0.19 | 0.97 | 0.27 |
| 3.85 | 0.67 | 0.75 | 0.50 | 0.47 | 1.65 | 0.47 |
| 3.95 | 0.76 | 0.72 | 0.49 | 0.41 | 2.64 | 0.63 |
| 4.05 | 0.89 | 0.62 | 0.59 | 0.70 | 3.23 | 0.98 |
| 4.15 | 1.14 | 0.54 | 0.48 | 1.04 | 3.53 | 0.89 |
| 4.25 | 1.24 | 0.56 | 0.49 | 1.02 | 3.39 | 1.17 |
| 4.35 | 1.09 | 0.62 | 0.58 | 1.30 | 3.25 | 1.30 |
| 4.45 | 0.85 | 0.67 | 0.61 | 1.39 | 2.89 | 1.37 |
| 4.55 | 0.78 | 0.63 | 0.63 | 1.46 | 2.23 | 1.63 |
| 4.65 | 0.68 | 0.63 | 0.73 | 1.63 | 2.24 | 1.46 |
| 4.75 | 0.72 | 0.68 | 0.79 | 1.39 | 1.58 | 1.56 |
| 4.85 | 0.74 | 0.78 | 0.86 | 1.82 | 1.53 | 1.13 |
| 4.95 | 0.69 | 0.87 | 0.84 | 1.75 | 1.26 | 1.09 |
| 5.05 | 0.75 | 0.96 | 0.91 | 1.52 | 0.91 | 0.97 |
| 5.15 | 0.79 | 1.07 | 0.97 | 1.41 | 0.82 | 0.84 |
| 5.25 | 0.87 | 1.16 | 0.91 | 1.35 | 0.63 | 0.81 |
| 5.35 | 0.96 | 1.21 | 1.07 | 1.66 | 0.65 | 0.64 |
| 5.45 | 0.93 | 1.41 | 1.02 | 1.32 | 0.56 | 0.61 |
| 5.55 | 0.91 | 1.45 | 1.07 | 1.16 | 0.45 | 0.64 |
| 5.65 | 0.96 | 1.36 | 1.11 | 1.00 | 0.47 | 0.81 |
| 5.75 | 0.99 | 1.34 | 1.08 | 1.06 | 0.41 | 0.80 |
| 5.85 | 1.04 | 1.37 | 1.14 | 0.86 | 0.50 | 0.77 |
| 5.95 | 1.01 | 1.25 | 1.11 | 0.82 | 0.55 | 0.78 |

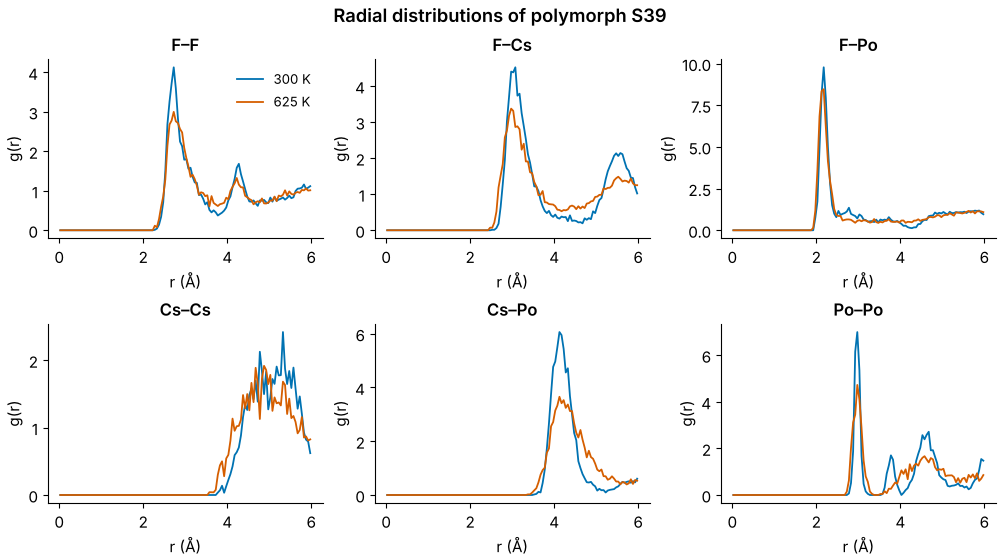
The radial distribution of each pair of elements in polymorph S39, at 300 and 625 K.

The number of neighbours is the integral of 4πr²ρ g(r) out to the minimum after the first peak, on the finer steps. A peak under 0.8 doesn't count, and a pair is left out unless g(r), smoothed, then falls to under 1 and under 0.6 of the peak within the range gathered.

| T (K) | Pair | Peak (Å) | Height | Minimum (Å) | Of the second round the first | Of the first round the second |
| --- | --- | --- | --- | --- | --- | --- |
| 300 | F–F | 2.73 | 4.1 | 3.80 | 5.54 | 5.54 |
| 375 | F–F | 2.73 | 3.7 | 3.75 | 5.48 | 5.48 |
| 450 | F–F | 2.68 | 3.5 | 3.80 | 5.56 | 5.56 |
| 550 | F–F | 2.73 | 3.3 | 3.80 | 5.48 | 5.48 |
| 625 | F–F | 2.73 | 3.0 | 3.80 | 5.36 | 5.36 |
| 300 | F–Cs | 3.08 | 4.5 | 4.60 | 2.98 | 8.93 |
| 375 | F–Cs | 3.03 | 4.0 | 4.60 | 2.97 | 8.90 |
| 450 | F–Cs | 3.08 | 4.0 | 4.60 | 2.98 | 8.95 |
| 550 | F–Cs | 2.98 | 3.6 | 4.45 | 2.80 | 8.41 |
| 625 | F–Cs | 2.98 | 3.4 | 4.20 | 2.57 | 7.72 |
| 300 | F–Po | 2.18 | 9.8 | 3.90 | 2.05 | 6.14 |
| 375 | F–Po | 2.18 | 9.3 | 3.90 | 2.03 | 6.09 |
| 450 | F–Po | 2.18 | 8.5 | 3.90 | 2.01 | 6.04 |
| 550 | F–Po | 2.18 | 8.5 | 3.60 | 1.74 | 5.23 |
| 625 | F–Po | 2.18 | 8.5 | 3.55 | 1.55 | 4.64 |
| 300 | Cs–Po | 4.12 | 6.1 | 5.25 | 6.00 | 6.00 |
| 375 | Cs–Po | 4.12 | 5.9 | 5.15 | 5.93 | 5.93 |
| 450 | Cs–Po | 4.23 | 5.3 | 5.20 | 5.93 | 5.93 |
| 550 | Cs–Po | 4.23 | 4.9 | 5.25 | 5.91 | 5.91 |
| 625 | Cs–Po | 4.12 | 3.7 | 5.70 | 6.60 | 6.60 |
| 300 | Po–Po | 2.98 | 7.0 | 3.40 | 1.00 | 1.00 |
| 375 | Po–Po | 2.98 | 7.0 | 3.40 | 1.00 | 1.00 |
| 450 | Po–Po | 2.93 | 5.0 | 3.45 | 1.00 | 1.00 |
| 550 | Po–Po | 3.03 | 4.1 | 3.45 | 1.00 | 1.00 |
| 625 | Po–Po | 2.98 | 4.7 | 3.45 | 1.00 | 1.00 |

### Vibrational spectra

Each element's spectrum is the power of the Fourier transform of its velocities, in overlapping windows of 4 ps, with the frequencies corrected for the time step. For comparison the 480 harmonic modes of the same box were found at 0 K by finite displacements, up to 15.7 THz, and none is imaginary beyond 0.3i THz. The difference between the two is from expansion and anharmonic motion.

The spectrum of F in 1/THz, smoothed by a Gaussian of σ = 0.15 THz, up to 17.9 THz and without the empty rows:

| THz | Harmonic | 300 K | 375 K | 450 K | 550 K | 625 K |
| --- | --- | --- | --- | --- | --- | --- |
| 0.12 | 0.004 | 0.002 | 0.003 | 0.005 | 0.008 | 0.032 |
| 0.38 | 0.007 | 0.012 | 0.014 | 0.019 | 0.025 | 0.048 |
| 0.62 | 0.019 | 0.033 | 0.030 | 0.037 | 0.042 | 0.061 |
| 0.88 | 0.029 | 0.046 | 0.045 | 0.044 | 0.052 | 0.069 |
| 1.12 | 0.032 | 0.048 | 0.057 | 0.047 | 0.060 | 0.074 |
| 1.38 | 0.037 | 0.052 | 0.061 | 0.052 | 0.066 | 0.077 |
| 1.62 | 0.040 | 0.060 | 0.055 | 0.060 | 0.069 | 0.078 |
| 1.88 | 0.045 | 0.069 | 0.059 | 0.072 | 0.073 | 0.080 |
| 2.12 | 0.051 | 0.083 | 0.075 | 0.086 | 0.081 | 0.086 |
| 2.38 | 0.059 | 0.096 | 0.089 | 0.092 | 0.089 | 0.091 |
| 2.62 | 0.057 | 0.101 | 0.101 | 0.091 | 0.095 | 0.094 |
| 2.88 | 0.109 | 0.106 | 0.109 | 0.093 | 0.100 | 0.096 |
| 3.12 | 0.177 | 0.113 | 0.109 | 0.099 | 0.102 | 0.099 |
| 3.38 | 0.165 | 0.121 | 0.107 | 0.107 | 0.100 | 0.102 |
| 3.62 | 0.161 | 0.118 | 0.109 | 0.109 | 0.097 | 0.104 |
| 3.88 | 0.156 | 0.099 | 0.105 | 0.101 | 0.097 | 0.109 |
| 4.12 | 0.118 | 0.089 | 0.096 | 0.096 | 0.096 | 0.109 |
| 4.38 | 0.076 | 0.087 | 0.086 | 0.095 | 0.096 | 0.101 |
| 4.62 | 0.099 | 0.087 | 0.080 | 0.092 | 0.095 | 0.098 |
| 4.88 | 0.070 | 0.090 | 0.081 | 0.091 | 0.091 | 0.098 |
| 5.12 | 0.061 | 0.085 | 0.087 | 0.096 | 0.095 | 0.095 |
| 5.38 | 0.046 | 0.084 | 0.097 | 0.100 | 0.101 | 0.095 |
| 5.62 | 0.062 | 0.100 | 0.105 | 0.102 | 0.104 | 0.095 |
| 5.88 | 0.160 | 0.117 | 0.109 | 0.114 | 0.106 | 0.094 |
| 6.12 | 0.148 | 0.126 | 0.113 | 0.123 | 0.103 | 0.091 |
| 6.38 | 0.106 | 0.122 | 0.113 | 0.117 | 0.102 | 0.087 |
| 6.62 | 0.110 | 0.101 | 0.105 | 0.104 | 0.096 | 0.084 |
| 6.88 | 0.087 | 0.084 | 0.101 | 0.098 | 0.086 | 0.079 |
| 7.12 | 0.086 | 0.089 | 0.099 | 0.096 | 0.085 | 0.072 |
| 7.38 | 0.108 | 0.092 | 0.091 | 0.093 | 0.087 | 0.068 |
| 7.62 | 0.103 | 0.083 | 0.081 | 0.083 | 0.083 | 0.063 |
| 7.88 | 0.072 | 0.070 | 0.074 | 0.072 | 0.072 | 0.060 |
| 8.12 | 0.030 | 0.061 | 0.069 | 0.065 | 0.065 | 0.056 |
| 8.38 | 0.065 | 0.053 | 0.063 | 0.060 | 0.061 | 0.049 |
| 8.62 | 0.066 | 0.050 | 0.058 | 0.056 | 0.057 | 0.042 |
| 8.88 | 0.080 | 0.053 | 0.057 | 0.054 | 0.056 | 0.039 |
| 9.12 | 0.077 | 0.053 | 0.054 | 0.054 | 0.057 | 0.039 |
| 9.38 | 0.063 | 0.050 | 0.051 | 0.053 | 0.058 | 0.038 |
| 9.62 | 0.036 | 0.052 | 0.055 | 0.056 | 0.057 | 0.037 |
| 9.88 | 0.034 | 0.057 | 0.061 | 0.054 | 0.054 | 0.038 |
| 10.12 | 0.054 | 0.058 | 0.060 | 0.051 | 0.052 | 0.042 |
| 10.38 | 0.036 | 0.053 | 0.056 | 0.053 | 0.052 | 0.044 |
| 10.62 | 0.045 | 0.051 | 0.054 | 0.051 | 0.050 | 0.045 |
| 10.88 | 0.025 | 0.053 | 0.056 | 0.050 | 0.048 | 0.046 |
| 11.12 | 0.059 | 0.049 | 0.053 | 0.052 | 0.048 | 0.048 |
| 11.38 | 0.085 | 0.044 | 0.046 | 0.052 | 0.047 | 0.048 |
| 11.62 | 0.067 | 0.045 | 0.042 | 0.047 | 0.044 | 0.048 |
| 11.88 | 0.051 | 0.043 | 0.037 | 0.043 | 0.041 | 0.048 |
| 12.12 | 0.033 | 0.038 | 0.033 | 0.041 | 0.037 | 0.049 |
| 12.38 | 0.020 | 0.039 | 0.036 | 0.039 | 0.033 | 0.052 |
| 12.62 | 0.041 | 0.040 | 0.035 | 0.035 | 0.031 | 0.051 |
| 12.88 | 0.040 | 0.028 | 0.028 | 0.027 | 0.031 | 0.042 |
| 13.12 | 0.012 | 0.020 | 0.023 | 0.025 | 0.032 | 0.037 |
| 13.38 | 0.001 | 0.028 | 0.026 | 0.029 | 0.035 | 0.038 |
| 13.62 | 0.021 | 0.047 | 0.035 | 0.032 | 0.036 | 0.037 |
| 13.88 | 0.067 | 0.053 | 0.043 | 0.032 | 0.032 | 0.033 |
| 14.12 | 0.057 | 0.040 | 0.039 | 0.030 | 0.028 | 0.031 |
| 14.38 | 0.059 | 0.023 | 0.027 | 0.022 | 0.025 | 0.033 |
| 14.62 | 0.014 | 0.013 | 0.016 | 0.016 | 0.022 | 0.031 |
| 14.88 | 0.000 | 0.009 | 0.012 | 0.016 | 0.021 | 0.026 |
| 15.12 | 0.001 | 0.015 | 0.018 | 0.020 | 0.022 | 0.024 |
| 15.38 | 0.024 | 0.031 | 0.029 | 0.023 | 0.026 | 0.020 |
| 15.62 | 0.063 | 0.034 | 0.028 | 0.018 | 0.024 | 0.016 |
| 15.88 | 0.014 | 0.018 | 0.015 | 0.011 | 0.014 | 0.012 |
| 16.12 | 0.000 | 0.006 | 0.006 | 0.005 | 0.007 | 0.008 |
| 16.38 | 0.000 | 0.003 | 0.003 | 0.003 | 0.004 | 0.006 |
| 16.62 | 0.000 | 0.002 | 0.002 | 0.003 | 0.003 | 0.004 |
| 16.88 | 0.000 | 0.001 | 0.002 | 0.002 | 0.003 | 0.003 |
| 17.12 | 0.000 | 0.001 | 0.001 | 0.002 | 0.002 | 0.003 |
| 17.38 | 0.000 | 0.001 | 0.001 | 0.002 | 0.002 | 0.002 |
| 17.62 | 0.000 | 0.001 | 0.001 | 0.001 | 0.002 | 0.002 |
| 17.88 | 0.000 | 0.001 | 0.001 | 0.001 | 0.002 | 0.001 |

The spectrum of Cs in 1/THz, smoothed by a Gaussian of σ = 0.15 THz, up to 17.9 THz and without the empty rows:

| THz | Harmonic | 300 K | 375 K | 450 K | 550 K | 625 K |
| --- | --- | --- | --- | --- | --- | --- |
| 0.12 | 0.027 | 0.023 | 0.028 | 0.046 | 0.065 | 0.137 |
| 0.38 | 0.078 | 0.121 | 0.120 | 0.172 | 0.213 | 0.259 |
| 0.62 | 0.217 | 0.331 | 0.269 | 0.368 | 0.392 | 0.365 |
| 0.88 | 0.364 | 0.489 | 0.441 | 0.484 | 0.499 | 0.435 |
| 1.12 | 0.475 | 0.505 | 0.541 | 0.472 | 0.496 | 0.466 |
| 1.38 | 0.493 | 0.454 | 0.490 | 0.417 | 0.424 | 0.455 |
| 1.62 | 0.400 | 0.419 | 0.433 | 0.390 | 0.395 | 0.420 |
| 1.88 | 0.446 | 0.430 | 0.433 | 0.405 | 0.377 | 0.368 |
| 2.12 | 0.483 | 0.390 | 0.368 | 0.371 | 0.318 | 0.296 |
| 2.38 | 0.386 | 0.276 | 0.262 | 0.272 | 0.245 | 0.222 |
| 2.62 | 0.189 | 0.173 | 0.188 | 0.180 | 0.167 | 0.153 |
| 2.88 | 0.132 | 0.112 | 0.125 | 0.114 | 0.107 | 0.098 |
| 3.12 | 0.118 | 0.074 | 0.077 | 0.073 | 0.074 | 0.066 |
| 3.38 | 0.060 | 0.051 | 0.052 | 0.052 | 0.050 | 0.045 |
| 3.62 | 0.030 | 0.034 | 0.038 | 0.038 | 0.032 | 0.030 |
| 3.88 | 0.022 | 0.022 | 0.026 | 0.025 | 0.023 | 0.022 |
| 4.12 | 0.013 | 0.015 | 0.017 | 0.017 | 0.017 | 0.018 |
| 4.38 | 0.007 | 0.011 | 0.012 | 0.013 | 0.013 | 0.015 |
| 4.62 | 0.007 | 0.008 | 0.009 | 0.010 | 0.010 | 0.011 |
| 4.88 | 0.004 | 0.007 | 0.007 | 0.008 | 0.008 | 0.009 |
| 5.12 | 0.002 | 0.005 | 0.006 | 0.007 | 0.006 | 0.007 |
| 5.38 | 0.002 | 0.004 | 0.005 | 0.006 | 0.006 | 0.006 |
| 5.62 | 0.002 | 0.004 | 0.005 | 0.005 | 0.005 | 0.005 |
| 5.88 | 0.003 | 0.004 | 0.004 | 0.004 | 0.004 | 0.005 |
| 6.12 | 0.003 | 0.004 | 0.004 | 0.004 | 0.004 | 0.004 |
| 6.38 | 0.002 | 0.003 | 0.004 | 0.004 | 0.004 | 0.004 |
| 6.62 | 0.002 | 0.003 | 0.003 | 0.003 | 0.003 | 0.003 |
| 6.88 | 0.001 | 0.002 | 0.003 | 0.003 | 0.003 | 0.003 |
| 7.12 | 0.001 | 0.002 | 0.002 | 0.002 | 0.002 | 0.002 |
| 7.38 | 0.001 | 0.002 | 0.002 | 0.002 | 0.002 | 0.002 |
| 7.62 | 0.001 | 0.002 | 0.002 | 0.002 | 0.002 | 0.002 |
| 7.88 | 0.001 | 0.001 | 0.002 | 0.002 | 0.002 | 0.002 |
| 8.12 | 0.000 | 0.001 | 0.002 | 0.002 | 0.001 | 0.001 |
| 8.38 | 0.001 | 0.001 | 0.001 | 0.001 | 0.001 | 0.001 |
| 8.62 | 0.001 | 0.001 | 0.001 | 0.001 | 0.001 | 0.001 |
| 8.88 | 0.001 | 0.001 | 0.001 | 0.001 | 0.001 | 0.001 |
| 9.12 | 0.001 | 0.001 | 0.001 | 0.001 | 0.001 | 0.001 |
| 9.38 | 0.000 | 0.001 | 0.001 | 0.001 | 0.001 | 0.001 |
| 9.62 | 0.000 | 0.001 | 0.001 | 0.001 | 0.001 | 0.001 |
| 9.88 | 0.000 | 0.001 | 0.001 | 0.001 | 0.001 | 0.001 |
| 10.12 | 0.000 | 0.000 | 0.001 | 0.001 | 0.001 | 0.000 |
| 10.38 | 0.000 | 0.000 | 0.000 | 0.000 | 0.001 | 0.000 |

The spectrum of Po in 1/THz, smoothed by a Gaussian of σ = 0.15 THz, up to 17.9 THz and without the empty rows:

| THz | Harmonic | 300 K | 375 K | 450 K | 550 K | 625 K |
| --- | --- | --- | --- | --- | --- | --- |
| 0.12 | 0.035 | 0.013 | 0.019 | 0.027 | 0.042 | 0.110 |
| 0.38 | 0.042 | 0.079 | 0.088 | 0.113 | 0.154 | 0.215 |
| 0.62 | 0.144 | 0.219 | 0.221 | 0.251 | 0.291 | 0.334 |
| 0.88 | 0.264 | 0.334 | 0.348 | 0.335 | 0.378 | 0.404 |
| 1.12 | 0.346 | 0.376 | 0.432 | 0.353 | 0.396 | 0.406 |
| 1.38 | 0.415 | 0.381 | 0.427 | 0.352 | 0.353 | 0.337 |
| 1.62 | 0.384 | 0.358 | 0.332 | 0.318 | 0.282 | 0.247 |
| 1.88 | 0.313 | 0.285 | 0.240 | 0.244 | 0.200 | 0.181 |
| 2.12 | 0.222 | 0.186 | 0.171 | 0.171 | 0.141 | 0.141 |
| 2.38 | 0.129 | 0.121 | 0.123 | 0.124 | 0.113 | 0.113 |
| 2.62 | 0.069 | 0.099 | 0.108 | 0.097 | 0.098 | 0.098 |
| 2.88 | 0.082 | 0.106 | 0.100 | 0.090 | 0.088 | 0.103 |
| 3.12 | 0.115 | 0.112 | 0.086 | 0.092 | 0.105 | 0.128 |
| 3.38 | 0.101 | 0.133 | 0.102 | 0.135 | 0.177 | 0.154 |
| 3.62 | 0.107 | 0.192 | 0.177 | 0.241 | 0.240 | 0.156 |
| 3.88 | 0.274 | 0.213 | 0.214 | 0.267 | 0.194 | 0.120 |
| 4.12 | 0.269 | 0.142 | 0.153 | 0.156 | 0.098 | 0.076 |
| 4.38 | 0.111 | 0.058 | 0.069 | 0.060 | 0.044 | 0.048 |
| 4.62 | 0.023 | 0.022 | 0.026 | 0.027 | 0.026 | 0.031 |
| 4.88 | 0.010 | 0.015 | 0.017 | 0.019 | 0.019 | 0.024 |
| 5.12 | 0.005 | 0.013 | 0.015 | 0.015 | 0.018 | 0.019 |
| 5.38 | 0.003 | 0.013 | 0.016 | 0.016 | 0.019 | 0.019 |
| 5.62 | 0.009 | 0.016 | 0.017 | 0.018 | 0.020 | 0.019 |
| 5.88 | 0.021 | 0.019 | 0.017 | 0.021 | 0.019 | 0.017 |
| 6.12 | 0.021 | 0.021 | 0.017 | 0.022 | 0.017 | 0.016 |
| 6.38 | 0.017 | 0.021 | 0.017 | 0.018 | 0.017 | 0.015 |
| 6.62 | 0.016 | 0.017 | 0.015 | 0.015 | 0.017 | 0.014 |
| 6.88 | 0.016 | 0.013 | 0.015 | 0.015 | 0.015 | 0.013 |
| 7.12 | 0.017 | 0.014 | 0.015 | 0.015 | 0.015 | 0.013 |
| 7.38 | 0.018 | 0.015 | 0.014 | 0.016 | 0.014 | 0.013 |
| 7.62 | 0.015 | 0.015 | 0.013 | 0.015 | 0.014 | 0.012 |
| 7.88 | 0.010 | 0.013 | 0.012 | 0.013 | 0.013 | 0.012 |
| 8.12 | 0.004 | 0.012 | 0.013 | 0.012 | 0.013 | 0.013 |
| 8.38 | 0.009 | 0.012 | 0.014 | 0.011 | 0.014 | 0.013 |
| 8.62 | 0.020 | 0.015 | 0.016 | 0.013 | 0.015 | 0.011 |
| 8.88 | 0.027 | 0.017 | 0.020 | 0.015 | 0.017 | 0.011 |
| 9.12 | 0.021 | 0.017 | 0.021 | 0.017 | 0.020 | 0.012 |
| 9.38 | 0.018 | 0.018 | 0.019 | 0.018 | 0.022 | 0.013 |
| 9.62 | 0.013 | 0.021 | 0.021 | 0.019 | 0.021 | 0.014 |
| 9.88 | 0.015 | 0.022 | 0.022 | 0.017 | 0.019 | 0.015 |
| 10.12 | 0.027 | 0.021 | 0.021 | 0.016 | 0.018 | 0.017 |
| 10.38 | 0.014 | 0.017 | 0.018 | 0.017 | 0.017 | 0.018 |
| 10.62 | 0.015 | 0.013 | 0.015 | 0.015 | 0.016 | 0.017 |
| 10.88 | 0.007 | 0.013 | 0.015 | 0.014 | 0.015 | 0.017 |
| 11.12 | 0.011 | 0.015 | 0.016 | 0.015 | 0.016 | 0.018 |
| 11.38 | 0.023 | 0.017 | 0.016 | 0.017 | 0.016 | 0.018 |
| 11.62 | 0.024 | 0.019 | 0.014 | 0.017 | 0.014 | 0.016 |
| 11.88 | 0.021 | 0.018 | 0.012 | 0.014 | 0.011 | 0.015 |
| 12.12 | 0.015 | 0.013 | 0.010 | 0.010 | 0.010 | 0.013 |
| 12.38 | 0.007 | 0.009 | 0.008 | 0.008 | 0.009 | 0.012 |
| 12.62 | 0.007 | 0.008 | 0.007 | 0.006 | 0.007 | 0.011 |
| 12.88 | 0.007 | 0.006 | 0.005 | 0.005 | 0.006 | 0.009 |
| 13.12 | 0.002 | 0.004 | 0.003 | 0.004 | 0.005 | 0.007 |
| 13.38 | 0.000 | 0.003 | 0.003 | 0.003 | 0.004 | 0.006 |
| 13.62 | 0.001 | 0.004 | 0.003 | 0.003 | 0.003 | 0.005 |
| 13.88 | 0.004 | 0.004 | 0.003 | 0.002 | 0.003 | 0.005 |
| 14.12 | 0.003 | 0.003 | 0.002 | 0.002 | 0.002 | 0.004 |
| 14.38 | 0.003 | 0.002 | 0.002 | 0.002 | 0.002 | 0.004 |
| 14.62 | 0.001 | 0.001 | 0.002 | 0.002 | 0.003 | 0.004 |
| 14.88 | 0.000 | 0.002 | 0.002 | 0.003 | 0.003 | 0.004 |
| 15.12 | 0.000 | 0.004 | 0.004 | 0.004 | 0.005 | 0.003 |
| 15.38 | 0.007 | 0.009 | 0.008 | 0.005 | 0.006 | 0.003 |
| 15.62 | 0.018 | 0.010 | 0.007 | 0.004 | 0.006 | 0.003 |
| 15.88 | 0.004 | 0.005 | 0.004 | 0.002 | 0.003 | 0.002 |
| 16.12 | 0.000 | 0.002 | 0.002 | 0.001 | 0.001 | 0.002 |
| 16.38 | 0.000 | 0.001 | 0.001 | 0.001 | 0.001 | 0.001 |
| 16.62 | 0.000 | 0.000 | 0.000 | 0.000 | 0.001 | 0.001 |
| 16.88 | 0.000 | 0.000 | 0.000 | 0.000 | 0.000 | 0.001 |
| 17.12 | 0.000 | 0.000 | 0.000 | 0.000 | 0.000 | 0.001 |

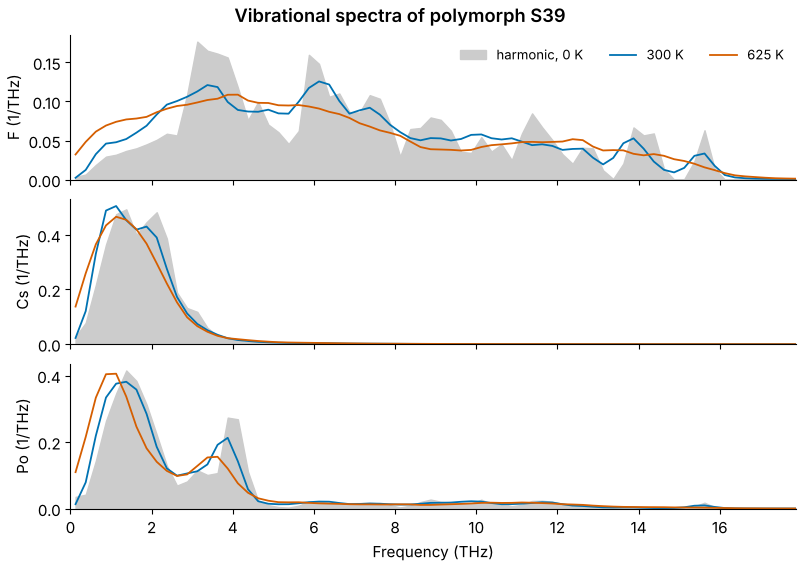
Each element's vibrational spectrum in polymorph S39, from its velocities at 300 and 625 K, over the harmonic spectrum of the same box at 0 K (grey). Each curve has an area of 1.

Each element's mean frequency is the first moment of its spectrum before smoothing, from 0.2 THz to a quarter above the highest harmonic mode. Broad tails count in it, so it can rise while the peaks fall. The table has it in THz, with the error from the scatter between parts of the run, as a root mean square over the temperatures, and its change from the harmonic one.

| Element | Harmonic | 300 K | 375 K | 450 K | 550 K | 625 K |
| --- | --- | --- | --- | --- | --- | --- |
| F | 6.91 | 6.79 ± 0.12 (−1.8%) | 6.80 ± 0.12 (−1.5%) | 6.71 ± 0.12 (−2.8%) | 6.73 ± 0.12 (−2.6%) | 6.57 ± 0.12 (−4.9%) |
| Cs | 1.77 | 1.69 ± 0.01 (−4.8%) | 1.73 ± 0.01 (−2.7%) | 1.68 ± 0.01 (−5.0%) | 1.63 ± 0.01 (−8.3%) | 1.60 ± 0.01 (−9.8%) |
| Po | 3.13 | 3.07 ± 0.05 (−1.6%) | 3.01 ± 0.05 (−3.8%) | 3.02 ± 0.05 (−3.4%) | 2.97 ± 0.05 (−4.9%) | 2.85 ± 0.05 (−8.8%) |

Further known sources of error: the dynamics' short sampling or drift.

## Core-level photoemission of CsPoF3, polymorph S39

A core electron's binding energy is the cost of taking it out, and has two parts. The first is the depth of its level in the ground state, which follows the electrostatic potential at the atom. The second is the energy that the other electrons gain as they screen the hole. The second's change between crystals can outweigh the first's, so both are calculated. What the hole adds to the depth is E(hole) − E(ground) + the level in that supercell + the images' correction, or in a metal less the Fermi level in place of that correction. Softer PAW files move the zero of all levels, so a supercell's level differs from that in the crystal's own cell.

The depths come from the crystal's own cell, in r²SCAN at a cutoff of 500 eV, on the structure that r²SCAN+rVV10 relaxed. They are repeated in LAK, a meta-GGA of another design, for an error bar. A level includes exchange and correlation, and feels the potential over its own shell, so its shifts differ from shell to shell, and from those of the electrostatic potential at the core. The holes are made one at a time in supercells, in the same functional at 450 eV with the atoms held, and with softer PAW files for the atoms that only screen. They are made on sites that are picked to differ in depth and in neighbours, and each other site takes the screening of the one that is most like it in both.

Every energy with a hole holds a constant of that atom's PAW file, so the sums below aren't binding energies, and only their differences between crystals or sites have meaning. Each crystal's energies are counted from its own valence top, or from its Fermi level if it has no gap. A spectrometer counts from the Fermi level, whose place in a gap depends on the sample, so a measurement would shift all of one insulator's lines together, and their spacings are the safer test. Spin–orbit partners, multiplets and satellites aren't calculated.

Polymorph S39 has the space group P1 and 40 atoms in its cell. Taken as metals: Po. Po is taken as a metal, but on this k-mesh has 0.43 eV between its filled and empty levels. Its zero, and any shift between it and another phase, is unsure by about that much, which ± leaves out.

For reference, Cs2PoF6 and Po are relaxed in the same way and put through the same calculation. They made up the lowest mixture of competing phases at 0 K in the learned potential of the structure search. DFT may favour another mixture, so a sample that split could hold other phases, with other spectra.

### CsPoF3, polymorph S39

Within 0.02 Å its space group is P1, and its cell of 40 atoms has these vectors in Å, which fix x, y and z: a₁ = (7.8209, 0.1221, -0.0115); a₂ = (-2.5292, 8.3110, -0.0001); a₃ = (-3.3713, -3.3366, 14.6950). Each atom's number in VASP's tables for this cell (a supercell has its own), its site and its fractional coordinates are:

```
  1 F1    0.51327 0.56607 0.68373
  2 F2    0.54356 0.92643 0.30543
  3 F3    0.72961 0.38128 0.85365
  4 F4    0.40319 0.16531 0.31579
  5 F5    0.16792 0.37170 0.33580
  6 F6    0.89659 0.11408 0.65730
  7 F7    0.64260 0.66298 0.86874
  8 F8    0.79626 0.84852 0.76135
  9 F9    0.41187 0.82622 0.12446
 10 F10   0.33499 0.10280 0.13808
 11 F11   0.03546 0.18256 0.86744
 12 F12   0.02380 0.30590 0.12153
 13 F13   0.65943 0.32162 0.67558
 14 F14   0.55510 0.47725 0.30651
 15 F15   0.51779 0.01713 0.68527
 16 F16   0.27203 0.58434 0.23150
 17 F17   0.16253 0.84875 0.33210
 18 F18   0.90070 0.63606 0.65693
 19 F19   0.65450 0.07205 0.86638
 20 F20   0.00295 0.42508 0.77981
 21 F21   0.02995 0.74579 0.11962
 22 F22   0.41680 0.41909 0.12109
 23 F23   0.03737 0.74556 0.87329
 24 F24   0.06049 0.04797 0.21073
 25 Cs1   0.53291 0.00510 0.49525
 26 Cs2   0.13933 0.52468 0.99623
 27 Cs3   0.75302 0.22934 0.23440
 28 Cs4   0.31043 0.26150 0.75865
 29 Cs5   0.53097 0.47546 0.49544
 30 Cs6   0.92451 0.97382 0.99445
 31 Cs7   0.73429 0.73202 0.21957
 32 Cs8   0.33044 0.77059 0.77036
 33 Po1   0.28319 0.34641 0.22039
 34 Po2   0.78512 0.18158 0.77094
 35 Po3   0.07086 0.11079 0.43686
 36 Po4   0.99552 0.37546 0.55407
 37 Po5   0.27658 0.91541 0.21963
 38 Po6   0.78300 0.60979 0.77094
 39 Po7   0.08184 0.61906 0.43806
 40 Po8   0.98195 0.87005 0.55341
```

| Site | Atoms in the cell | Neighbours (within 1.2 times either atom's nearest, as they are or scaled by covalent radii, with no atom but hydrogen between; a cation among anions lists only those) |
| --- | --- | --- |
| F1 | 1 | 1 Po at 2.13 Å; 1 F at 2.68 Å; 3 Cs at 2.93–3.20 Å |
| F2 | 1 | 1 Po at 2.18 Å; 1 F at 2.60 Å; 3 Cs at 2.91–3.17 Å |
| F3 | 1 | 2 Po at 2.20–2.50 Å; 3 F at 2.60–2.63 Å; 2 Cs at 3.09–3.25 Å |
| F4 | 1 | 2 Po at 2.27–2.53 Å; 4 F at 2.60–2.68 Å; 3 Cs at 3.20–3.36 Å; 1 Po at 3.50 Å |
| F5 | 1 | 1 Po at 2.18 Å; 2 Po at 2.80–2.96 Å; 2 Cs at 3.08–3.13 Å |
| F6 | 1 | 1 Po at 2.20 Å; 2 Po at 2.79–2.99 Å; 2 Cs at 3.07–3.15 Å |
| F7 | 1 | 1 Po at 2.13 Å; 2 Cs at 3.03–3.04 Å; 1 Cs at 3.62 Å |
| F8 | 1 | 1 Po at 2.08 Å; 2 Cs at 3.44–3.56 Å |
| F9 | 1 | 1 Po at 2.17 Å; 1 F at 2.62 Å; 2 Cs at 2.98–3.00 Å |
| F10 | 1 | 2 Po at 2.21–2.49 Å; 3 F at 2.60–2.62 Å; 2 Cs at 3.08–3.26 Å |
| F11 | 1 | 1 Po at 2.18 Å; 1 F at 2.70 Å; 3 Cs at 2.97–3.11 Å |
| F12 | 1 | 1 Po at 2.15 Å; 3 Cs at 3.01–3.04 Å |
| F13 | 1 | 2 Po at 2.27–2.52 Å; 4 F at 2.61–2.68 Å; 3 Cs at 3.21–3.37 Å |
| F14 | 1 | 1 Po at 2.13 Å; 1 F at 2.68 Å; 3 Cs at 2.94–3.19 Å |
| F15 | 1 | 1 Po at 2.18 Å; 1 F at 2.61 Å; 3 Cs at 2.90–3.23 Å |
| F16 | 1 | 1 Po at 2.08 Å; 2 Cs at 3.47–3.54 Å |
| F17 | 1 | 1 Po at 2.20 Å; 2 Po at 2.79–2.95 Å; 2 Cs at 3.19–3.21 Å |
| F18 | 1 | 1 Po at 2.17 Å; 2 Po at 2.79–2.94 Å; 2 Cs at 3.18–3.22 Å |
| F19 | 1 | 1 Po at 2.16 Å; 1 F at 2.63 Å; 2 Cs at 2.95–3.00 Å |
| F20 | 1 | 1 Po at 2.28 Å; 3 F at 2.60–2.70 Å; 1 Po at 2.65 Å; 3 Cs at 3.16–3.41 Å; 1 Po at 3.44 Å |
| F21 | 1 | 1 Po at 2.17 Å; 1 F at 2.72 Å; 3 Cs at 2.94–3.10 Å |
| F22 | 1 | 1 Po at 2.11 Å; 2 Cs at 3.00–3.05 Å |
| F23 | 1 | 1 Po at 2.15 Å; 3 Cs at 2.98–3.05 Å |
| F24 | 1 | 1 Po at 2.28 Å; 3 F at 2.60–2.72 Å; 1 Po at 2.66 Å; 3 Cs at 3.18–3.27 Å; 1 Po at 3.44 Å |
| Cs1 | 1 | 6 F at 2.94–3.37 Å |
| Cs2 | 1 | 9 F at 2.94–3.47 Å |
| Cs3 | 1 | 7 F at 3.03–3.27 Å |
| Cs4 | 1 | 7 F at 3.01–3.23 Å; 1 F at 3.62 Å |
| Cs5 | 1 | 6 F at 2.95–3.33 Å |
| Cs6 | 1 | 9 F at 2.95–3.44 Å |
| Cs7 | 1 | 8 F at 2.91–3.54 Å |
| Cs8 | 1 | 8 F at 2.90–3.56 Å |
| Po1 | 1 | 8 F at 2.08–2.66 Å |
| Po2 | 1 | 7 F at 2.16–2.28 Å |
| Po3 | 1 | 2 F at 2.95–2.96 Å; 2 F at 3.44–3.50 Å |
| Po4 | 1 | 2 F at 2.94–2.99 Å; 1 F at 3.44 Å |
| Po5 | 1 | 7 F at 2.17–2.28 Å |
| Po6 | 1 | 8 F at 2.08–2.65 Å |
| Po7 | 1 | 2 F at 2.79–2.80 Å |
| Po8 | 1 | 2 F at 2.79–2.79 Å |

The ground state in r²SCAN, on a 3×3×2 mesh, where the highest filled level is at 1.9291 and the lowest empty one at 2.6128 eV. Its core levels, by atom, are:

```
       N       E                     dE             d eps       ncg     rms          rms(c)
DAV:   8    -0.858636799595E+03    0.29744E-05   -0.18004E-05  3760   0.366E-02
   1 F= -.85863680E+03 E0= -.85863680E+03  d E =-.309007E-58

the core state eigenenergies are
   1-  1s   -668.2652
   2-  1s   -667.8539
   3-  1s   -668.6011
   4-  1s   -668.2015
   5-  1s   -668.4649
   6-  1s   -668.2693
   7-  1s   -668.1763
   8-  1s   -668.4291
   9-  1s   -667.7261
  10-  1s   -668.6180
  11-  1s   -667.9961
  12-  1s   -668.2523
  13-  1s   -668.1961
  14-  1s   -668.2939
  15-  1s   -667.8702
  16-  1s   -668.4359
  17-  1s   -668.2608
  18-  1s   -668.4636
  19-  1s   -667.7404
  20-  1s   -667.9182
  21-  1s   -667.9747
  22-  1s   -668.1952
  23-  1s   -668.2380
  24-  1s   -667.9328
  25-  1s -35916.5308  2s  -5656.6154  2p  -5080.2517  3s  -1182.4914  3p   -995.8423
       3d   -722.2086  4s   -222.8615  4p   -162.5903  4d    -74.2937
  26-  1s -35916.1096  2s  -5656.1975  2p  -5079.8335  3s  -1182.0760  3p   -995.4269
       3d   -721.7930  4s   -222.4495  4p   -162.1787  4d    -73.8832
  27-  1s -35916.8366  2s  -5656.9207  2p  -5080.5572  3s  -1182.7936  3p   -996.1446
       3d   -722.5113  4s   -223.1580  4p   -162.8862  4d    -74.5883
  28-  1s -35916.7643  2s  -5656.8485  2p  -5080.4849  3s  -1182.7217  3p   -996.0726
       3d   -722.4393  4s   -223.0866  4p   -162.8148  4d    -74.5171
  29-  1s -35916.6305  2s  -5656.7152  2p  -5080.3515  3s  -1182.5913  3p   -995.9422
       3d   -722.3085  4s   -222.9615  4p   -162.6904  4d    -74.3937
  30-  1s -35916.1178  2s  -5656.2057  2p  -5079.8417  3s  -1182.0840  3p   -995.4350
       3d   -721.8011  4s   -222.4574  4p   -162.1866  4d    -73.8910
  31-  1s -35916.2638  2s  -5656.3501  2p  -5079.9862  3s  -1182.2266  3p   -995.5776
       3d   -721.9438  4s   -222.5972  4p   -162.3260  4d    -74.0297
  32-  1s -35916.3430  2s  -5656.4288  2p  -5080.0650  3s  -1182.3047  3p   -995.6557
       3d   -722.0220  4s   -222.6743  4p   -162.4030  4d    -74.1064
  33-  1s -93468.4530  2s -16912.7167  2p -14432.5436  3s  -4124.2161  3p  -3416.4549
       3d  -2719.3871  4s   -969.8799  4p   -736.9153  4d   -474.1045  4f   -185.7382
       5p   -109.7113
  34-  1s -93468.3977  2s -16912.6599  2p -14432.4872  3s  -4124.1534  3p  -3416.3922
       3d  -2719.3250  4s   -969.8100  4p   -736.8447  4d   -474.0334  4f   -185.6665
       5p   -109.6264
  35-  1s -93465.8551  2s -16910.2120  2p -14430.0351  3s  -4121.7268  3p  -3413.9653
       3d  -2716.9032  4s   -967.3832  4p   -734.4187  4d   -471.6099  4f   -183.2444
       5p   -107.1620
  36-  1s -93465.8478  2s -16910.2046  2p -14430.0278  3s  -4121.7191  3p  -3413.9576
       3d  -2716.8955  4s   -967.3750  4p   -734.4104  4d   -471.6016  4f   -183.2360
       5p   -107.1526
  37-  1s -93468.4101  2s -16912.6718  2p -14432.4991  3s  -4124.1649  3p  -3416.4036
       3d  -2719.3365  4s   -969.8206  4p   -736.8553  4d   -474.0439  4f   -185.6770
       5p   -109.6352
  38-  1s -93468.4407  2s -16912.7041  2p -14432.5310  3s  -4124.2032  3p  -3416.4420
       3d  -2719.3742  4s   -969.8666  4p   -736.9020  4d   -474.0912  4f   -185.7249
       5p   -109.6972
  39-  1s -93465.8917  2s -16910.2464  2p -14430.0696  3s  -4121.7607  3p  -3413.9991
       3d  -2716.9370  4s   -967.4169  4p   -734.4524  4d   -471.6436  4f   -183.2779
       5p   -107.1965
  40-  1s -93465.8970  2s -16910.2518  2p -14430.0750  3s  -4121.7662  3p  -3414.0047
       3d  -2716.9425  4s   -967.4227  4p   -734.4582  4d   -471.6494  4f   -183.2838
       5p   -107.2029
```

The ground state in LAK, on a 3×3×2 mesh, where the highest filled level is at 2.2024 and the lowest empty one at 2.8741 eV. Its core levels, by atom, are:

```
       N       E                     dE             d eps       ncg     rms          rms(c)
DAV:  11     0.584931225022E+03    0.24224E-05   -0.20456E-05  3904   0.282E-02
   1 F= 0.58493123E+03 E0= 0.58493123E+03  d E =-.789694E-46

the core state eigenenergies are
   1-  1s   -669.1643
   2-  1s   -668.7425
   3-  1s   -669.4655
   4-  1s   -669.0798
   5-  1s   -669.3306
   6-  1s   -669.1267
   7-  1s   -669.0694
   8-  1s   -669.3615
   9-  1s   -668.6137
  10-  1s   -669.4815
  11-  1s   -668.8908
  12-  1s   -669.1516
  13-  1s   -669.0744
  14-  1s   -669.1949
  15-  1s   -668.7615
  16-  1s   -669.3677
  17-  1s   -669.1149
  18-  1s   -669.3273
  19-  1s   -668.6258
  20-  1s   -668.8054
  21-  1s   -668.8645
  22-  1s   -669.0853
  23-  1s   -669.1340
  24-  1s   -668.8219
  25-  1s -35942.1888  2s  -5671.2079  2p  -5096.0608  3s  -1188.3298  3p  -1001.8954
       3d   -729.0988  4s   -225.8930  4p   -165.5056  4d    -76.7298
  26-  1s -35941.7933  2s  -5670.8147  2p  -5095.6675  3s  -1187.9374  3p  -1001.5030
       3d   -728.7064  4s   -225.5015  4p   -165.1142  4d    -76.3389
  27-  1s -35942.5270  2s  -5671.5447  2p  -5096.3980  3s  -1188.6624  3p  -1002.2280
       3d   -729.4319  4s   -226.2178  4p   -165.8296  4d    -77.0522
  28-  1s -35942.4537  2s  -5671.4716  2p  -5096.3249  3s  -1188.5896  3p  -1002.1552
       3d   -729.3591  4s   -226.1456  4p   -165.7576  4d    -76.9802
  29-  1s -35942.2907  2s  -5671.3099  2p  -5096.1629  3s  -1188.4319  3p  -1001.9975
       3d   -729.2009  4s   -225.9951  4p   -165.6077  4d    -76.8319
  30-  1s -35941.7996  2s  -5670.8210  2p  -5095.6738  3s  -1187.9437  3p  -1001.5093
       3d   -728.7128  4s   -225.5078  4p   -165.1205  4d    -76.3453
  31-  1s -35941.9367  2s  -5670.9565  2p  -5095.8095  3s  -1188.0776  3p  -1001.6432
       3d   -728.8468  4s   -225.6390  4p   -165.2515  4d    -76.4755
  32-  1s -35942.0171  2s  -5671.0365  2p  -5095.8895  3s  -1188.1569  3p  -1001.7225
       3d   -728.9261  4s   -225.7171  4p   -165.3295  4d    -76.5531
  33-  1s -93503.7753  2s -16936.0271  2p -14458.3867  3s  -4134.9836  3p  -3427.8902
       3d  -2732.1869  4s   -975.1112  4p   -742.0811  4d   -479.4093  4f   -190.6189
       5p   -111.7111
  34-  1s -93503.7383  2s -16935.9896  2p -14458.3498  3s  -4134.9390  3p  -3427.8454
       3d  -2732.1430  4s   -975.0572  4p   -742.0264  4d   -479.3541  4f   -190.5627
       5p   -111.6356
  35-  1s -93500.9995  2s -16933.3497  2p -14455.7054  3s  -4132.3154  3p  -3425.2211
       3d  -2729.5243  4s   -972.4334  4p   -739.4033  4d   -476.7334  4f   -187.9431
       5p   -109.0192
  36-  1s -93500.9940  2s -16933.3441  2p -14455.6998  3s  -4132.3094  3p  -3425.2152
       3d  -2729.5184  4s   -972.4270  4p   -739.3969  4d   -476.7270  4f   -187.9366
       5p   -109.0118
  37-  1s -93503.7495  2s -16936.0003  2p -14458.3605  3s  -4134.9492  3p  -3427.8556
       3d  -2732.1533  4s   -975.0666  4p   -742.0357  4d   -479.3633  4f   -190.5719
       5p   -111.6431
  38-  1s -93503.7617  2s -16936.0131  2p -14458.3728  3s  -4134.9695  3p  -3427.8761
       3d  -2732.1728  4s   -975.0968  4p   -742.0666  4d   -479.3948  4f   -190.6043
       5p   -111.6960
  39-  1s -93501.0361  2s -16933.3839  2p -14455.7397  3s  -4132.3493  3p  -3425.2551
       3d  -2729.5581  4s   -972.4673  4p   -739.4372  4d   -476.7673  4f   -187.9770
       5p   -109.0535
  40-  1s -93501.0399  2s -16933.3879  2p -14455.7437  3s  -4132.3535  3p  -3425.2593
       3d  -2729.5623  4s   -972.4719  4p   -739.4418  4d   -476.7719  4f   -187.9816
       5p   -109.0589
```

A level's depth is the highest filled level less its own energy:

| Site | Shell | Depth in r²SCAN (eV) | Depth in LAK (eV) |
| --- | --- | --- | --- |
| F1 | 1s | 670.194 | 671.367 |
| F2 | 1s | 669.783 | 670.945 |
| F3 | 1s | 670.530 | 671.668 |
| F4 | 1s | 670.131 | 671.282 |
| F5 | 1s | 670.394 | 671.533 |
| F6 | 1s | 670.198 | 671.329 |
| F7 | 1s | 670.105 | 671.272 |
| F8 | 1s | 670.358 | 671.564 |
| F9 | 1s | 669.655 | 670.816 |
| F10 | 1s | 670.547 | 671.684 |
| F11 | 1s | 669.925 | 671.093 |
| F12 | 1s | 670.181 | 671.354 |
| F13 | 1s | 670.125 | 671.277 |
| F14 | 1s | 670.223 | 671.397 |
| F15 | 1s | 669.799 | 670.964 |
| F16 | 1s | 670.365 | 671.570 |
| F17 | 1s | 670.190 | 671.317 |
| F18 | 1s | 670.393 | 671.530 |
| F19 | 1s | 669.669 | 670.828 |
| F20 | 1s | 669.847 | 671.008 |
| F21 | 1s | 669.904 | 671.067 |
| F22 | 1s | 670.124 | 671.288 |
| F23 | 1s | 670.167 | 671.336 |
| F24 | 1s | 669.862 | 671.024 |
| Cs1 | 3d | 724.138 | 731.301 |
| Cs2 | 3d | 723.722 | 730.909 |
| Cs3 | 3d | 724.440 | 731.634 |
| Cs4 | 3d | 724.368 | 731.562 |
| Cs5 | 3d | 724.238 | 731.403 |
| Cs6 | 3d | 723.730 | 730.915 |
| Cs7 | 3d | 723.873 | 731.049 |
| Cs8 | 3d | 723.951 | 731.129 |
| Po1 | 4f | 187.667 | 192.821 |
| Po2 | 4f | 187.596 | 192.765 |
| Po3 | 4f | 185.174 | 190.145 |
| Po4 | 4f | 185.165 | 190.139 |
| Po5 | 4f | 187.606 | 192.774 |
| Po6 | 4f | 187.654 | 192.807 |
| Po7 | 4f | 185.207 | 190.179 |
| Po8 | 4f | 185.213 | 190.184 |

Its holes are made in a supercell of 80 atoms, in which a hole's images lie at least 10.0 Å away. The electron leaves the cell, whose charge a uniform background cancels.

The charge's images are screened by the electrons' permittivity, which r²SCAN gives, for independent particles and at zero frequency, as:

```
  frequency dependent      REAL DIELECTRIC FUNCTION (independent particle, no local field effects) density-density
     E(ev)        X           Y           Z
  ------------------------------------------------
    0.000000    3.356192    4.014646    3.369725
```

Only the diagonal is shown and used.

With it, Ewald's sum for a point charge in this supercell gives 0.436 eV, which the images have taken off the hole's energy and is added back.

A hole in F2's 1s shell, on a 2×2×2 mesh. The settings with the hole are below, and then the last cycles without it and with it.

```
ENCUT = 450
LREAL = Auto
NBANDS = 300
ISMEAR = 0
SIGMA = 0.03
METAGGA = R2SCAN
ICORELEVEL = 2
CLNT = 1
CLN = 1
CLL = 0
CLZ = 1
NELECT = 576.0

       N       E                     dE             d eps       ncg     rms          rms(c)
DAV:   8    -0.169385990485E+04    0.45128E-03   -0.15795E-03  6840   0.167E-01    0.371E-01
DAV:   9    -0.169385988134E+04    0.23512E-04   -0.39069E-04  5010   0.512E-02
   1 F= -.16938599E+04 E0= -.16938599E+04  d E =-.980663E-12
the core state eigenenergies are
   1-  1s   -667.9791

       N       E                     dE             d eps       ncg     rms          rms(c)
DAV:  56    -0.187194921824E+04   -0.12513E-03   -0.48946E-04  4950   0.630E-02    0.392E-01
DAV:  57    -0.187194920359E+04    0.14649E-04   -0.32482E-04  4080   0.531E-02
   1 F= -.18719492E+04 E0= -.18719492E+04  d E =-.914791E-24
```

VASP's list of core levels for the supercell without the hole has it at -667.9791 eV. So the hole adds (-1871.949) − (-1693.860) + (-667.979) + 0.436 = -845.632 eV to the level's depth.

A hole in F7's 1s shell, on a 2×2×2 mesh. The settings with the hole are below, and then the last cycles without it and with it.

```
ENCUT = 450
LREAL = Auto
NBANDS = 300
ISMEAR = 0
SIGMA = 0.03
METAGGA = R2SCAN
ICORELEVEL = 2
CLNT = 1
CLN = 1
CLL = 0
CLZ = 1
NELECT = 576.0

       N       E                     dE             d eps       ncg     rms          rms(c)
DAV:   8    -0.169386687074E+04    0.27664E-03   -0.92744E-04  6375   0.119E-01    0.995E-02
DAV:   9    -0.169386687859E+04   -0.78431E-05   -0.29507E-04  3930   0.448E-02
   1 F= -.16938669E+04 E0= -.16938669E+04  d E =-.118094E-11
the core state eigenenergies are
   1-  1s   -668.3148

       N       E                     dE             d eps       ncg     rms          rms(c)
DAV:  19    -0.187151136522E+04   -0.40721E-03   -0.89126E-04  5550   0.103E-01    0.521E-01
DAV:  20    -0.187151140551E+04   -0.40291E-04   -0.33962E-04  4650   0.441E-02
   1 F= -.18715114E+04 E0= -.18715114E+04  d E =-.307671E-23
```

VASP's list of core levels for the supercell without the hole has it at -668.3148 eV. So the hole adds (-1871.511) − (-1693.867) + (-668.315) + 0.436 = -845.523 eV to the level's depth.

A hole in F8's 1s shell, on a 2×2×2 mesh. The settings with the hole are below, and then the last cycles without it and with it.

```
ENCUT = 450
LREAL = Auto
NBANDS = 300
ISMEAR = 0
SIGMA = 0.03
METAGGA = R2SCAN
ICORELEVEL = 2
CLNT = 1
CLN = 1
CLL = 0
CLZ = 1
NELECT = 576.0

       N       E                     dE             d eps       ncg     rms          rms(c)
DAV:   7    -0.169386668747E+04    0.35663E-03   -0.19114E-03  6255   0.127E-01    0.137E-01
DAV:   8    -0.169386661036E+04    0.77110E-04   -0.33224E-04  4335   0.567E-02
   1 F= -.16938666E+04 E0= -.16938666E+04  d E =-.978251E-12
the core state eigenenergies are
   1-  1s   -668.5652

       N       E                     dE             d eps       ncg     rms          rms(c)
DAV:  21    -0.187130591906E+04   -0.26030E-03   -0.11376E-03  5190   0.836E-02    0.736E-01
DAV:  22    -0.187130593206E+04   -0.13005E-04   -0.17569E-04  3315   0.551E-02
   1 F= -.18713059E+04 E0= -.18713059E+04  d E =-.277636E-14
```

VASP's list of core levels for the supercell without the hole has it at -668.5652 eV. So the hole adds (-1871.306) − (-1693.867) + (-668.565) + 0.436 = -845.568 eV to the level's depth.

A hole in F9's 1s shell, on a 2×2×2 mesh. The settings with the hole are below, and then the last cycles without it and with it.

```
ENCUT = 450
LREAL = Auto
NBANDS = 300
ISMEAR = 0
SIGMA = 0.03
METAGGA = R2SCAN
ICORELEVEL = 2
CLNT = 1
CLN = 1
CLL = 0
CLZ = 1
NELECT = 576.0

       N       E                     dE             d eps       ncg     rms          rms(c)
DAV:   8    -0.169386589722E+04    0.29919E-03   -0.13613E-03  6210   0.148E-01    0.245E-01
DAV:   9    -0.169386591330E+04   -0.16080E-04   -0.41259E-04  4770   0.524E-02
   1 F= -.16938659E+04 E0= -.16938659E+04  d E =-.144561E-11
the core state eigenenergies are
   1-  1s   -667.8629

       N       E                     dE             d eps       ncg     rms          rms(c)
DAV:   4    -0.187199277792E+04   -0.25545E-06   -0.14650E-06  2760   0.311E-03    0.158E-02
DAV:   5    -0.187199277698E+04    0.93166E-06   -0.26196E-06  2760   0.579E-03
   1 F= -.18719928E+04 E0= -.18719928E+04  d E =-.505587E-25
```

VASP's list of core levels for the supercell without the hole has it at -667.8629 eV. So the hole adds (-1871.993) − (-1693.866) + (-667.863) + 0.436 = -845.553 eV to the level's depth.

A hole in F10's 1s shell, on a 2×2×2 mesh. The settings with the hole are below, and then the last cycles without it and with it.

```
ENCUT = 450
LREAL = Auto
NBANDS = 300
ISMEAR = 0
SIGMA = 0.03
METAGGA = R2SCAN
ICORELEVEL = 2
CLNT = 1
CLN = 1
CLL = 0
CLZ = 1
NELECT = 576.0

       N       E                     dE             d eps       ncg     rms          rms(c)
DAV:   8    -0.169386395536E+04    0.13163E-03   -0.46814E-04  4875   0.736E-02    0.120E-01
DAV:   9    -0.169386394459E+04    0.10769E-04   -0.21984E-04  3270   0.377E-02
   1 F= -.16938639E+04 E0= -.16938639E+04  d E =-.160844E-11
the core state eigenenergies are
   1-  1s   -668.7698

       N       E                     dE             d eps       ncg     rms          rms(c)
DAV:  18    -0.187130386116E+04   -0.30771E-03   -0.73106E-04  5010   0.782E-02    0.245E-01
DAV:  19    -0.187130388040E+04   -0.19243E-04   -0.36178E-04  4380   0.497E-02
   1 F= -.18713039E+04 E0= -.18713039E+04  d E =-.123327E-10
```

VASP's list of core levels for the supercell without the hole has it at -668.7698 eV. So the hole adds (-1871.304) − (-1693.864) + (-668.770) + 0.436 = -845.773 eV to the level's depth.

A hole in F13's 1s shell, on a 2×2×2 mesh. The settings with the hole are below, and then the last cycles without it and with it.

```
ENCUT = 450
LREAL = Auto
NBANDS = 300
ISMEAR = 0
SIGMA = 0.03
METAGGA = R2SCAN
ICORELEVEL = 2
CLNT = 1
CLN = 1
CLL = 0
CLZ = 1
NELECT = 576.0

       N       E                     dE             d eps       ncg     rms          rms(c)
DAV:   7    -0.169385882256E+04    0.23215E-03   -0.18493E-03  5850   0.129E-01    0.191E-01
DAV:   8    -0.169385876552E+04    0.57039E-04   -0.30243E-04  4125   0.598E-02
   1 F= -.16938588E+04 E0= -.16938588E+04  d E =-.151003E-11
the core state eigenenergies are
   1-  1s   -668.3432

       N       E                     dE             d eps       ncg     rms          rms(c)
DAV:  16    -0.187173193261E+04   -0.85526E-04   -0.84840E-04  5430   0.806E-02    0.575E-01
DAV:  17    -0.187173191317E+04    0.19448E-04   -0.57905E-05  2850   0.187E-02
   1 F= -.18717319E+04 E0= -.18717319E+04  d E =-.169455E-27
```

VASP's list of core levels for the supercell without the hole has it at -668.3432 eV. So the hole adds (-1871.732) − (-1693.859) + (-668.343) + 0.436 = -845.780 eV to the level's depth.

A hole in Cs1's 3d shell, on a 2×2×2 mesh. The settings with the hole are below, and then the last cycles without it and with it.

```
ENCUT = 450
LREAL = Auto
NBANDS = 300
ISMEAR = 0
SIGMA = 0.03
METAGGA = R2SCAN
ICORELEVEL = 2
CLNT = 2
CLN = 3
CLL = 2
CLZ = 1
NELECT = 576.0

       N       E                     dE             d eps       ncg     rms          rms(c)
DAV:   8    -0.169557265964E+04    0.11343E-03   -0.16015E-03  4888   0.880E-02    0.186E-01
DAV:   9    -0.169557265337E+04    0.62673E-05   -0.39677E-04  3968   0.612E-02
   1 F= -.16955727E+04 E0= -.16955727E+04  d E =-.660438E-16
the core state eigenenergies are
  49-  1s -35916.3470  2s  -5656.4309  2p  -5080.0673  3s  -1182.3060  3p   -995.6570
       3d   -722.0233  4s   -222.6746  4p   -162.4033  4d    -74.1063

       N       E                     dE             d eps       ncg     rms          rms(c)
DAV:  28    -0.170810017754E+04    0.77402E-03   -0.12611E-03  4576   0.715E-02    0.101E+00
DAV:  29    -0.170810013872E+04    0.38819E-04   -0.11797E-04  2848   0.260E-02
   1 F= -.17081001E+04 E0= -.17081001E+04  d E =-.851295E-16
```

VASP's list of core levels for the supercell without the hole has it at -722.0233 eV. So the hole adds (-1708.100) − (-1695.573) + (-722.023) + 0.436 = -734.115 eV to the level's depth.

A hole in Cs2's 3d shell, on a 2×2×2 mesh. The settings with the hole are below, and then the last cycles without it and with it.

```
ENCUT = 450
LREAL = Auto
NBANDS = 300
ISMEAR = 0
SIGMA = 0.03
METAGGA = R2SCAN
ICORELEVEL = 2
CLNT = 2
CLN = 3
CLL = 2
CLZ = 1
NELECT = 576.0

       N       E                     dE             d eps       ncg     rms          rms(c)
DAV:   8    -0.169557042648E+04    0.13441E-03   -0.10349E-03  4936   0.696E-02    0.148E-01
DAV:   9    -0.169557042067E+04    0.58082E-05   -0.25730E-04  3488   0.486E-02
   1 F= -.16955704E+04 E0= -.16955704E+04  d E =-.148147E-16
the core state eigenenergies are
  49-  1s -35915.9211  2s  -5656.0088  2p  -5079.6448  3s  -1181.8871  3p   -995.2380
       3d   -721.6041  4s   -222.2602  4p   -161.9893  4d    -73.6937

       N       E                     dE             d eps       ncg     rms          rms(c)
DAV:  23    -0.170811338064E+04    0.73979E-03   -0.53353E-03  5200   0.156E-01    0.109E+00
DAV:  24    -0.170811344213E+04   -0.61497E-04   -0.43060E-04  4320   0.615E-02
   1 F= -.17081134E+04 E0= -.17081134E+04  d E =-.839918E-14
```

VASP's list of core levels for the supercell without the hole has it at -721.6041 eV. So the hole adds (-1708.113) − (-1695.570) + (-721.604) + 0.436 = -733.711 eV to the level's depth.

A hole in Cs3's 3d shell, on a 2×2×2 mesh. The settings with the hole are below, and then the last cycles without it and with it.

```
ENCUT = 450
LREAL = Auto
NBANDS = 300
ISMEAR = 0
SIGMA = 0.03
METAGGA = R2SCAN
ICORELEVEL = 2
CLNT = 2
CLN = 3
CLL = 2
CLZ = 1
NELECT = 576.0

       N       E                     dE             d eps       ncg     rms          rms(c)
DAV:   8    -0.169556984551E+04    0.20174E-03   -0.17744E-03  4912   0.918E-02    0.206E-01
DAV:   9    -0.169556983895E+04    0.65627E-05   -0.39136E-04  3976   0.618E-02
   1 F= -.16955698E+04 E0= -.16955698E+04  d E =-.559186E-17
the core state eigenenergies are
  49-  1s -35916.6541  2s  -5656.7374  2p  -5080.3740  3s  -1182.6092  3p   -995.9602
       3d   -722.3269  4s   -222.9717  4p   -162.6998  4d    -74.4014

       N       E                     dE             d eps       ncg     rms          rms(c)
DAV:  25    -0.170757902146E+04    0.82134E-04   -0.11971E-03  4848   0.835E-02    0.316E-01
DAV:  26    -0.170757896937E+04    0.52091E-04   -0.21246E-04  3104   0.425E-02
   1 F= -.17075790E+04 E0= -.17075790E+04  d E =-.270187E-27
```

VASP's list of core levels for the supercell without the hole has it at -722.3269 eV. So the hole adds (-1707.579) − (-1695.570) + (-722.327) + 0.436 = -733.900 eV to the level's depth.

A hole in Cs4's 3d shell, on a 2×2×2 mesh. The settings with the hole are below, and then the last cycles without it and with it.

```
ENCUT = 450
LREAL = Auto
NBANDS = 300
ISMEAR = 0
SIGMA = 0.03
METAGGA = R2SCAN
ICORELEVEL = 2
CLNT = 2
CLN = 3
CLL = 2
CLZ = 1
NELECT = 576.0

       N       E                     dE             d eps       ncg     rms          rms(c)
DAV:   8    -0.169557001039E+04    0.13579E-03   -0.14462E-03  4920   0.822E-02    0.200E-01
DAV:   9    -0.169557002403E+04   -0.13643E-04   -0.39758E-04  3968   0.613E-02
   1 F= -.16955700E+04 E0= -.16955700E+04  d E =-.197756E-15
the core state eigenenergies are
  49-  1s -35916.5820  2s  -5656.6654  2p  -5080.3020  3s  -1182.5377  3p   -995.8886
       3d   -722.2553  4s   -222.9008  4p   -162.6290  4d    -74.3308

       N       E                     dE             d eps       ncg     rms          rms(c)
DAV:  25    -0.170764718531E+04    0.10133E-03   -0.31569E-04  4128   0.480E-02    0.394E-01
DAV:  26    -0.170764720568E+04   -0.20378E-04   -0.11635E-04  2912   0.301E-02
   1 F= -.17076472E+04 E0= -.17076472E+04  d E =-.189917E-20
```

VASP's list of core levels for the supercell without the hole has it at -722.2553 eV. So the hole adds (-1707.647) − (-1695.570) + (-722.255) + 0.436 = -733.896 eV to the level's depth.

A hole in Cs7's 3d shell, on a 2×2×2 mesh. The settings with the hole are below, and then the last cycles without it and with it.

```
ENCUT = 450
LREAL = Auto
NBANDS = 300
ISMEAR = 0
SIGMA = 0.03
METAGGA = R2SCAN
ICORELEVEL = 2
CLNT = 2
CLN = 3
CLL = 2
CLZ = 1
NELECT = 576.0

       N       E                     dE             d eps       ncg     rms          rms(c)
DAV:   8    -0.169557097436E+04    0.13954E-03   -0.11220E-03  4984   0.724E-02    0.170E-01
DAV:   9    -0.169557097434E+04    0.18474E-07   -0.32733E-04  3872   0.553E-02
   1 F= -.16955710E+04 E0= -.16955710E+04  d E =-.683710E-12
the core state eigenenergies are
  49-  1s -35916.0750  2s  -5656.1609  2p  -5079.7972  3s  -1182.0370  3p   -995.3880
       3d   -721.7543  4s   -222.4068  4p   -162.1356  4d    -73.8391

       N       E                     dE             d eps       ncg     rms          rms(c)
DAV:  28    -0.170808570432E+04    0.91381E-04   -0.94920E-04  4800   0.620E-02    0.435E-01
DAV:  29    -0.170808569495E+04    0.93649E-05   -0.29376E-05  2688   0.159E-02
   1 F= -.17080857E+04 E0= -.17080857E+04  d E =-.503247E-20
```

VASP's list of core levels for the supercell without the hole has it at -721.7543 eV. So the hole adds (-1708.086) − (-1695.571) + (-721.754) + 0.436 = -733.833 eV to the level's depth.

A hole in Cs8's 3d shell, on a 2×2×2 mesh. The settings with the hole are below, and then the last cycles without it and with it.

```
ENCUT = 450
LREAL = Auto
NBANDS = 300
ISMEAR = 0
SIGMA = 0.03
METAGGA = R2SCAN
ICORELEVEL = 2
CLNT = 2
CLN = 3
CLL = 2
CLZ = 1
NELECT = 576.0

       N       E                     dE             d eps       ncg     rms          rms(c)
DAV:   8    -0.169557081175E+04    0.15388E-03   -0.15280E-03  4928   0.844E-02    0.164E-01
DAV:   9    -0.169557080335E+04    0.84037E-05   -0.32562E-04  3824   0.561E-02
   1 F= -.16955708E+04 E0= -.16955708E+04  d E =-.296740E-20
the core state eigenenergies are
  49-  1s -35916.1551  2s  -5656.2404  2p  -5079.8767  3s  -1182.1157  3p   -995.4666
       3d   -721.8330  4s   -222.4842  4p   -162.2129  4d    -73.9160

       N       E                     dE             d eps       ncg     rms          rms(c)
DAV:  26    -0.170800802518E+04    0.11013E-03   -0.18288E-04  3032   0.443E-02    0.583E-01
DAV:  27    -0.170800802188E+04    0.33016E-05   -0.22348E-04  3336   0.447E-02
   1 F= -.17080080E+04 E0= -.17080080E+04  d E =-.589716E-21
```

VASP's list of core levels for the supercell without the hole has it at -721.8330 eV. So the hole adds (-1708.008) − (-1695.571) + (-721.833) + 0.436 = -733.834 eV to the level's depth.

A hole in Po1's 4f shell, on a 2×2×2 mesh. The hole pulls an empty level down to the valence top or below it, and the gap, which is negative if an empty level of one spin lies under a filled one of the other, goes from 0.55 to 0.02 eV. Electrons flow into that level, and the charge may spread. The settings with the hole are below, and then the last cycles without it and with it.

```
ENCUT = 450
LREAL = Auto
NBANDS = 306
ISMEAR = 0
SIGMA = 0.03
NELECT = 588.0
METAGGA = R2SCAN
ICORELEVEL = 2
CLNT = 3
CLN = 4
CLL = 3
CLZ = 1

       N       E                     dE             d eps       ncg     rms          rms(c)
DAV:   8    -0.169350053176E+04    0.14707E-03   -0.16733E-03  6248   0.954E-02    0.922E-02
DAV:   9    -0.169350050151E+04    0.30244E-04   -0.52050E-04  4260   0.774E-02
   1 F= -.16935005E+04 E0= -.16935005E+04  d E =-.315766E-32
the core state eigenenergies are
  65-  1s -93468.3583  2s -16912.6258  2p -14432.4525  3s  -4124.1294  3p  -3416.3683
       3d  -2719.3000  4s   -969.7996  4p   -736.8357  4d   -474.0255  4f   -185.6595
       5p   -109.6409

       N       E                     dE             d eps       ncg     rms          rms(c)
DAV:  21    -0.201334913756E+04   -0.23982E-02   -0.28163E-03  4904   0.107E-01    0.204E-01
DAV:  22    -0.201334909137E+04    0.46187E-04   -0.15660E-04  3960   0.420E-02
   1 F= -.20133491E+04 E0= -.20133440E+04  d E =-.100906E-01
```

VASP's list of core levels for the supercell without the hole has it at -185.6595 eV. So the hole adds (-2013.344) − (-1693.501) + (-185.660) + 0.436 = -505.067 eV to the level's depth.

A hole in Po2's 4f shell, on a 2×2×2 mesh. The hole pulls an empty level down to the valence top or below it, and the gap, which is negative if an empty level of one spin lies under a filled one of the other, goes from 0.55 to 0.12 eV. Electrons flow into that level, and the charge may spread. The settings with the hole are below, and then the last cycles without it and with it.

```
ENCUT = 450
LREAL = Auto
NBANDS = 306
ISMEAR = 0
SIGMA = 0.03
NELECT = 588.0
METAGGA = R2SCAN
ICORELEVEL = 2
CLNT = 3
CLN = 4
CLL = 3
CLZ = 1

       N       E                     dE             d eps       ncg     rms          rms(c)
DAV:   8    -0.169351205173E+04    0.13722E-03   -0.12194E-03  5904   0.932E-02    0.893E-02
DAV:   9    -0.169351200899E+04    0.42735E-04   -0.30451E-04  3832   0.600E-02
   1 F= -.16935120E+04 E0= -.16935120E+04  d E =-.154059E-35
the core state eigenenergies are
  65-  1s -93468.3031  2s -16912.5690  2p -14432.3960  3s  -4124.0666  3p  -3416.3054
       3d  -2719.2378  4s   -969.7292  4p   -736.7647  4d   -473.9539  4f   -185.5873
       5p   -109.5550

       N       E                     dE             d eps       ncg     rms          rms(c)
DAV:  29    -0.201358701482E+04    0.16474E-02   -0.10222E-03  4952   0.745E-02    0.139E+00
DAV:  30    -0.201358704103E+04   -0.26211E-04   -0.84536E-05  3164   0.271E-02
   1 F= -.20135870E+04 E0= -.20135805E+04  d E =-.130721E-01
```

VASP's list of core levels for the supercell without the hole has it at -185.5873 eV. So the hole adds (-2013.581) − (-1693.512) + (-185.587) + 0.436 = -505.220 eV to the level's depth.

A hole in Po4's 4f shell, on a 2×2×2 mesh. The hole pulls an empty level down to the valence top or below it, and the gap, which is negative if an empty level of one spin lies under a filled one of the other, goes from 0.55 to 0.05 eV. Electrons flow into that level, and the charge may spread. The settings with the hole are below, and then the last cycles without it and with it.

```
ENCUT = 450
LREAL = Auto
NBANDS = 306
ISMEAR = 0
SIGMA = 0.03
NELECT = 588.0
METAGGA = R2SCAN
ICORELEVEL = 2
CLNT = 3
CLN = 4
CLL = 3
CLZ = 1

       N       E                     dE             d eps       ncg     rms          rms(c)
DAV:   8    -0.169375781117E+04    0.28073E-03   -0.22703E-03  6056   0.106E-01    0.108E-01
DAV:   9    -0.169375775921E+04    0.51959E-04   -0.59186E-04  4400   0.750E-02
   1 F= -.16937578E+04 E0= -.16937578E+04  d E =-.618717E-28
the core state eigenenergies are
  65-  1s -93465.7132  2s -16910.0738  2p -14429.8967  3s  -4121.5925  3p  -3413.8311
       3d  -2716.7686  4s   -967.2549  4p   -734.2910  4d   -471.4828  4f   -183.1175
       5p   -107.0421

       N       E                     dE             d eps       ncg     rms          rms(c)
DAV:  15    -0.201727965172E+04   -0.92800E-03   -0.77303E-03  6176   0.184E-01    0.523E-01
DAV:  16    -0.201727964898E+04    0.27391E-05   -0.62753E-04  5352   0.585E-02
   1 F= -.20172796E+04 E0= -.20172773E+04  d E =-.476127E-02
```

VASP's list of core levels for the supercell without the hole has it at -183.1175 eV. So the hole adds (-2017.277) − (-1693.758) + (-183.118) + 0.436 = -506.201 eV to the level's depth.

A hole in Po7's 4f shell, on a 2×2×2 mesh. The hole pulls an empty level down to the valence top or below it, and the gap, which is negative if an empty level of one spin lies under a filled one of the other, goes from 0.55 to 0.05 eV. Electrons flow into that level, and the charge may spread. The settings with the hole are below, and then the last cycles without it and with it.

```
ENCUT = 450
LREAL = Auto
NBANDS = 306
ISMEAR = 0
SIGMA = 0.03
NELECT = 588.0
METAGGA = R2SCAN
ICORELEVEL = 2
CLNT = 3
CLN = 4
CLL = 3
CLZ = 1

       N       E                     dE             d eps       ncg     rms          rms(c)
DAV:   9    -0.169375324552E+04    0.12033E-03   -0.86347E-04  4836   0.912E-02    0.140E-01
DAV:  10    -0.169375324765E+04   -0.21270E-05   -0.40200E-04  4584   0.561E-02
   1 F= -.16937532E+04 E0= -.16937532E+04  d E =-.413813E-20
the core state eigenenergies are
  65-  1s -93465.7606  2s -16910.1189  2p -14429.9419  3s  -4121.6372  3p  -3413.8758
       3d  -2716.8132  4s   -967.2997  4p   -734.3358  4d   -471.5275  4f   -183.1622
       5p   -107.0883

       N       E                     dE             d eps       ncg     rms          rms(c)
DAV:  15    -0.201722950871E+04   -0.49087E-03   -0.43811E-03  5568   0.140E-01    0.297E-01
DAV:  16    -0.201722953851E+04   -0.29801E-04   -0.72886E-04  5400   0.765E-02
   1 F= -.20172295E+04 E0= -.20172274E+04  d E =-.433171E-02
```

VASP's list of core levels for the supercell without the hole has it at -183.1622 eV. So the hole adds (-2017.227) − (-1693.753) + (-183.162) + 0.436 = -506.200 eV to the level's depth.

A hole in Po8's 4f shell, on a 2×2×2 mesh. The hole pulls an empty level down to the valence top or below it, and the gap, which is negative if an empty level of one spin lies under a filled one of the other, goes from 0.55 to 0.05 eV. Electrons flow into that level, and the charge may spread. The settings with the hole are below, and then the last cycles without it and with it.

```
ENCUT = 450
LREAL = Auto
NBANDS = 306
ISMEAR = 0
SIGMA = 0.03
NELECT = 588.0
METAGGA = R2SCAN
ICORELEVEL = 2
CLNT = 3
CLN = 4
CLL = 3
CLZ = 1

       N       E                     dE             d eps       ncg     rms          rms(c)
DAV:   9    -0.169375265372E+04    0.80235E-04   -0.11558E-03  4896   0.103E-01    0.148E-01
DAV:  10    -0.169375263319E+04    0.20525E-04   -0.41818E-04  4360   0.609E-02
   1 F= -.16937526E+04 E0= -.16937526E+04  d E =-.232332E-28
the core state eigenenergies are
  65-  1s -93465.7661  2s -16910.1246  2p -14429.9475  3s  -4121.6431  3p  -3413.8816
       3d  -2716.8190  4s   -967.3058  4p   -734.3419  4d   -471.5337  4f   -183.1684
       5p   -107.0951

       N       E                     dE             d eps       ncg     rms          rms(c)
DAV:  16    -0.201721699923E+04   -0.43014E-04   -0.19658E-03  5824   0.109E-01    0.521E-01
DAV:  17    -0.201721696861E+04    0.30613E-04   -0.35004E-04  4656   0.583E-02
   1 F= -.20172170E+04 E0= -.20172150E+04  d E =-.388864E-02
```

VASP's list of core levels for the supercell without the hole has it at -183.1684 eV. So the hole adds (-2017.215) − (-1693.753) + (-183.168) + 0.436 = -506.195 eV to the level's depth.

| Site | Depth (eV) | Hole taken from | What it adds (eV) | Sum (eV) |
| --- | --- | --- | --- | --- |
| F1 | 670.194 | F7 | -845.523 | -175.329 |
| F2 | 669.783 | F2 | -845.632 | -175.849 |
| F3 | 670.530 | F8 | -845.568 | -175.038 |
| F4 | 670.131 | F7 | -845.523 | -175.392 |
| F5 | 670.394 | F8 | -845.568 | -175.174 |
| F6 | 670.198 | F8 | -845.568 | -175.370 |
| F7 | 670.105 | F7 | -845.523 | -175.418 |
| F8 | 670.358 | F8 | -845.568 | -175.210 |
| F9 | 669.655 | F9 | -845.553 | -175.898 |
| F10 | 670.547 | F10 | -845.773 | -175.226 |
| F11 | 669.925 | F2 | -845.632 | -175.707 |
| F12 | 670.181 | F7 | -845.523 | -175.342 |
| F13 | 670.125 | F13 | -845.780 | -175.655 |
| F14 | 670.223 | F7 | -845.523 | -175.300 |
| F15 | 669.799 | F2 | -845.632 | -175.833 |
| F16 | 670.365 | F8 | -845.568 | -175.203 |
| F17 | 670.190 | F8 | -845.568 | -175.378 |
| F18 | 670.393 | F8 | -845.568 | -175.176 |
| F19 | 669.669 | F9 | -845.553 | -175.884 |
| F20 | 669.847 | F2 | -845.632 | -175.785 |
| F21 | 669.904 | F2 | -845.632 | -175.728 |
| F22 | 670.124 | F8 | -845.568 | -175.444 |
| F23 | 670.167 | F7 | -845.523 | -175.356 |
| F24 | 669.862 | F2 | -845.632 | -175.770 |
| Cs1 | 724.138 | Cs1 | -734.115 | -9.977 |
| Cs2 | 723.722 | Cs2 | -733.711 | -9.989 |
| Cs3 | 724.440 | Cs3 | -733.900 | -9.459 |
| Cs4 | 724.368 | Cs4 | -733.896 | -9.528 |
| Cs5 | 724.238 | Cs1 | -734.115 | -9.877 |
| Cs6 | 723.730 | Cs2 | -733.711 | -9.981 |
| Cs7 | 723.873 | Cs7 | -733.833 | -9.960 |
| Cs8 | 723.951 | Cs8 | -733.834 | -9.883 |
| Po1 | 187.667 | Po1 | -505.067 | -317.399 |
| Po2 | 187.596 | Po2 | -505.220 | -317.624 |
| Po3 | 185.174 | Po4 | -506.201 | -321.027 |
| Po4 | 185.165 | Po4 | -506.201 | -321.036 |
| Po5 | 187.606 | Po2 | -505.220 | -317.613 |
| Po6 | 187.654 | Po1 | -505.067 | -317.413 |
| Po7 | 185.207 | Po7 | -506.200 | -320.993 |
| Po8 | 185.213 | Po8 | -506.195 | -320.982 |

### Cs2PoF6, a competing phase

Within 0.02 Å its space group is P3m1, and its cell of 9 atoms has these vectors in Å, which fix x, y and z: a₁ = (4.9109, -0.0019, -0.0016); a₂ = (0.0039, 6.4940, 0.0123); a₃ = (0.0062, 3.2378, 5.6334). Each atom's number in VASP's tables for this cell (a supercell has its own), its site and its fractional coordinates are:

```
  1 F1    0.23298 0.31703 0.84402
  2 F1    0.23291 0.83519 0.84418
  3 F1    0.23318 0.83514 0.32563
  4 F2    0.76516 0.67159 0.16678
  5 F2    0.76512 0.15792 0.16702
  6 F2    0.76502 0.15784 0.68082
  7 Cs1   0.70504 0.66317 0.67083
  8 Cs2   0.29092 0.32978 0.33741
  9 Po1   0.99690 0.99592 0.00462
```

| Site | Atoms in the cell | Neighbours (within 1.2 times either atom's nearest, as they are or scaled by covalent radii, with no atom but hydrogen between; a cation among anions lists only those) |
| --- | --- | --- |
| F1 | 3 | 1 Po at 2.15 Å; 4 Cs at 3.03–3.26 Å |
| F2 | 3 | 1 Po at 2.15 Å; 4 Cs at 3.02–3.26 Å |
| Cs1 | 1 | 12 F at 3.02–3.27 Å |
| Cs2 | 1 | 12 F at 3.02–3.27 Å |
| Po1 | 1 | 6 F at 2.15 Å |

The ground state in r²SCAN, on a 5×4×4 mesh, where the highest filled level is at -0.1977 and the lowest empty one at 4.8930 eV. Its core levels, by atom, are:

```
       N       E                     dE             d eps       ncg     rms          rms(c)
DAV:   7    -0.155890343961E+03   -0.51050E-06   -0.64314E-06  4360   0.398E-02
   1 F= -.15589034E+03 E0= -.15589034E+03  d E =-.237546E-78

the core state eigenenergies are
   1-  1s   -667.7223
   2-  1s   -667.7249
   3-  1s   -667.7179
   4-  1s   -667.6945
   5-  1s   -667.6950
   6-  1s   -667.6993
   7-  1s -35915.6067  2s  -5655.6936  2p  -5079.3298  3s  -1181.5699  3p   -994.9208
       3d   -721.2872  4s   -221.9395  4p   -161.6683  4d    -73.3718
   8-  1s -35915.5677  2s  -5655.6548  2p  -5079.2909  3s  -1181.5315  3p   -994.8824
       3d   -721.2487  4s   -221.9018  4p   -161.6306  4d    -73.3343
   9-  1s -93467.7457  2s -16912.0183  2p -14431.8447  3s  -4123.5267  3p  -3415.7657
       3d  -2718.6970  4s   -969.2041  4p   -736.2412  4d   -473.4318  4f   -185.0666
       5p   -109.0716
```

The ground state in LAK, on a 5×4×4 mesh, where the highest filled level is at -0.1805 and the lowest empty one at 5.0265 eV. Its core levels, by atom, are:

```
       N       E                     dE             d eps       ncg     rms          rms(c)
DAV:   9     0.911410197185E+02   -0.89317E-06   -0.11536E-06  2904   0.148E-02
   1 F= 0.91141020E+02 E0= 0.91141020E+02  d E =-.983164E-50

the core state eigenenergies are
   1-  1s   -668.6333
   2-  1s   -668.6359
   3-  1s   -668.6273
   4-  1s   -668.6021
   5-  1s   -668.6036
   6-  1s   -668.6060
   7-  1s -35941.3078  2s  -5670.3270  2p  -5095.1801  3s  -1187.4458  3p  -1001.0114
       3d   -728.2153  4s   -225.0032  4p   -164.6153  4d    -75.8385
   8-  1s -35941.2674  2s  -5670.2868  2p  -5095.1400  3s  -1187.4062  3p  -1000.9718
       3d   -728.1755  4s   -224.9643  4p   -164.5764  4d    -75.7998
   9-  1s -93503.0798  2s -16935.3414  2p -14457.7006  3s  -4134.3048  3p  -3427.2116
       3d  -2731.5076  4s   -974.4429  4p   -741.4145  4d   -478.7440  4f   -189.9542
       5p   -111.0754
```

A level's depth is the highest filled level less its own energy:

| Site | Shell | Depth in r²SCAN (eV) | Depth in LAK (eV) |
| --- | --- | --- | --- |
| F1 | 1s | 667.524 | 668.452 |
| F2 | 1s | 667.499 | 668.423 |
| Cs1 | 3d | 721.089 | 728.035 |
| Cs2 | 3d | 721.051 | 727.995 |
| Po1 | 4f | 184.869 | 189.774 |

Its holes are made in a supercell of 54 atoms, in which a hole's images lie at least 11.2 Å away. The electron leaves the cell, whose charge a uniform background cancels.

The charge's images are screened by the electrons' permittivity, which r²SCAN gives, for independent particles and at zero frequency, as:

```
  frequency dependent      REAL DIELECTRIC FUNCTION (independent particle, no local field effects) density-density
     E(ev)        X           Y           Z
  ------------------------------------------------
    0.000000    2.670078    2.750364    2.750416
```

Only the diagonal is shown and used.

With it, Ewald's sum for a point charge in this supercell gives 0.744 eV, which the images have taken off the hole's energy and is added back.

A hole in F2's 1s shell, on a 2×2×2 mesh. The settings with the hole are below, and then the last cycles without it and with it.

```
ENCUT = 450
LREAL = Auto
NBANDS = 207
ISMEAR = 0
SIGMA = 0.03
METAGGA = R2SCAN
ICORELEVEL = 2
CLNT = 1
CLN = 1
CLL = 0
CLZ = 1
NELECT = 396.0

       N       E                     dE             d eps       ncg     rms          rms(c)
DAV:  10    -0.917096007329E+03    0.10268E-03   -0.92676E-04  4336   0.139E-01    0.214E-01
DAV:  11    -0.917095988483E+03    0.18845E-04   -0.11313E-04  2344   0.383E-02
   1 F= -.91709599E+03 E0= -.91709599E+03  d E =-.271031E-16
the core state eigenenergies are
   1-  1s   -668.3645

       N       E                     dE             d eps       ncg     rms          rms(c)
DAV:  13    -0.109494442556E+04   -0.12473E-04   -0.16351E-03  3576   0.122E-01    0.205E-01
DAV:  14    -0.109494444863E+04   -0.23065E-04   -0.78245E-05  2144   0.350E-02
   1 F= -.10949444E+04 E0= -.10949444E+04  d E =-.598203E-23
```

VASP's list of core levels for the supercell without the hole has it at -668.3645 eV. So the hole adds (-1094.944) − (-917.096) + (-668.365) + 0.744 = -845.469 eV to the level's depth.

A hole in Cs1's 3d shell, on a 2×2×2 mesh. The settings with the hole are below, and then the last cycles without it and with it.

```
ENCUT = 450
LREAL = Auto
NBANDS = 207
ISMEAR = 0
SIGMA = 0.03
METAGGA = R2SCAN
ICORELEVEL = 2
CLNT = 2
CLN = 3
CLL = 2
CLZ = 1
NELECT = 396.0

       N       E                     dE             d eps       ncg     rms          rms(c)
DAV:   8    -0.918800898883E+03    0.14979E-03   -0.55199E-04  3320   0.758E-02    0.490E-01
DAV:   9    -0.918800882877E+03    0.16007E-04   -0.86474E-05  2009   0.280E-02
   1 F= -.91880088E+03 E0= -.91880088E+03  d E =-.215550E-15
the core state eigenenergies are
  37-  1s -35915.9521  2s  -5656.0382  2p  -5079.6744  3s  -1181.9134  3p   -995.2643
       3d   -721.6308  4s   -222.2812  4p   -162.0097  4d    -73.7128

       N       E                     dE             d eps       ncg     rms          rms(c)
DAV:   4    -0.931563196717E+03    0.10845E-04   -0.61361E-06  1952   0.852E-03    0.244E-02
DAV:   5    -0.931563199967E+03   -0.32497E-05   -0.12449E-06  1824   0.251E-03
   1 F= -.93156320E+03 E0= -.93156320E+03  d E =-.180033E-27
```

VASP's list of core levels for the supercell without the hole has it at -721.6308 eV. So the hole adds (-931.563) − (-918.801) + (-721.631) + 0.744 = -733.649 eV to the level's depth.

A hole in Po1's 4f shell, on a 2×2×2 mesh. The settings with the hole are below, and then the last cycles without it and with it.

```
ENCUT = 450
LREAL = Auto
NBANDS = 213
ISMEAR = 0
SIGMA = 0.03
NELECT = 408.0
METAGGA = R2SCAN
ICORELEVEL = 2
CLNT = 3
CLN = 4
CLL = 3
CLZ = 1

       N       E                     dE             d eps       ncg     rms          rms(c)
DAV:   8    -0.916720984452E+03    0.79457E-04   -0.96238E-05  2264   0.519E-02    0.451E-01
DAV:   9    -0.916720983165E+03    0.12865E-05   -0.44922E-04  3411   0.603E-02
   1 F= -.91672098E+03 E0= -.91672098E+03  d E =-.308068E-31
the core state eigenenergies are
  49-  1s -93468.2553  2s -16912.5317  2p -14432.3579  3s  -4124.0443  3p  -3416.2834
       3d  -2719.2142  4s   -969.7280  4p   -736.7658  4d   -473.9569  4f   -185.5920
       5p   -109.6050

       N       E                     dE             d eps       ncg     rms          rms(c)
DAV:  17    -0.123659907239E+04    0.49761E-04   -0.92803E-04  4288   0.111E-01    0.212E-01
DAV:  18    -0.123659903875E+04    0.33631E-04   -0.23319E-04  2708   0.593E-02
   1 F= -.12365990E+04 E0= -.12365990E+04  d E =-.985933E-75
```

VASP's list of core levels for the supercell without the hole has it at -185.5920 eV. So the hole adds (-1236.599) − (-916.721) + (-185.592) + 0.744 = -504.726 eV to the level's depth.

| Site | Depth (eV) | Hole taken from | What it adds (eV) | Sum (eV) |
| --- | --- | --- | --- | --- |
| F1 | 667.524 | F2 | -845.469 | -177.945 |
| F2 | 667.499 | F2 | -845.469 | -177.970 |
| Cs1 | 721.089 | Cs1 | -733.649 | -12.559 |
| Cs2 | 721.051 | Cs1 | -733.649 | -12.598 |
| Po1 | 184.869 | Po1 | -504.726 | -319.857 |

### Po, a competing phase

Within 0.02 Å its space group is P3221, and its cell of 3 atoms has these vectors in Å, which fix x, y and z: a₁ = (3.9575, -2.2825, 0.0081); a₂ = (3.9575, 2.2825, 0.0081); a₃ = (-0.0054, 0.0000, 6.2515). Each atom's number in VASP's tables for this cell (a supercell has its own), its site and its fractional coordinates are:

```
  1 Po1   0.99999 0.71497 0.66688
  2 Po1   0.28503 0.00001 0.33312
  3 Po1   0.71505 0.28495 0.00000
```

| Site | Atoms in the cell | Neighbours (within 1.2 times either atom's nearest, as they are or scaled by covalent radii, with no atom but hydrogen between; a cation among anions lists only those) |
| --- | --- | --- |
| Po1 | 3 | 2 Po at 3.07 Å; 4 Po at 3.53 Å |

The ground state in r²SCAN, on a 8×8×6 mesh, where the Fermi level is at 2.6904, the highest filled level at 2.4662 and the lowest empty one at 2.8953 eV. Its core levels, by atom, are:

```
       N       E                     dE             d eps       ncg     rms          rms(c)
DAV:   8    -0.178107339898E+03   -0.10285E-06   -0.26217E-07  4650   0.160E-02
   1 F= -.17810734E+03 E0= -.17810734E+03  d E =-.902909E-05

the core state eigenenergies are
   1-  1s -93465.5911  2s -16909.9441  2p -14429.7674  3s  -4121.4581  3p  -3413.6966
       3d  -2716.6343  4s   -967.1149  4p   -734.1504  4d   -471.3417  4f   -182.9761
       5p   -106.8976
   2-  1s -93465.5911  2s -16909.9441  2p -14429.7674  3s  -4121.4581  3p  -3413.6966
       3d  -2716.6343  4s   -967.1149  4p   -734.1504  4d   -471.3417  4f   -182.9761
       5p   -106.8976
   3-  1s -93465.5963  2s -16909.9492  2p -14429.7725  3s  -4121.4633  3p  -3413.7018
       3d  -2716.6394  4s   -967.1201  4p   -734.1556  4d   -471.3469  4f   -182.9813
       5p   -106.9030
```

The ground state in LAK, on a 8×8×6 mesh, where the Fermi level is at 3.1427, the highest filled level at 2.9739 and the lowest empty one at 3.2852 eV. Its core levels, by atom, are:

```
       N       E                     dE             d eps       ncg     rms          rms(c)
DAV:   9     0.163352419098E+03    0.54470E-07   -0.93547E-07  4748   0.189E-02
   1 F= 0.16335242E+03 E0= 0.16335246E+03  d E =-.830261E-04

the core state eigenenergies are
   1-  1s -93500.5697  2s -16932.9200  2p -14455.2758  3s  -4131.8853  3p  -3424.7911
       3d  -2729.0942  4s   -972.0038  4p   -738.9740  4d   -476.3043  4f   -187.5138
       5p   -108.5933
   2-  1s -93500.5697  2s -16932.9200  2p -14455.2758  3s  -4131.8853  3p  -3424.7911
       3d  -2729.0942  4s   -972.0038  4p   -738.9740  4d   -476.3043  4f   -187.5138
       5p   -108.5933
   3-  1s -93500.5753  2s -16932.9255  2p -14455.2813  3s  -4131.8908  3p  -3424.7966
       3d  -2729.0997  4s   -972.0094  4p   -738.9795  4d   -476.3098  4f   -187.5194
       5p   -108.5990
```

A level's depth is the Fermi level less its own energy:

| Site | Shell | Depth in r²SCAN (eV) | Depth in LAK (eV) |
| --- | --- | --- | --- |
| Po1 | 4f | 185.668 | 190.658 |

Its holes are made in a supercell of 36 atoms, in which a hole's images lie at least 11.1 Å away. It is taken as a metal, so the electron stays in the cell.

A hole in Po1's 4f shell, on a 3×3×3 mesh. The settings with the hole are below, and then the last cycles without it and with it.

```
ENCUT = 450
LREAL = Auto
NBANDS = 131
ISMEAR = 0
SIGMA = 0.1
NELECT = 229.0
METAGGA = R2SCAN
ICORELEVEL = 2
CLNT = 1
CLN = 4
CLL = 3
CLZ = 1

       N       E                     dE             d eps       ncg     rms          rms(c)
DAV:   5    -0.214175794319E+04   -0.41108E-04   -0.66619E-04  4640   0.691E-02    0.130E-01
DAV:   6    -0.214175796918E+04   -0.25992E-04   -0.62672E-05  2672   0.365E-02
   1 F= -.21417580E+04 E0= -.21417579E+04  d E =-.417317E-04
the core state eigenenergies are
   1-  1s -93462.7364  2s -16907.0935  2p -14426.9166  3s  -4118.6120  3p  -3410.8506
       3d  -2713.7877  4s   -964.2754  4p   -731.3117  4d   -468.5035  4f   -180.1382
       5p   -104.0683

       N       E                     dE             d eps       ncg     rms          rms(c)
DAV:  25    -0.246316530302E+04   -0.49907E-03   -0.48567E-04  4034   0.534E-02    0.903E-01
DAV:  26    -0.246316531980E+04   -0.16782E-04   -0.14477E-05  2189   0.134E-02
   1 F= -.24631653E+04 E0= -.24631354E+04  d E =-.598193E-01
```

VASP's list of core levels for the supercell without the hole has it at -180.1382 eV, and that run has its Fermi level at 5.5329 eV. So the hole adds (-2463.135) − (-2141.758) + (-180.138) − (5.533) = -507.049 eV to the level's depth.

| Site | Depth (eV) | Hole taken from | What it adds (eV) | Sum (eV) |
| --- | --- | --- | --- | --- |
| Po1 | 185.668 | Po1 | -507.049 | -321.380 |

### Shifts

The mean of F's sums in Cs2PoF6, weighted by atoms, is -177.957 eV. So F1's line lies at -175.329 − (-177.957) = +2.63 eV from it. The column without the hole is the same difference of the depths alone, and the error bar is how much that changes in LAK.

| Element | Reference | Mean of its sums (eV) |
| --- | --- | --- |
| F | Cs2PoF6 | -177.957 |
| Cs | Cs2PoF6 | -12.579 |
| Po | Cs2PoF6 | -319.857 |

| Line | Phase | Site | Atoms | Reference | Shift (eV) | That shell's level, without the hole (eV) | Own hole |
| --- | --- | --- | --- | --- | --- | --- | --- |
| F 1s | S39 | F1 | 1 | Cs2PoF6 | +2.63 ± 0.25 | +2.68 | no |
| F 1s | S39 | F2 | 1 | Cs2PoF6 | +2.11 ± 0.24 | +2.27 | yes |
| F 1s | S39 | F3 | 1 | Cs2PoF6 | +2.92 ± 0.21 | +3.02 | no |
| F 1s | S39 | F4 | 1 | Cs2PoF6 | +2.56 ± 0.23 | +2.62 | no |
| F 1s | S39 | F5 | 1 | Cs2PoF6 | +2.78 ± 0.21 | +2.88 | no |
| F 1s | S39 | F6 | 1 | Cs2PoF6 | +2.59 ± 0.20 | +2.69 | no |
| F 1s | S39 | F7 | 1 | Cs2PoF6 | +2.54 ± 0.24 | +2.59 | yes |
| F 1s | S39 | F8 | 1 | Cs2PoF6 | +2.75 ± 0.28 | +2.85 | yes |
| F 1s | S39 | F9 | 1 | Cs2PoF6 | +2.06 ± 0.23 | +2.14 | yes |
| F 1s | S39 | F10 | 1 | Cs2PoF6 | +2.73 ± 0.21 | +3.04 | yes |
| F 1s | S39 | F11 | 1 | Cs2PoF6 | +2.25 ± 0.24 | +2.41 | no |
| F 1s | S39 | F12 | 1 | Cs2PoF6 | +2.62 ± 0.25 | +2.67 | no |
| F 1s | S39 | F13 | 1 | Cs2PoF6 | +2.30 ± 0.23 | +2.61 | yes |
| F 1s | S39 | F14 | 1 | Cs2PoF6 | +2.66 ± 0.25 | +2.71 | no |
| F 1s | S39 | F15 | 1 | Cs2PoF6 | +2.12 ± 0.24 | +2.29 | no |
| F 1s | S39 | F16 | 1 | Cs2PoF6 | +2.75 ± 0.28 | +2.85 | no |
| F 1s | S39 | F17 | 1 | Cs2PoF6 | +2.58 ± 0.20 | +2.68 | no |
| F 1s | S39 | F18 | 1 | Cs2PoF6 | +2.78 ± 0.21 | +2.88 | no |
| F 1s | S39 | F19 | 1 | Cs2PoF6 | +2.07 ± 0.23 | +2.16 | no |
| F 1s | S39 | F20 | 1 | Cs2PoF6 | +2.17 ± 0.23 | +2.34 | no |
| F 1s | S39 | F21 | 1 | Cs2PoF6 | +2.23 ± 0.24 | +2.39 | no |
| F 1s | S39 | F22 | 1 | Cs2PoF6 | +2.51 ± 0.24 | +2.61 | no |
| F 1s | S39 | F23 | 1 | Cs2PoF6 | +2.60 ± 0.24 | +2.66 | no |
| F 1s | S39 | F24 | 1 | Cs2PoF6 | +2.19 ± 0.24 | +2.35 | no |
| F 1s | Cs2PoF6 | F1 | 3 | Cs2PoF6 | +0.01 ± <0.01 | +0.01 | no |
| F 1s | Cs2PoF6 | F2 | 3 | Cs2PoF6 | -0.01 ± <0.01 | -0.01 | yes |
| Cs 3d | S39 | Cs1 | 1 | Cs2PoF6 | +2.60 ± 0.22 | +3.07 | yes |
| Cs 3d | S39 | Cs2 | 1 | Cs2PoF6 | +2.59 ± 0.24 | +2.65 | yes |
| Cs 3d | S39 | Cs3 | 1 | Cs2PoF6 | +3.12 ± 0.25 | +3.37 | yes |
| Cs 3d | S39 | Cs4 | 1 | Cs2PoF6 | +3.05 ± 0.25 | +3.30 | yes |
| Cs 3d | S39 | Cs5 | 1 | Cs2PoF6 | +2.70 ± 0.22 | +3.17 | no |
| Cs 3d | S39 | Cs6 | 1 | Cs2PoF6 | +2.60 ± 0.24 | +2.66 | no |
| Cs 3d | S39 | Cs7 | 1 | Cs2PoF6 | +2.62 ± 0.23 | +2.80 | yes |
| Cs 3d | S39 | Cs8 | 1 | Cs2PoF6 | +2.70 ± 0.23 | +2.88 | yes |
| Cs 3d | Cs2PoF6 | Cs1 | 1 | Cs2PoF6 | +0.02 ± <0.01 | +0.02 | yes |
| Cs 3d | Cs2PoF6 | Cs2 | 1 | Cs2PoF6 | -0.02 ± <0.01 | -0.02 | no |
| Po 4f | S39 | Po1 | 1 | Cs2PoF6 | +2.46 ± 0.69 | +2.80 | yes |
| Po 4f | S39 | Po2 | 1 | Cs2PoF6 | +2.23 ± 0.70 | +2.73 | yes |
| Po 4f | S39 | Po3 | 1 | Cs2PoF6 | -1.17 ± 0.50 | +0.30 | no |
| Po 4f | S39 | Po4 | 1 | Cs2PoF6 | -1.18 ± 0.51 | +0.30 | yes |
| Po 4f | S39 | Po5 | 1 | Cs2PoF6 | +2.24 ± 0.70 | +2.74 | no |
| Po 4f | S39 | Po6 | 1 | Cs2PoF6 | +2.44 ± 0.68 | +2.79 | no |
| Po 4f | S39 | Po7 | 1 | Cs2PoF6 | -1.14 ± 0.50 | +0.34 | yes |
| Po 4f | S39 | Po8 | 1 | Cs2PoF6 | -1.12 ± 0.50 | +0.34 | yes |
| Po 4f | Po | Po1 | 3 | Cs2PoF6 | -1.52 ± 0.09 | +0.80 | yes |

Where a hole closes the gap in one of two crystals that are compared, that crystal's correction for images is added to the ± of that line's shifts and spacings, and where it does in both, the difference between their corrections is.

The spacing of two elements' lines needs no valence top, and no correction for images while both holes stay compact, so its change from a competing phase is the surer mark. Its error bar is how much the same change, taken from the depths alone, differs in LAK.

| Lines | Phase | Competing phase | Difference of the mean sums (eV) | The same in the competing phase (eV) | Change (eV) |
| --- | --- | --- | --- | --- | --- |
| Cs 3d − F 1s | S39 | Cs2PoF6 | 165.646 | 165.379 | +0.27 ± <0.01 |
| Po 4f − F 1s | S39 | Cs2PoF6 | -143.783 | -141.899 | -1.88 ± 0.51 |
| Po 4f − Cs 3d | S39 | Cs2PoF6 | -309.429 | -307.278 | -2.15 ± 0.51 |

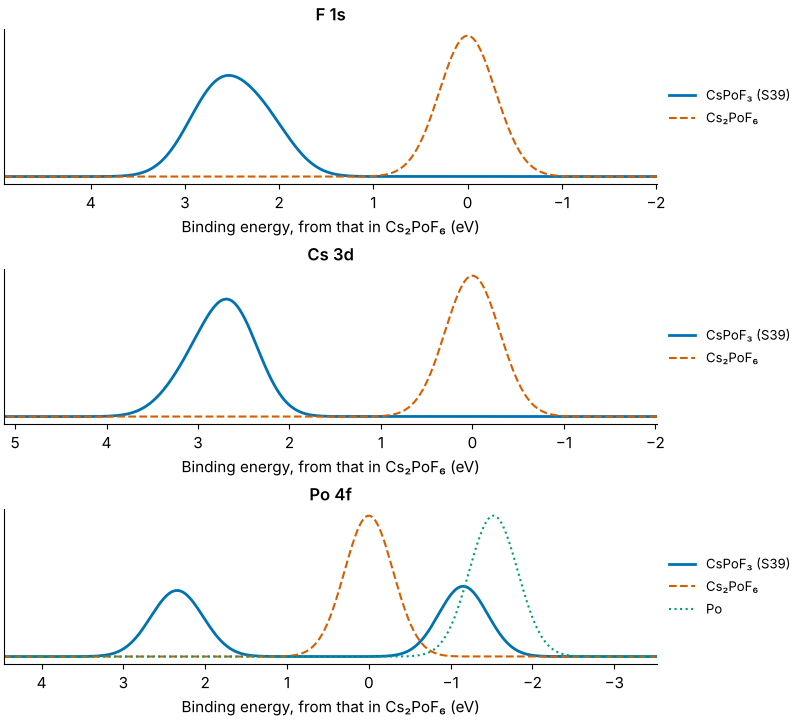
The core-level photoemission lines of CsPoF3 (S39) and of its competing phases, with a core hole, in r²SCAN. Each crystal's energies are counted from its own valence top, or Fermi level if it has no gap, so unless both are metals, an offset between two crystals' lines includes the difference between those zeros. Each panel's zero is the mean line of the phase that its axis names. Lines are drawn 0.7 eV wide, without spin–orbit partners or satellites.

Each is the whole time from the start to the converged result. Like runs can differ several times over from one machine to another.

```
```

Further known sources of error: the form of the fit or interpolation.

## Valence photoemission of CsPoF3, polymorph S39

An X-ray ejects a valence electron from close to a nucleus, where its orbital is much as in the free atom. So the spectrum is the density of filled states, with each element's s, p, d and f parts weighted by that atomic shell's cross-section: I(E) = Σ (σ/s) × D(E), with s the share that is explained below. The weights fall at different rates as the photons harden, so two photon energies tell the orbitals apart.

The states are from r²SCAN, at a cutoff of 500 eV, on the structure that r²SCAN+rVV10 relaxed, and are repeated in LAK, a meta-GGA of another design, for an error bar. Their energies are Kohn–Sham levels, which put localised bands at too small a binding energy. Spin–orbit splitting, satellites, lifetimes and the angle of emission are left out. Spectra are broadened to 0.6 eV at half height.

A cross-section is for a whole electron, while D(E) counts only the part of each state that lies inside the atoms' spheres. So each cross-section is divided by the share of the free atom's orbital that lies inside the same sphere. That is rough where the share is small, as for a cation's empty outer shells.

Nothing bound by more than 34 eV is shown.

Polymorph S39 has the space group P1 and 40 atoms in its cell. Taken as metals: Po.

For reference, Cs2PoF6 and Po are relaxed in the same way and put through the same calculation. They made up the lowest mixture of competing phases at 0 K in the learned potential of the structure search. DFT may favour another mixture, so a sample that split could hold other phases, with other spectra.

The cross-sections are calculated for free atoms in their ground configurations, in the Hartree–Fock–Slater model, without relativity. For each electron of a shell l they are σ = (4π²αω/3)[l R(l − 1)² + (l + 1) R(l + 1)²]/(2l + 1), with R the radial dipole integral to the continuum. Each orbital is given the cross-section of the element's outermost shell of that kind. Where the filled s or p shell beneath is in the valence too, states within 6 eV of that deep band's peak are given the deep shell's cross-section instead. A d or f part with no such shell in the valence is mostly the neighbours' tails, and gets no weight.

| Shell | Level in the free atom (eV) | Barns per electron at 1.5 keV | Barns per electron at 6 keV | Radius set for the sphere (Å) | Share inside it |
| --- | --- | --- | --- | --- | --- |
| F 2s | -35.9 | 1400 | 29.8 | 0.85 | 0.908 |
| F 2p | -17.0 | 126 | 0.679 | 0.85 | 0.846 |
| Cs 6s | -3.6 | 82.7 | 5.76 | 1.45 | 0.0378 |
| Cs 5s | -28.9 | 1290 | 89.7 | 1.45 | 0.938 |
| Cs 6p | -2.4 | 39.5 | 1.93 | 1.45 | 0.0165 |
| Cs 5p | -17.1 | 1140 | 55.5 | 1.45 | 0.856 |
| Po 6s | -16.3 | 754 | 58.8 | 1.4 | 0.744 |
| Po 6p | -8.2 | 527 | 38.9 | 1.4 | 0.525 |
| Po 5d | -44.8 | 4730 | 197 | 1.4 | 0.996 |

### CsPoF3, polymorph S39

In r²SCAN, on a 4×4×2 mesh, the highest filled level is at 1.9952 eV. The settings and the last cycles are below, and then, as a sample of VASP's projections, those of the highest filled band at the first k-point. The atoms are 24 F, 8 Cs, 8 Po, in that order.

```
ENCUT = 500
ISMEAR = 0
SIGMA = 0.03
METAGGA = R2SCAN
LORBIT = 1
RWIGS = 0.85 1.45 1.4

       N       E                     dE             d eps       ncg     rms          rms(c)
DAV:   7    -0.858639328722E+03   -0.14123E-03   -0.46728E-04 12752   0.119E-01    0.788E-02
DAV:   8    -0.858639336998E+03   -0.82765E-05   -0.37759E-05  6720   0.563E-02
   1 F= -.85863934E+03 E0= -.85863934E+03  d E =-.398668E-37

band   192 # energy    1.73425404 # occ.  2.00000000
ion      s     py     pz     px    dxy    dyz    dz2    dxz  x2-y2  fy3x2   fxyz   fyz2    fz3   fxz2   fzx2    fx3    tot
    1  0.000  0.000  0.000  0.000  0.000  0.000  0.000  0.000  0.000  0.000  0.000  0.000  0.000  0.000  0.000  0.000  0.001
    2  0.000  0.000  0.000  0.000  0.000  0.000  0.000  0.000  0.000  0.000  0.000  0.000  0.000  0.000  0.000  0.000  0.001
    3  0.000  0.000  0.000  0.000  0.000  0.000  0.000  0.000  0.000  0.000  0.000  0.000  0.000  0.000  0.000  0.000  0.000
    4  0.000  0.000  0.001  0.000  0.000  0.000  0.000  0.000  0.000  0.000  0.000  0.000  0.000  0.000  0.000  0.000  0.001
    5  0.000  0.000  0.001  0.002  0.000  0.000  0.000  0.000  0.000  0.000  0.000  0.000  0.000  0.000  0.000  0.000  0.003
    6  0.000  0.000  0.001  0.002  0.000  0.000  0.000  0.000  0.000  0.000  0.000  0.000  0.000  0.000  0.000  0.000  0.003
    7  0.000  0.000  0.000  0.000  0.000  0.000  0.000  0.000  0.000  0.000  0.000  0.000  0.000  0.000  0.000  0.000  0.000
    8  0.000  0.000  0.000  0.000  0.000  0.000  0.000  0.000  0.000  0.000  0.000  0.000  0.000  0.000  0.000  0.000  0.000
    9  0.000  0.000  0.000  0.000  0.000  0.000  0.000  0.000  0.000  0.000  0.000  0.000  0.000  0.000  0.000  0.000  0.000
   10  0.000  0.000  0.000  0.000  0.000  0.000  0.000  0.000  0.000  0.000  0.000  0.000  0.000  0.000  0.000  0.000  0.000
   11  0.000  0.000  0.000  0.000  0.000  0.000  0.000  0.000  0.000  0.000  0.000  0.000  0.000  0.000  0.000  0.000  0.000
   12  0.000  0.000  0.000  0.000  0.000  0.000  0.000  0.000  0.000  0.000  0.000  0.000  0.000  0.000  0.000  0.000  0.000
   13  0.000  0.000  0.001  0.000  0.000  0.000  0.000  0.000  0.000  0.000  0.000  0.000  0.000  0.000  0.000  0.000  0.001
   14  0.000  0.000  0.000  0.000  0.000  0.000  0.000  0.000  0.000  0.000  0.000  0.000  0.000  0.000  0.000  0.000  0.000
   15  0.000  0.000  0.000  0.000  0.000  0.000  0.000  0.000  0.000  0.000  0.000  0.000  0.000  0.000  0.000  0.000  0.000
   16  0.000  0.000  0.000  0.000  0.000  0.000  0.000  0.000  0.000  0.000  0.000  0.000  0.000  0.000  0.000  0.000  0.000
   17  0.000  0.000  0.001  0.002  0.000  0.000  0.000  0.000  0.000  0.000  0.000  0.000  0.000  0.000  0.000  0.000  0.003
   18  0.000  0.000  0.001  0.002  0.000  0.000  0.000  0.000  0.000  0.000  0.000  0.000  0.000  0.000  0.000  0.000  0.003
   19  0.000  0.000  0.000  0.000  0.000  0.000  0.000  0.000  0.000  0.000  0.000  0.000  0.000  0.000  0.000  0.000  0.000
   20  0.000  0.000  0.000  0.001  0.000  0.000  0.000  0.000  0.000  0.000  0.000  0.000  0.000  0.000  0.000  0.000  0.001
   21  0.000  0.000  0.000  0.000  0.000  0.000  0.000  0.000  0.000  0.000  0.000  0.000  0.000  0.000  0.000  0.000  0.000
   22  0.000  0.000  0.000  0.000  0.000  0.000  0.000  0.000  0.000  0.000  0.000  0.000  0.000  0.000  0.000  0.000  0.000
   23  0.000  0.000  0.000  0.000  0.000  0.000  0.000  0.000  0.000  0.000  0.000  0.000  0.000  0.000  0.000  0.000  0.000
   24  0.000  0.000  0.000  0.001  0.000  0.000  0.000  0.000  0.000  0.000  0.000  0.000  0.000  0.000  0.000  0.000  0.001
   25  0.003  0.000  0.000  0.000  0.000  0.000  0.002  0.000  0.000  0.000  0.000  0.000  0.000  0.000  0.000  0.000  0.006
   26  0.000  0.000  0.000  0.000  0.000  0.000  0.000  0.000  0.000  0.000  0.000  0.000  0.000  0.000  0.000  0.000  0.000
   27  0.000  0.000  0.001  0.000  0.000  0.000  0.000  0.000  0.000  0.000  0.000  0.000  0.000  0.000  0.000  0.000  0.002
   28  0.000  0.000  0.001  0.000  0.000  0.000  0.000  0.000  0.000  0.000  0.000  0.000  0.000  0.000  0.000  0.000  0.002
   29  0.003  0.000  0.000  0.000  0.000  0.000  0.002  0.000  0.000  0.000  0.000  0.000  0.000  0.000  0.000  0.000  0.006
   30  0.000  0.000  0.000  0.000  0.000  0.000  0.000  0.000  0.000  0.000  0.000  0.000  0.000  0.000  0.000  0.000  0.000
   31  0.000  0.000  0.001  0.000  0.000  0.000  0.000  0.000  0.000  0.000  0.000  0.000  0.000  0.000  0.000  0.000  0.002
   32  0.000  0.000  0.001  0.000  0.000  0.000  0.000  0.000  0.000  0.000  0.000  0.000  0.000  0.000  0.000  0.000  0.002
   33  0.000  0.000  0.000  0.000  0.000  0.000  0.000  0.000  0.000  0.000  0.000  0.000  0.000  0.000  0.000  0.000  0.000
   34  0.000  0.000  0.000  0.000  0.000  0.000  0.000  0.000  0.000  0.000  0.000  0.000  0.000  0.000  0.000  0.000  0.000
   35  0.000  0.005  0.037  0.070  0.000  0.000  0.000  0.000  0.000  0.000  0.000  0.000  0.000  0.000  0.000  0.000  0.113
   36  0.000  0.005  0.037  0.070  0.000  0.000  0.000  0.000  0.000  0.000  0.000  0.000  0.000  0.000  0.000  0.000  0.113
   37  0.000  0.000  0.000  0.000  0.000  0.000  0.000  0.000  0.000  0.000  0.000  0.000  0.000  0.000  0.000  0.000  0.000
   38  0.000  0.000  0.000  0.000  0.000  0.000  0.000  0.000  0.000  0.000  0.000  0.000  0.000  0.000  0.000  0.000  0.000
   39  0.000  0.007  0.034  0.058  0.000  0.000  0.001  0.000  0.000  0.000  0.000  0.000  0.000  0.000  0.000  0.000  0.100
   40  0.000  0.006  0.034  0.058  0.000  0.000  0.001  0.000  0.000  0.000  0.000  0.000  0.000  0.000  0.000  0.000  0.100
tot    0.008  0.025  0.152  0.268  0.001  0.000  0.007  0.001  0.002  0.000  0.000  0.000  0.000  0.000  0.000  0.000  0.465
```

In LAK, on a 4×4×2 mesh, the highest filled level is at 2.2727 eV. The settings and the last cycles are below, and then, as a sample of VASP's projections, those of the highest filled band at the first k-point. The atoms are 24 F, 8 Cs, 8 Po, in that order.

```
ENCUT = 500
ISMEAR = 0
SIGMA = 0.03
METAGGA = LAK
LORBIT = 1
RWIGS = 0.85 1.45 1.4

       N       E                     dE             d eps       ncg     rms          rms(c)
DAV:  10     0.584928980232E+03   -0.77674E-04   -0.52474E-05  6728   0.631E-02    0.186E-02
DAV:  11     0.584929000016E+03    0.19784E-04   -0.29411E-05  6640   0.503E-02
   1 F= 0.58492900E+03 E0= 0.58492900E+03  d E =-.326195E-29

band   192 # energy    1.99700200 # occ.  2.00000000
ion      s     py     pz     px    dxy    dyz    dz2    dxz  x2-y2  fy3x2   fxyz   fyz2    fz3   fxz2   fzx2    fx3    tot
    1  0.000  0.000  0.000  0.000  0.000  0.000  0.000  0.000  0.000  0.000  0.000  0.000  0.000  0.000  0.000  0.000  0.001
    2  0.000  0.000  0.000  0.000  0.000  0.000  0.000  0.000  0.000  0.000  0.000  0.000  0.000  0.000  0.000  0.000  0.001
    3  0.000  0.000  0.000  0.000  0.000  0.000  0.000  0.000  0.000  0.000  0.000  0.000  0.000  0.000  0.000  0.000  0.000
    4  0.000  0.000  0.001  0.000  0.000  0.000  0.000  0.000  0.000  0.000  0.000  0.000  0.000  0.000  0.000  0.000  0.001
    5  0.000  0.000  0.001  0.002  0.000  0.000  0.000  0.000  0.000  0.000  0.000  0.000  0.000  0.000  0.000  0.000  0.003
    6  0.000  0.000  0.001  0.002  0.000  0.000  0.000  0.000  0.000  0.000  0.000  0.000  0.000  0.000  0.000  0.000  0.003
    7  0.000  0.000  0.000  0.000  0.000  0.000  0.000  0.000  0.000  0.000  0.000  0.000  0.000  0.000  0.000  0.000  0.000
    8  0.000  0.000  0.000  0.000  0.000  0.000  0.000  0.000  0.000  0.000  0.000  0.000  0.000  0.000  0.000  0.000  0.000
    9  0.000  0.000  0.000  0.000  0.000  0.000  0.000  0.000  0.000  0.000  0.000  0.000  0.000  0.000  0.000  0.000  0.000
   10  0.000  0.000  0.000  0.000  0.000  0.000  0.000  0.000  0.000  0.000  0.000  0.000  0.000  0.000  0.000  0.000  0.000
   11  0.000  0.000  0.000  0.000  0.000  0.000  0.000  0.000  0.000  0.000  0.000  0.000  0.000  0.000  0.000  0.000  0.000
   12  0.000  0.000  0.000  0.000  0.000  0.000  0.000  0.000  0.000  0.000  0.000  0.000  0.000  0.000  0.000  0.000  0.000
   13  0.000  0.000  0.001  0.000  0.000  0.000  0.000  0.000  0.000  0.000  0.000  0.000  0.000  0.000  0.000  0.000  0.001
   14  0.000  0.000  0.000  0.000  0.000  0.000  0.000  0.000  0.000  0.000  0.000  0.000  0.000  0.000  0.000  0.000  0.000
   15  0.000  0.000  0.000  0.000  0.000  0.000  0.000  0.000  0.000  0.000  0.000  0.000  0.000  0.000  0.000  0.000  0.000
   16  0.000  0.000  0.000  0.000  0.000  0.000  0.000  0.000  0.000  0.000  0.000  0.000  0.000  0.000  0.000  0.000  0.000
   17  0.000  0.000  0.001  0.002  0.000  0.000  0.000  0.000  0.000  0.000  0.000  0.000  0.000  0.000  0.000  0.000  0.003
   18  0.000  0.000  0.001  0.002  0.000  0.000  0.000  0.000  0.000  0.000  0.000  0.000  0.000  0.000  0.000  0.000  0.003
   19  0.000  0.000  0.000  0.000  0.000  0.000  0.000  0.000  0.000  0.000  0.000  0.000  0.000  0.000  0.000  0.000  0.000
   20  0.000  0.000  0.000  0.001  0.000  0.000  0.000  0.000  0.000  0.000  0.000  0.000  0.000  0.000  0.000  0.000  0.001
   21  0.000  0.000  0.000  0.000  0.000  0.000  0.000  0.000  0.000  0.000  0.000  0.000  0.000  0.000  0.000  0.000  0.000
   22  0.000  0.000  0.000  0.000  0.000  0.000  0.000  0.000  0.000  0.000  0.000  0.000  0.000  0.000  0.000  0.000  0.000
   23  0.000  0.000  0.000  0.000  0.000  0.000  0.000  0.000  0.000  0.000  0.000  0.000  0.000  0.000  0.000  0.000  0.000
   24  0.000  0.000  0.000  0.001  0.000  0.000  0.000  0.000  0.000  0.000  0.000  0.000  0.000  0.000  0.000  0.000  0.001
   25  0.003  0.000  0.000  0.000  0.000  0.000  0.002  0.000  0.000  0.000  0.000  0.000  0.000  0.000  0.000  0.000  0.006
   26  0.000  0.000  0.000  0.000  0.000  0.000  0.000  0.000  0.000  0.000  0.000  0.000  0.000  0.000  0.000  0.000  0.000
   27  0.000  0.000  0.001  0.000  0.000  0.000  0.000  0.000  0.000  0.000  0.000  0.000  0.000  0.000  0.000  0.000  0.002
   28  0.000  0.000  0.001  0.000  0.000  0.000  0.000  0.000  0.000  0.000  0.000  0.000  0.000  0.000  0.000  0.000  0.002
   29  0.003  0.000  0.000  0.000  0.000  0.000  0.003  0.000  0.000  0.000  0.000  0.000  0.000  0.000  0.000  0.000  0.006
   30  0.000  0.000  0.000  0.000  0.000  0.000  0.000  0.000  0.000  0.000  0.000  0.000  0.000  0.000  0.000  0.000  0.000
   31  0.000  0.000  0.001  0.000  0.000  0.000  0.000  0.000  0.000  0.000  0.000  0.000  0.000  0.000  0.000  0.000  0.002
   32  0.000  0.000  0.001  0.000  0.000  0.000  0.000  0.000  0.000  0.000  0.000  0.000  0.000  0.000  0.000  0.000  0.002
   33  0.000  0.000  0.000  0.000  0.000  0.000  0.000  0.000  0.000  0.000  0.000  0.000  0.000  0.000  0.000  0.000  0.000
   34  0.000  0.000  0.000  0.000  0.000  0.000  0.000  0.000  0.000  0.000  0.000  0.000  0.000  0.000  0.000  0.000  0.000
   35  0.000  0.005  0.037  0.069  0.000  0.000  0.001  0.000  0.000  0.000  0.000  0.000  0.000  0.000  0.000  0.000  0.112
   36  0.000  0.005  0.036  0.069  0.000  0.000  0.001  0.000  0.000  0.000  0.000  0.000  0.000  0.000  0.000  0.000  0.111
   37  0.000  0.000  0.000  0.000  0.000  0.000  0.000  0.000  0.000  0.000  0.000  0.000  0.000  0.000  0.000  0.000  0.000
   38  0.000  0.000  0.000  0.000  0.000  0.000  0.000  0.000  0.000  0.000  0.000  0.000  0.000  0.000  0.000  0.000  0.000
   39  0.000  0.006  0.033  0.055  0.000  0.000  0.001  0.000  0.000  0.000  0.000  0.000  0.000  0.000  0.000  0.000  0.095
   40  0.000  0.006  0.033  0.055  0.000  0.000  0.001  0.000  0.000  0.000  0.000  0.000  0.000  0.000  0.000  0.000  0.095
tot    0.008  0.025  0.149  0.258  0.001  0.000  0.008  0.001  0.002  0.000  0.000  0.000  0.000  0.000  0.000  0.000  0.453
```

The filled states of r²SCAN, per eV and atom, summed from VASP's projections with a Gaussian of standard deviation 0.15 eV, and the two spectra in barns per eV and atom, are below. Rows with next to no filled states are left out.

| Binding energy (eV) | F s | F p | Cs s | Cs p | Po s | Po p | Po d | Po f | At 1.5 keV | At 6 keV |
| --- | --- | --- | --- | --- | --- | --- | --- | --- | --- | --- |
| -0.2 | 0.000 | 0.000 | 0.000 | 0.000 | 0.000 | 0.003 | 0.000 | 0.000 | 10.5 | 0.744 |
| 0.0 | 0.000 | 0.001 | 0.000 | 0.001 | 0.000 | 0.021 | 0.000 | 0.000 | 25.5 | 1.8 |
| 0.2 | 0.000 | 0.001 | 0.000 | 0.001 | 0.000 | 0.044 | 0.000 | 0.000 | 39.1 | 2.76 |
| 0.4 | 0.000 | 0.001 | 0.000 | 0.001 | 0.000 | 0.043 | 0.000 | 0.000 | 41.3 | 2.91 |
| 0.6 | 0.000 | 0.001 | 0.000 | 0.001 | 0.000 | 0.027 | 0.000 | 0.000 | 34.7 | 2.44 |
| 0.8 | 0.000 | 0.000 | 0.000 | 0.001 | 0.000 | 0.024 | 0.000 | 0.000 | 28.6 | 2.01 |
| 1.0 | 0.000 | 0.000 | 0.000 | 0.001 | 0.000 | 0.024 | 0.000 | 0.000 | 25.2 | 1.77 |
| 1.2 | 0.000 | 0.000 | 0.000 | 0.001 | 0.000 | 0.017 | 0.000 | 0.000 | 23.3 | 1.63 |
| 1.4 | 0.000 | 0.001 | 0.000 | 0.001 | 0.000 | 0.022 | 0.000 | 0.000 | 24.1 | 1.69 |
| 1.6 | 0.000 | 0.001 | 0.000 | 0.000 | 0.000 | 0.018 | 0.000 | 0.000 | 30.7 | 2.14 |
| 1.8 | 0.000 | 0.003 | 0.000 | 0.001 | 0.001 | 0.034 | 0.000 | 0.000 | 49.4 | 3.44 |
| 2.0 | 0.000 | 0.011 | 0.000 | 0.001 | 0.004 | 0.070 | 0.001 | 0.000 | 77.5 | 5.38 |
| 2.2 | 0.000 | 0.018 | 0.000 | 0.002 | 0.005 | 0.088 | 0.001 | 0.000 | 103 | 7.04 |
| 2.4 | 0.000 | 0.030 | 0.000 | 0.003 | 0.006 | 0.097 | 0.002 | 0.000 | 118 | 7.95 |
| 2.6 | 0.000 | 0.068 | 0.000 | 0.002 | 0.013 | 0.094 | 0.002 | 0.000 | 121 | 7.89 |
| 2.8 | 0.000 | 0.108 | 0.000 | 0.002 | 0.022 | 0.066 | 0.002 | 0.000 | 109 | 6.78 |
| 3.0 | 0.000 | 0.103 | 0.000 | 0.001 | 0.022 | 0.028 | 0.001 | 0.000 | 92.1 | 5.43 |
| 3.2 | 0.001 | 0.140 | 0.000 | 0.001 | 0.029 | 0.024 | 0.001 | 0.000 | 88.6 | 4.98 |
| 3.4 | 0.001 | 0.173 | 0.000 | 0.002 | 0.034 | 0.036 | 0.001 | 0.001 | 89.8 | 4.94 |
| 3.6 | 0.001 | 0.124 | 0.000 | 0.002 | 0.022 | 0.034 | 0.001 | 0.000 | 79.3 | 4 |
| 3.8 | 0.000 | 0.126 | 0.000 | 0.003 | 0.005 | 0.009 | 0.000 | 0.000 | 74.7 | 2.55 |
| 4.0 | 0.000 | 0.469 | 0.000 | 0.010 | 0.000 | 0.001 | 0.000 | 0.001 | 106 | 2.06 |
| 4.2 | 0.000 | 0.896 | 0.000 | 0.022 | 0.001 | 0.003 | 0.001 | 0.002 | 164 | 2.76 |
| 4.4 | 0.000 | 1.146 | 0.000 | 0.035 | 0.001 | 0.004 | 0.002 | 0.003 | 219 | 3.89 |
| 4.6 | 0.000 | 1.233 | 0.001 | 0.046 | 0.001 | 0.004 | 0.003 | 0.006 | 255 | 4.94 |
| 4.8 | 0.000 | 1.149 | 0.001 | 0.049 | 0.001 | 0.005 | 0.006 | 0.009 | 277 | 5.84 |
| 5.0 | 0.000 | 1.227 | 0.001 | 0.052 | 0.001 | 0.008 | 0.009 | 0.010 | 289 | 6.56 |
| 5.2 | 0.001 | 1.100 | 0.001 | 0.042 | 0.001 | 0.010 | 0.012 | 0.008 | 288 | 6.96 |
| 5.4 | 0.001 | 0.952 | 0.001 | 0.032 | 0.002 | 0.011 | 0.017 | 0.007 | 271 | 6.94 |
| 5.6 | 0.001 | 0.810 | 0.001 | 0.024 | 0.002 | 0.011 | 0.017 | 0.005 | 236 | 6.33 |
| 5.8 | 0.001 | 0.585 | 0.001 | 0.015 | 0.002 | 0.011 | 0.014 | 0.002 | 178 | 4.93 |
| 6.0 | 0.000 | 0.296 | 0.000 | 0.006 | 0.001 | 0.010 | 0.007 | 0.001 | 106 | 3.04 |
| 6.2 | 0.000 | 0.076 | 0.000 | 0.001 | 0.000 | 0.004 | 0.002 | 0.000 | 47.3 | 1.41 |
| 6.4 | 0.000 | 0.006 | 0.000 | 0.000 | 0.000 | 0.000 | 0.000 | 0.000 | 21.1 | 0.755 |
| 6.6 | 0.000 | 0.015 | 0.000 | 0.001 | 0.000 | 0.004 | 0.000 | 0.000 | 35.5 | 1.61 |
| 6.8 | 0.003 | 0.124 | 0.000 | 0.012 | 0.001 | 0.029 | 0.001 | 0.000 | 89.8 | 4.15 |
| 7.0 | 0.008 | 0.328 | 0.000 | 0.031 | 0.001 | 0.079 | 0.001 | 0.001 | 157 | 7.28 |
| 7.2 | 0.009 | 0.374 | 0.000 | 0.035 | 0.001 | 0.092 | 0.001 | 0.001 | 195 | 9.12 |
| 7.4 | 0.008 | 0.335 | 0.000 | 0.039 | 0.001 | 0.087 | 0.001 | 0.001 | 196 | 9.24 |
| 7.6 | 0.006 | 0.273 | 0.000 | 0.035 | 0.001 | 0.073 | 0.001 | 0.001 | 195 | 9.27 |
| 7.8 | 0.002 | 0.106 | 0.000 | 0.050 | 0.000 | 0.028 | 0.000 | 0.000 | 297 | 14.3 |
| 8.0 | 0.001 | 0.038 | 0.000 | 0.351 | 0.000 | 0.006 | 0.000 | 0.000 | 610 | 29.5 |
| 8.2 | 0.002 | 0.073 | 0.000 | 0.921 | 0.001 | 0.007 | 0.000 | 0.000 | 990 | 48 |
| 8.4 | 0.002 | 0.073 | 0.000 | 0.961 | 0.002 | 0.008 | 0.000 | 0.000 | 1150 | 55.7 |
| 8.6 | 0.001 | 0.051 | 0.000 | 0.775 | 0.002 | 0.006 | 0.000 | 0.000 | 1060 | 51.2 |
| 8.8 | 0.001 | 0.042 | 0.000 | 0.710 | 0.001 | 0.005 | 0.000 | 0.000 | 815 | 39.6 |
| 9.0 | 0.001 | 0.019 | 0.000 | 0.314 | 0.001 | 0.002 | 0.000 | 0.000 | 478 | 23.2 |
| 9.2 | 0.000 | 0.002 | 0.000 | 0.036 | 0.000 | 0.000 | 0.000 | 0.000 | 184 | 8.95 |
| 9.4 | 0.000 | 0.000 | 0.000 | 0.001 | 0.000 | 0.000 | 0.000 | 0.000 | 42.8 | 2.08 |
| 11.4 | 0.000 | 0.000 | 0.000 | 0.000 | 0.002 | 0.000 | 0.000 | 0.000 | 13.4 | 1.04 |
| 11.6 | 0.000 | 0.000 | 0.000 | 0.000 | 0.029 | 0.000 | 0.000 | 0.000 | 35.8 | 2.76 |
| 11.8 | 0.000 | 0.001 | 0.000 | 0.000 | 0.075 | 0.001 | 0.000 | 0.000 | 57.8 | 4.46 |
| 12.0 | 0.000 | 0.001 | 0.000 | 0.000 | 0.066 | 0.001 | 0.000 | 0.000 | 62.4 | 4.82 |
| 12.2 | 0.000 | 0.000 | 0.000 | 0.000 | 0.050 | 0.001 | 0.000 | 0.000 | 52.6 | 4.06 |
| 12.4 | 0.000 | 0.000 | 0.000 | 0.000 | 0.030 | 0.000 | 0.000 | 0.000 | 43.5 | 3.36 |
| 12.6 | 0.000 | 0.000 | 0.000 | 0.000 | 0.049 | 0.001 | 0.000 | 0.000 | 39.3 | 3.03 |
| 12.8 | 0.000 | 0.000 | 0.000 | 0.000 | 0.024 | 0.000 | 0.000 | 0.000 | 34.8 | 2.68 |
| 13.0 | 0.000 | 0.000 | 0.000 | 0.000 | 0.028 | 0.000 | 0.000 | 0.000 | 34.3 | 2.64 |
| 13.2 | 0.000 | 0.000 | 0.000 | 0.000 | 0.046 | 0.001 | 0.000 | 0.000 | 36.2 | 2.78 |
| 13.4 | 0.000 | 0.000 | 0.000 | 0.000 | 0.020 | 0.000 | 0.000 | 0.000 | 39.4 | 2.99 |
| 13.6 | 0.000 | 0.000 | 0.000 | 0.000 | 0.041 | 0.001 | 0.000 | 0.000 | 63 | 4.6 |
| 13.8 | 0.005 | 0.006 | 0.000 | 0.000 | 0.082 | 0.001 | 0.000 | 0.000 | 121 | 8.59 |
| 14.0 | 0.020 | 0.023 | 0.000 | 0.000 | 0.191 | 0.001 | 0.000 | 0.000 | 197 | 13.8 |
| 14.2 | 0.022 | 0.029 | 0.000 | 0.000 | 0.228 | 0.001 | 0.000 | 0.000 | 244 | 17.1 |
| 14.4 | 0.019 | 0.031 | 0.000 | 0.000 | 0.248 | 0.001 | 0.000 | 0.000 | 226 | 16 |
| 14.6 | 0.008 | 0.013 | 0.000 | 0.000 | 0.125 | 0.001 | 0.000 | 0.000 | 146 | 10.4 |
| 14.8 | 0.001 | 0.001 | 0.000 | 0.000 | 0.015 | 0.000 | 0.000 | 0.000 | 59.4 | 4.26 |
| 21.0 | 0.000 | 0.000 | 0.001 | 0.000 | 0.000 | 0.000 | 0.000 | 0.000 | 36.8 | 2.54 |
| 21.2 | 0.000 | 0.000 | 0.038 | 0.000 | 0.000 | 0.000 | 0.000 | 0.000 | 140 | 9.69 |
| 21.4 | 0.001 | 0.000 | 0.248 | 0.000 | 0.000 | 0.000 | 0.000 | 0.000 | 316 | 21.9 |
| 21.6 | 0.002 | 0.000 | 0.413 | 0.000 | 0.000 | 0.000 | 0.000 | 0.000 | 459 | 31.7 |
| 21.8 | 0.002 | 0.000 | 0.351 | 0.000 | 0.000 | 0.000 | 0.000 | 0.000 | 498 | 34.4 |
| 22.0 | 0.002 | 0.000 | 0.384 | 0.000 | 0.000 | 0.000 | 0.000 | 0.000 | 454 | 31.4 |
| 22.2 | 0.001 | 0.000 | 0.269 | 0.000 | 0.000 | 0.000 | 0.000 | 0.000 | 323 | 22.4 |
| 22.4 | 0.000 | 0.000 | 0.055 | 0.000 | 0.000 | 0.000 | 0.000 | 0.000 | 154 | 10.7 |
| 22.6 | 0.000 | 0.000 | 0.002 | 0.000 | 0.000 | 0.000 | 0.000 | 0.000 | 44.7 | 3.09 |
| 23.8 | 0.001 | 0.000 | 0.000 | 0.000 | 0.000 | 0.000 | 0.000 | 0.000 | 45.5 | 1.02 |
| 24.0 | 0.039 | 0.000 | 0.000 | 0.000 | 0.000 | 0.000 | 0.001 | 0.000 | 180 | 4.05 |
| 24.2 | 0.256 | 0.000 | 0.000 | 0.000 | 0.000 | 0.000 | 0.005 | 0.001 | 452 | 10.2 |
| 24.4 | 0.482 | 0.001 | 0.000 | 0.000 | 0.000 | 0.001 | 0.009 | 0.001 | 817 | 18.4 |
| 24.6 | 0.770 | 0.001 | 0.001 | 0.000 | 0.001 | 0.003 | 0.016 | 0.001 | 1170 | 26.4 |
| 24.8 | 0.963 | 0.002 | 0.001 | 0.000 | 0.002 | 0.006 | 0.018 | 0.002 | 1320 | 29.8 |
| 25.0 | 0.741 | 0.001 | 0.001 | 0.000 | 0.003 | 0.007 | 0.007 | 0.002 | 1190 | 26.8 |
| 25.2 | 0.628 | 0.001 | 0.001 | 0.000 | 0.003 | 0.008 | 0.003 | 0.001 | 903 | 20.2 |
| 25.4 | 0.263 | 0.001 | 0.000 | 0.000 | 0.004 | 0.003 | 0.001 | 0.000 | 614 | 13.8 |
| 25.6 | 0.268 | 0.002 | 0.000 | 0.000 | 0.011 | 0.002 | 0.000 | 0.000 | 455 | 10.5 |
| 25.8 | 0.280 | 0.002 | 0.001 | 0.000 | 0.016 | 0.002 | 0.000 | 0.000 | 360 | 8.43 |
| 26.0 | 0.124 | 0.001 | 0.000 | 0.000 | 0.008 | 0.001 | 0.000 | 0.000 | 220 | 5.21 |
| 26.2 | 0.012 | 0.000 | 0.000 | 0.000 | 0.001 | 0.000 | 0.000 | 0.000 | 85.5 | 2.03 |
| 28.8 | 0.000 | 0.000 | 0.000 | 0.000 | 0.000 | 0.000 | 0.012 | 0.000 | 672 | 28 |
| 29.0 | 0.000 | 0.000 | 0.000 | 0.000 | 0.000 | 0.000 | 0.247 | 0.000 | 2260 | 94.2 |
| 29.2 | 0.000 | 0.000 | 0.000 | 0.000 | 0.000 | 0.000 | 1.163 | 0.000 | 4530 | 189 |
| 29.4 | 0.000 | 0.000 | 0.000 | 0.000 | 0.000 | 0.000 | 1.539 | 0.000 | 5730 | 239 |
| 29.6 | 0.000 | 0.000 | 0.000 | 0.000 | 0.000 | 0.000 | 1.139 | 0.000 | 4990 | 208 |
| 29.8 | 0.000 | 0.000 | 0.000 | 0.000 | 0.000 | 0.000 | 0.663 | 0.000 | 3150 | 131 |
| 30.0 | 0.000 | 0.000 | 0.000 | 0.000 | 0.000 | 0.000 | 0.139 | 0.000 | 1380 | 57.7 |
| 30.2 | 0.000 | 0.000 | 0.000 | 0.000 | 0.000 | 0.000 | 0.007 | 0.000 | 390 | 16.2 |
| 31.4 | 0.000 | 0.000 | 0.000 | 0.000 | 0.000 | 0.000 | 0.003 | 0.000 | 558 | 23.2 |
| 31.6 | 0.001 | 0.000 | 0.000 | 0.000 | 0.000 | 0.000 | 0.136 | 0.000 | 2300 | 95.6 |
| 31.8 | 0.005 | 0.001 | 0.000 | 0.000 | 0.000 | 0.000 | 1.196 | 0.000 | 5300 | 221 |
| 32.0 | 0.014 | 0.002 | 0.000 | 0.000 | 0.000 | 0.000 | 2.287 | 0.000 | 6920 | 288 |
| 32.2 | 0.011 | 0.002 | 0.000 | 0.000 | 0.000 | 0.000 | 1.095 | 0.000 | 5160 | 214 |
| 32.4 | 0.002 | 0.000 | 0.000 | 0.000 | 0.000 | 0.000 | 0.146 | 0.000 | 2210 | 91.8 |
| 32.6 | 0.000 | 0.000 | 0.000 | 0.000 | 0.000 | 0.000 | 0.005 | 0.000 | 545 | 22.7 |

The peaks at 1.5 keV are below. A peak's place in LAK is the energy that has the same share of the electrons above it.

| Phase | Binding energy (eV) | In LAK (eV) | Height (b/eV per atom) | Made of |
| --- | --- | --- | --- | --- |
| S39 | 0.3 ± <0.1 | 0.3 | 41.8 | Po p 89% |
| S39 | 2.5 ± 0.1 | 2.6 | 121 | Po p 73% |
| S39 | 5.1 ± 0.2 | 5.3 | 291 | F p 58%, Cs p 20%, Po d 17% |
| S39 | 8.4 ± 0.2 | 8.6 | 1150 | Cs p 98% |
| S39 | 11.9 ± 0.3 | 12.2 | 62.7 | Po s 97% |
| S39 | 14.3 ± 0.2 | 14.5 | 244 | Po s 86%, F s 11% |
| S39 | 21.8 ± 0.2 | 22.0 | 498 | Cs s 99% |
| S39 | 24.8 ± 0.9 | 25.7 | 1320 | F s 94% |
| S39 | 29.4 ± 0.4 | 29.8 | 5730 | Po d 100% |
| S39 | 32.0 ± 0.6 | 32.6 | 6920 | Po d 100% |

### Cs2PoF6, a competing phase

In r²SCAN, on a 6×5×5 mesh, the highest filled level is at -0.1870 eV. The settings and the last cycles are below, and then, as a sample of VASP's projections, those of the highest filled band at the first k-point. The atoms are 6 F, 2 Cs, 1 Po, in that order.

```
ENCUT = 500
ISMEAR = 0
SIGMA = 0.03
METAGGA = R2SCAN
LORBIT = 1
RWIGS = 0.85 1.45 1.4

       N       E                     dE             d eps       ncg     rms          rms(c)
DAV:   6    -0.155888397001E+03   -0.22991E-04   -0.69482E-05  9248   0.611E-02    0.250E-02
DAV:   7    -0.155888398334E+03   -0.13332E-05   -0.49146E-06  5392   0.447E-02
   1 F= -.15588840E+03 E0= -.15588840E+03  d E =-.178644E-49

band    39 # energy   -0.46396782 # occ.  2.00000000
ion      s     py     pz     px    dxy    dyz    dz2    dxz  x2-y2  fy3x2   fxyz   fyz2    fz3   fxz2   fzx2    fx3    tot
    1  0.001  0.052  0.017  0.034  0.000  0.000  0.000  0.000  0.000  0.000  0.000  0.000  0.000  0.000  0.000  0.000  0.105
    2  0.001  0.052  0.017  0.034  0.000  0.000  0.000  0.000  0.000  0.000  0.000  0.000  0.000  0.000  0.000  0.000  0.105
    3  0.001  0.000  0.070  0.034  0.000  0.000  0.000  0.000  0.000  0.000  0.000  0.000  0.000  0.000  0.000  0.000  0.106
    4  0.001  0.056  0.019  0.033  0.000  0.000  0.000  0.000  0.000  0.000  0.000  0.000  0.000  0.000  0.000  0.000  0.109
    5  0.001  0.056  0.019  0.033  0.000  0.000  0.000  0.000  0.000  0.000  0.000  0.000  0.000  0.000  0.000  0.000  0.109
    6  0.001  0.000  0.074  0.033  0.000  0.000  0.000  0.000  0.000  0.000  0.000  0.000  0.000  0.000  0.000  0.000  0.109
    7  0.003  0.000  0.000  0.009  0.000  0.000  0.000  0.000  0.000  0.000  0.000  0.000  0.000  0.000  0.000  0.000  0.012
    8  0.003  0.000  0.000  0.009  0.000  0.000  0.000  0.000  0.000  0.000  0.000  0.000  0.000  0.000  0.000  0.000  0.012
    9  0.142  0.000  0.000  0.000  0.000  0.000  0.000  0.000  0.001  0.000  0.000  0.000  0.000  0.000  0.000  0.000  0.143
tot    0.155  0.216  0.217  0.219  0.000  0.000  0.001  0.000  0.002  0.000  0.000  0.000  0.000  0.000  0.000  0.000  0.809
```

In LAK, on a 6×5×5 mesh, the highest filled level is at -0.1684 eV. The settings and the last cycles are below, and then, as a sample of VASP's projections, those of the highest filled band at the first k-point. The atoms are 6 F, 2 Cs, 1 Po, in that order.

```
ENCUT = 500
ISMEAR = 0
SIGMA = 0.03
METAGGA = LAK
LORBIT = 1
RWIGS = 0.85 1.45 1.4

       N       E                     dE             d eps       ncg     rms          rms(c)
DAV:   6     0.911426630701E+02   -0.25143E-03   -0.10911E-03 12712   0.277E-01    0.473E-02
DAV:   7     0.911426663771E+02    0.33070E-05   -0.52121E-05  8336   0.884E-02
   1 F= 0.91142666E+02 E0= 0.91142666E+02  d E =-.275094E-27

band    39 # energy   -0.45962021 # occ.  2.00000000
ion      s     py     pz     px    dxy    dyz    dz2    dxz  x2-y2  fy3x2   fxyz   fyz2    fz3   fxz2   fzx2    fx3    tot
    1  0.001  0.052  0.017  0.034  0.000  0.000  0.000  0.000  0.000  0.000  0.000  0.000  0.000  0.000  0.000  0.000  0.104
    2  0.001  0.051  0.017  0.034  0.000  0.000  0.000  0.000  0.000  0.000  0.000  0.000  0.000  0.000  0.000  0.000  0.104
    3  0.001  0.000  0.069  0.034  0.000  0.000  0.000  0.000  0.000  0.000  0.000  0.000  0.000  0.000  0.000  0.000  0.105
    4  0.001  0.055  0.018  0.033  0.000  0.000  0.000  0.000  0.000  0.000  0.000  0.000  0.000  0.000  0.000  0.000  0.108
    5  0.001  0.055  0.019  0.033  0.000  0.000  0.000  0.000  0.000  0.000  0.000  0.000  0.000  0.000  0.000  0.000  0.108
    6  0.001  0.000  0.074  0.033  0.000  0.000  0.000  0.000  0.000  0.000  0.000  0.000  0.000  0.000  0.000  0.000  0.108
    7  0.003  0.000  0.000  0.009  0.000  0.000  0.000  0.000  0.000  0.000  0.000  0.000  0.000  0.000  0.000  0.000  0.012
    8  0.003  0.000  0.000  0.009  0.000  0.000  0.000  0.000  0.000  0.000  0.000  0.000  0.000  0.000  0.000  0.000  0.013
    9  0.143  0.000  0.000  0.000  0.000  0.000  0.000  0.000  0.001  0.000  0.000  0.000  0.000  0.000  0.000  0.000  0.144
tot    0.155  0.213  0.214  0.220  0.000  0.000  0.001  0.000  0.002  0.000  0.000  0.000  0.000  0.000  0.000  0.000  0.805
```

The filled states of r²SCAN, per eV and atom, summed from VASP's projections with a Gaussian of standard deviation 0.15 eV, and the two spectra in barns per eV and atom, are below. Rows with next to no filled states are left out.

| Binding energy (eV) | F s | F p | Cs s | Cs p | Po s | Po p | Po d | Po f | At 1.5 keV | At 6 keV |
| --- | --- | --- | --- | --- | --- | --- | --- | --- | --- | --- |
| -0.4 | 0.000 | 0.006 | 0.000 | 0.000 | 0.001 | 0.000 | 0.000 | 0.000 | 21.5 | 1.04 |
| -0.2 | 0.001 | 0.111 | 0.000 | 0.002 | 0.025 | 0.000 | 0.000 | 0.000 | 60.7 | 2.94 |
| 0.0 | 0.002 | 0.365 | 0.000 | 0.007 | 0.081 | 0.000 | 0.000 | 0.000 | 94.2 | 4.56 |
| 0.2 | 0.001 | 0.232 | 0.000 | 0.005 | 0.051 | 0.000 | 0.000 | 0.000 | 80.6 | 3.9 |
| 0.4 | 0.000 | 0.032 | 0.000 | 0.001 | 0.007 | 0.000 | 0.000 | 0.000 | 38.3 | 1.85 |
| 0.6 | 0.000 | 0.001 | 0.000 | 0.000 | 0.000 | 0.000 | 0.000 | 0.000 | 10.2 | 0.491 |
| 1.4 | 0.000 | 0.029 | 0.000 | 0.001 | 0.000 | 0.000 | 0.000 | 0.000 | 43.8 | 0.568 |
| 1.6 | 0.000 | 0.480 | 0.000 | 0.009 | 0.000 | 0.000 | 0.000 | 0.001 | 140 | 1.94 |
| 1.8 | 0.000 | 1.743 | 0.000 | 0.039 | 0.000 | 0.000 | 0.001 | 0.006 | 281 | 4.42 |
| 2.0 | 0.000 | 2.097 | 0.000 | 0.075 | 0.000 | 0.000 | 0.004 | 0.012 | 408 | 7.56 |
| 2.2 | 0.001 | 1.995 | 0.001 | 0.102 | 0.000 | 0.001 | 0.011 | 0.015 | 497 | 10.9 |
| 2.4 | 0.002 | 2.071 | 0.002 | 0.111 | 0.000 | 0.001 | 0.031 | 0.012 | 535 | 13.1 |
| 2.6 | 0.002 | 1.652 | 0.002 | 0.077 | 0.000 | 0.001 | 0.041 | 0.005 | 467 | 12.1 |
| 2.8 | 0.001 | 0.864 | 0.002 | 0.031 | 0.000 | 0.001 | 0.021 | 0.002 | 300 | 7.91 |
| 3.0 | 0.000 | 0.266 | 0.001 | 0.007 | 0.000 | 0.000 | 0.005 | 0.000 | 136 | 3.54 |
| 3.2 | 0.000 | 0.030 | 0.000 | 0.001 | 0.000 | 0.000 | 0.001 | 0.000 | 41.8 | 1.07 |
| 3.4 | 0.000 | 0.001 | 0.000 | 0.000 | 0.000 | 0.000 | 0.000 | 0.000 | 10.3 | 0.301 |
| 3.6 | 0.000 | 0.000 | 0.000 | 0.000 | 0.000 | 0.000 | 0.000 | 0.000 | 16.5 | 0.764 |
| 3.8 | 0.000 | 0.014 | 0.000 | 0.006 | 0.000 | 0.004 | 0.000 | 0.000 | 72.4 | 3.46 |
| 4.0 | 0.004 | 0.155 | 0.000 | 0.061 | 0.000 | 0.042 | 0.000 | 0.001 | 202 | 9.68 |
| 4.2 | 0.013 | 0.493 | 0.001 | 0.167 | 0.000 | 0.132 | 0.000 | 0.003 | 344 | 16.4 |
| 4.4 | 0.016 | 0.599 | 0.001 | 0.160 | 0.000 | 0.161 | 0.000 | 0.004 | 361 | 17.3 |
| 4.6 | 0.007 | 0.274 | 0.000 | 0.053 | 0.000 | 0.074 | 0.000 | 0.002 | 253 | 12.1 |
| 4.8 | 0.001 | 0.038 | 0.000 | 0.014 | 0.000 | 0.010 | 0.000 | 0.000 | 224 | 10.8 |
| 5.0 | 0.000 | 0.014 | 0.000 | 0.179 | 0.000 | 0.002 | 0.000 | 0.000 | 474 | 23 |
| 5.2 | 0.002 | 0.065 | 0.000 | 0.782 | 0.001 | 0.008 | 0.001 | 0.000 | 944 | 45.7 |
| 5.4 | 0.004 | 0.124 | 0.000 | 1.111 | 0.001 | 0.018 | 0.001 | 0.001 | 1310 | 63.6 |
| 5.6 | 0.004 | 0.168 | 0.000 | 1.143 | 0.001 | 0.025 | 0.001 | 0.001 | 1330 | 64.4 |
| 5.8 | 0.003 | 0.135 | 0.000 | 0.791 | 0.000 | 0.021 | 0.001 | 0.001 | 977 | 47.2 |
| 6.0 | 0.001 | 0.040 | 0.000 | 0.202 | 0.000 | 0.007 | 0.000 | 0.000 | 484 | 23.4 |
| 6.2 | 0.000 | 0.004 | 0.000 | 0.017 | 0.000 | 0.001 | 0.000 | 0.000 | 152 | 7.34 |
| 6.4 | 0.000 | 0.000 | 0.000 | 0.000 | 0.000 | 0.000 | 0.000 | 0.000 | 29.1 | 1.41 |
| 11.0 | 0.000 | 0.000 | 0.000 | 0.000 | 0.001 | 0.000 | 0.000 | 0.000 | 37.5 | 2.52 |
| 11.2 | 0.006 | 0.008 | 0.000 | 0.000 | 0.046 | 0.000 | 0.000 | 0.000 | 131 | 8.83 |
| 11.4 | 0.038 | 0.048 | 0.000 | 0.000 | 0.287 | 0.000 | 0.000 | 0.000 | 249 | 16.7 |
| 11.6 | 0.040 | 0.052 | 0.000 | 0.000 | 0.307 | 0.000 | 0.000 | 0.000 | 255 | 17.1 |
| 11.8 | 0.007 | 0.009 | 0.000 | 0.000 | 0.056 | 0.000 | 0.000 | 0.000 | 141 | 9.47 |
| 12.0 | 0.000 | 0.000 | 0.000 | 0.000 | 0.002 | 0.000 | 0.000 | 0.000 | 42.1 | 2.83 |
| 18.2 | 0.000 | 0.000 | 0.001 | 0.000 | 0.000 | 0.000 | 0.000 | 0.000 | 71.1 | 4.92 |
| 18.4 | 0.000 | 0.000 | 0.053 | 0.000 | 0.000 | 0.000 | 0.000 | 0.000 | 299 | 20.6 |
| 18.6 | 0.002 | 0.000 | 0.554 | 0.000 | 0.000 | 0.000 | 0.000 | 0.000 | 680 | 47 |
| 18.8 | 0.004 | 0.000 | 1.011 | 0.000 | 0.000 | 0.000 | 0.000 | 0.000 | 840 | 58.1 |
| 19.0 | 0.001 | 0.000 | 0.323 | 0.000 | 0.000 | 0.000 | 0.000 | 0.000 | 563 | 38.9 |
| 19.2 | 0.000 | 0.000 | 0.018 | 0.000 | 0.000 | 0.000 | 0.000 | 0.000 | 205 | 14.2 |
| 21.4 | 0.004 | 0.000 | 0.000 | 0.000 | 0.000 | 0.000 | 0.000 | 0.000 | 147 | 3.46 |
| 21.6 | 0.133 | 0.000 | 0.000 | 0.000 | 0.000 | 0.000 | 0.005 | 0.000 | 524 | 12.3 |
| 21.8 | 0.775 | 0.001 | 0.000 | 0.000 | 0.000 | 0.000 | 0.031 | 0.000 | 1100 | 25.5 |
| 22.0 | 0.969 | 0.001 | 0.001 | 0.000 | 0.000 | 0.003 | 0.031 | 0.001 | 1550 | 35.4 |
| 22.2 | 1.208 | 0.004 | 0.001 | 0.000 | 0.000 | 0.016 | 0.005 | 0.005 | 1710 | 38.1 |
| 22.4 | 1.182 | 0.004 | 0.001 | 0.000 | 0.001 | 0.018 | 0.000 | 0.005 | 1480 | 32.9 |
| 22.6 | 0.410 | 0.002 | 0.001 | 0.000 | 0.012 | 0.004 | 0.000 | 0.001 | 1020 | 22.8 |
| 22.8 | 0.445 | 0.003 | 0.001 | 0.000 | 0.032 | 0.000 | 0.000 | 0.000 | 642 | 14.9 |
| 23.0 | 0.211 | 0.001 | 0.000 | 0.000 | 0.015 | 0.000 | 0.000 | 0.000 | 364 | 8.64 |
| 23.2 | 0.019 | 0.000 | 0.000 | 0.000 | 0.001 | 0.000 | 0.000 | 0.000 | 141 | 3.38 |
| 28.6 | 0.000 | 0.000 | 0.000 | 0.000 | 0.000 | 0.000 | 0.001 | 0.000 | 374 | 15.6 |
| 28.8 | 0.000 | 0.000 | 0.000 | 0.000 | 0.000 | 0.000 | 0.061 | 0.000 | 1810 | 75.5 |
| 29.0 | 0.001 | 0.000 | 0.000 | 0.000 | 0.000 | 0.000 | 0.851 | 0.000 | 4920 | 205 |
| 29.2 | 0.013 | 0.002 | 0.000 | 0.000 | 0.000 | 0.000 | 2.424 | 0.000 | 7540 | 314 |
| 29.4 | 0.021 | 0.003 | 0.000 | 0.000 | 0.000 | 0.000 | 1.731 | 0.000 | 6600 | 274 |
| 29.6 | 0.005 | 0.001 | 0.000 | 0.000 | 0.000 | 0.000 | 0.323 | 0.000 | 3310 | 137 |
| 29.8 | 0.000 | 0.000 | 0.000 | 0.000 | 0.000 | 0.000 | 0.013 | 0.000 | 947 | 39.3 |

The peaks at 1.5 keV are below. A peak's place in LAK is the energy that has the same share of the electrons above it.

| Phase | Binding energy (eV) | In LAK (eV) | Height (b/eV per atom) | Made of |
| --- | --- | --- | --- | --- |
| Cs2PoF6 | 0.0 ± <0.1 | 0.0 | 94.2 | Po s 54%, F p 36% |
| Cs2PoF6 | 2.4 ± <0.1 | 2.4 | 535 | F p 52%, Po d 23%, Cs p 23% |
| Cs2PoF6 | 4.3 ± 0.1 | 4.2 | 374 | Cs p 46%, Po p 31%, F p 17% |
| Cs2PoF6 | 5.5 ± 0.1 | 5.4 | 1370 | Cs p 96% |
| Cs2PoF6 | 11.5 ± <0.1 | 11.5 | 272 | Po s 81%, F s 16% |
| Cs2PoF6 | 18.8 ± 0.1 | 18.7 | 840 | Cs s 100% |
| Cs2PoF6 | 22.2 ± 0.6 | 22.8 | 1710 | F s 96% |
| Cs2PoF6 | 29.3 ± 0.3 | 29.6 | 7560 | Po d 100% |

### Po, a competing phase

In r²SCAN, on a 10×10×6 mesh, the Fermi level is at 2.6878 eV. The settings and the last cycles are below, and then, as a sample of VASP's projections, those of the highest filled band at the first k-point. The atoms are 3 Po, in that order.

```
ENCUT = 500
ISMEAR = 0
SIGMA = 0.1
METAGGA = R2SCAN
LORBIT = 1
RWIGS = 1.4

       N       E                     dE             d eps       ncg     rms          rms(c)
DAV:   5    -0.178107336335E+03   -0.24977E-05   -0.31052E-05 15840   0.113E-01    0.443E-03
DAV:   6    -0.178107338189E+03   -0.18533E-05   -0.10642E-06  7376   0.269E-02
   1 F= -.17810734E+03 E0= -.17810732E+03  d E =-.378504E-04

band    27 # energy    1.60377425 # occ.  2.00000000
ion      s     py     pz     px    dxy    dyz    dz2    dxz  x2-y2  fy3x2   fxyz   fyz2    fz3   fxz2   fzx2    fx3    tot
    1  0.000  0.122  0.004  0.040  0.001  0.000  0.000  0.001  0.002  0.000  0.001  0.000  0.000  0.000  0.000  0.000  0.171
    2  0.000  0.122  0.004  0.040  0.001  0.000  0.000  0.001  0.002  0.000  0.001  0.000  0.000  0.000  0.000  0.000  0.171
    3  0.000  0.000  0.004  0.156  0.002  0.001  0.000  0.000  0.000  0.000  0.000  0.000  0.000  0.000  0.001  0.000  0.164
tot    0.000  0.245  0.013  0.236  0.003  0.002  0.000  0.002  0.003  0.000  0.001  0.000  0.000  0.000  0.001  0.000  0.506
```

In LAK, on a 10×10×6 mesh, the Fermi level is at 3.1421 eV. The settings and the last cycles are below, and then, as a sample of VASP's projections, those of the highest filled band at the first k-point. The atoms are 3 Po, in that order.

```
ENCUT = 500
ISMEAR = 0
SIGMA = 0.1
METAGGA = LAK
LORBIT = 1
RWIGS = 1.4

       N       E                     dE             d eps       ncg     rms          rms(c)
DAV:   7     0.163352479092E+03   -0.16541E-04   -0.43371E-05 10344   0.468E-02    0.240E-03
DAV:   8     0.163352478243E+03   -0.84906E-06   -0.26869E-06  7128   0.373E-02
   1 F= 0.16335248E+03 E0= 0.16335257E+03  d E =-.188339E-03

band    27 # energy    2.09602495 # occ.  2.00000000
ion      s     py     pz     px    dxy    dyz    dz2    dxz  x2-y2  fy3x2   fxyz   fyz2    fz3   fxz2   fzx2    fx3    tot
    1  0.000  0.122  0.003  0.039  0.001  0.000  0.000  0.001  0.002  0.000  0.001  0.000  0.000  0.000  0.000  0.000  0.168
    2  0.000  0.122  0.003  0.039  0.001  0.000  0.000  0.001  0.002  0.000  0.001  0.000  0.000  0.000  0.000  0.000  0.168
    3  0.000  0.000  0.003  0.155  0.002  0.001  0.000  0.000  0.000  0.000  0.000  0.000  0.000  0.000  0.001  0.000  0.162
tot    0.000  0.243  0.009  0.234  0.003  0.002  0.000  0.002  0.003  0.000  0.001  0.000  0.000  0.000  0.001  0.000  0.499
```

The filled states of r²SCAN, per eV and atom, summed from VASP's projections with a Gaussian of standard deviation 0.15 eV, and the two spectra in barns per eV and atom, are below. Rows with next to no filled states are left out.

| Binding energy (eV) | Po s | Po p | Po d | At 1.5 keV | At 6 keV |
| --- | --- | --- | --- | --- | --- |
| -0.2 | 0.000 | 0.001 | 0.000 | 10.7 | 0.75 |
| 0.0 | 0.001 | 0.012 | 0.000 | 45.2 | 3.18 |
| 0.2 | 0.005 | 0.077 | 0.002 | 127 | 8.88 |
| 0.4 | 0.011 | 0.205 | 0.006 | 250 | 17.5 |
| 0.6 | 0.017 | 0.347 | 0.010 | 370 | 25.9 |
| 0.8 | 0.019 | 0.394 | 0.012 | 439 | 30.8 |
| 1.0 | 0.020 | 0.376 | 0.011 | 463 | 32.5 |
| 1.2 | 0.024 | 0.412 | 0.012 | 466 | 32.7 |
| 1.4 | 0.022 | 0.377 | 0.011 | 446 | 31.3 |
| 1.6 | 0.020 | 0.330 | 0.009 | 415 | 29.2 |
| 1.8 | 0.020 | 0.335 | 0.009 | 396 | 27.9 |
| 2.0 | 0.019 | 0.316 | 0.009 | 384 | 27.1 |
| 2.2 | 0.019 | 0.320 | 0.009 | 372 | 26.2 |
| 2.4 | 0.018 | 0.296 | 0.008 | 355 | 25.1 |
| 2.6 | 0.016 | 0.279 | 0.006 | 345 | 24.5 |
| 2.8 | 0.015 | 0.306 | 0.006 | 349 | 24.9 |
| 3.0 | 0.017 | 0.311 | 0.006 | 363 | 26 |
| 3.2 | 0.017 | 0.325 | 0.006 | 390 | 27.9 |
| 3.4 | 0.018 | 0.384 | 0.006 | 431 | 30.9 |
| 3.6 | 0.019 | 0.452 | 0.007 | 453 | 32.6 |
| 3.8 | 0.014 | 0.382 | 0.005 | 437 | 31.4 |
| 4.0 | 0.012 | 0.353 | 0.005 | 422 | 30.3 |
| 4.2 | 0.011 | 0.395 | 0.006 | 431 | 31 |
| 4.4 | 0.010 | 0.428 | 0.006 | 432 | 31.1 |
| 4.6 | 0.007 | 0.382 | 0.005 | 393 | 28.3 |
| 4.8 | 0.005 | 0.300 | 0.003 | 322 | 23.2 |
| 5.0 | 0.003 | 0.217 | 0.002 | 246 | 17.8 |
| 5.2 | 0.003 | 0.174 | 0.001 | 181 | 13.1 |
| 5.4 | 0.001 | 0.115 | 0.001 | 122 | 8.9 |
| 5.6 | 0.001 | 0.060 | 0.000 | 68.8 | 5.03 |
| 5.8 | 0.000 | 0.015 | 0.000 | 29.2 | 2.14 |
| 6.0 | 0.000 | 0.001 | 0.000 | 8.45 | 0.619 |
| 11.0 | 0.001 | 0.000 | 0.000 | 7.57 | 0.591 |
| 11.2 | 0.013 | 0.000 | 0.000 | 25.6 | 1.99 |
| 11.4 | 0.052 | 0.000 | 0.000 | 59 | 4.59 |
| 11.6 | 0.103 | 0.001 | 0.000 | 102 | 7.98 |
| 11.8 | 0.136 | 0.001 | 0.000 | 154 | 12 |
| 12.0 | 0.207 | 0.003 | 0.000 | 224 | 17.4 |
| 12.2 | 0.294 | 0.004 | 0.000 | 321 | 24.9 |
| 12.4 | 0.400 | 0.005 | 0.001 | 447 | 34.7 |
| 12.6 | 0.638 | 0.008 | 0.002 | 549 | 42.6 |
| 12.8 | 0.610 | 0.008 | 0.002 | 528 | 40.9 |
| 13.0 | 0.288 | 0.004 | 0.001 | 429 | 33.3 |
| 13.2 | 0.330 | 0.005 | 0.001 | 411 | 31.8 |
| 13.4 | 0.524 | 0.008 | 0.002 | 461 | 35.7 |
| 13.6 | 0.463 | 0.007 | 0.002 | 474 | 36.6 |
| 13.8 | 0.407 | 0.006 | 0.002 | 457 | 35.4 |
| 14.0 | 0.417 | 0.006 | 0.001 | 475 | 36.8 |
| 14.2 | 0.533 | 0.007 | 0.002 | 521 | 40.3 |
| 14.4 | 0.572 | 0.007 | 0.002 | 524 | 40.6 |
| 14.6 | 0.442 | 0.005 | 0.001 | 448 | 34.7 |
| 14.8 | 0.306 | 0.003 | 0.001 | 338 | 26.2 |
| 15.0 | 0.227 | 0.002 | 0.000 | 241 | 18.7 |
| 15.2 | 0.156 | 0.001 | 0.000 | 160 | 12.5 |
| 15.4 | 0.078 | 0.000 | 0.000 | 90 | 7 |
| 15.6 | 0.018 | 0.000 | 0.000 | 37.6 | 2.93 |
| 15.8 | 0.001 | 0.000 | 0.000 | 10.6 | 0.824 |
| 29.2 | 0.000 | 0.000 | 0.011 | 3630 | 151 |
| 29.4 | 0.000 | 0.000 | 0.683 | 16800 | 700 |
| 29.6 | 0.000 | 0.000 | 8.086 | 44100 | 1840 |
| 29.8 | 0.000 | 0.000 | 20.982 | 66600 | 2770 |
| 30.0 | 0.001 | 0.000 | 15.273 | 58900 | 2450 |
| 30.2 | 0.000 | 0.000 | 3.799 | 30900 | 1290 |
| 30.4 | 0.000 | 0.000 | 0.271 | 9680 | 403 |
| 30.6 | 0.000 | 0.000 | 0.004 | 1800 | 75 |

The peaks at 1.5 keV are below. A peak's place in LAK is the energy that has the same share of the electrons above it.

| Phase | Binding energy (eV) | In LAK (eV) | Height (b/eV per atom) | Made of |
| --- | --- | --- | --- | --- |
| Po | 1.1 ± <0.1 | 1.1 | 467 | Po p 84%, Po d 12% |
| Po | 3.6 ± 0.1 | 3.7 | 453 | Po p 90% |
| Po | 12.7 ± 0.2 | 12.9 | 557 | Po s 97% |
| Po | 14.3 ± 0.3 | 14.6 | 532 | Po s 97% |
| Po | 29.9 ± 0.5 | 30.4 | 66900 | Po d 100% |

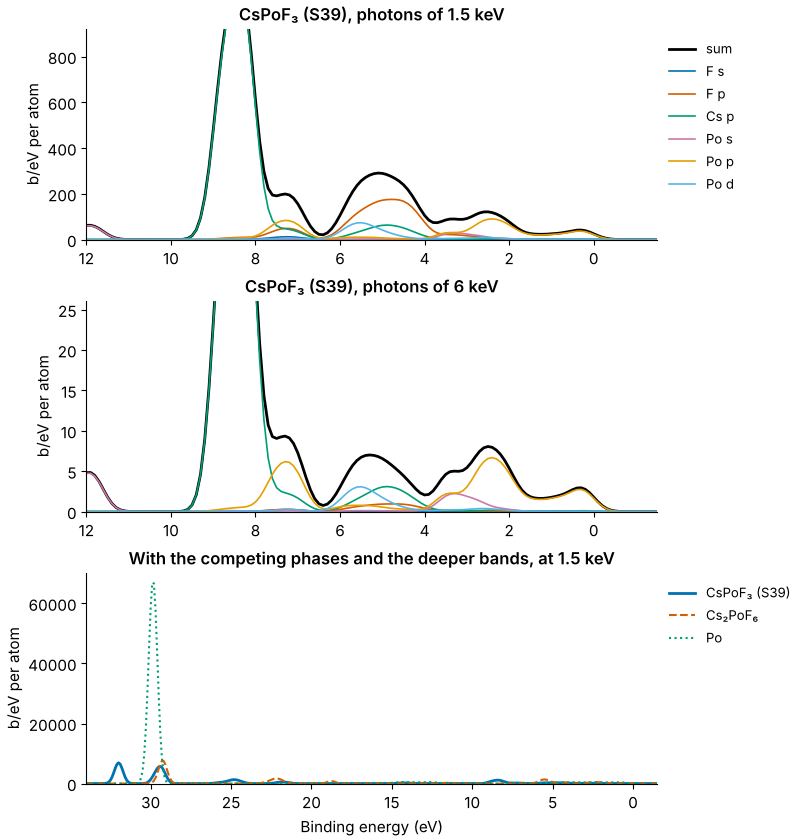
The valence photoemission of CsPoF3 (S39) in r²SCAN without spin–orbit coupling, by orbital at two photon energies, and beside its competing phases. Each crystal's energies are counted from its own valence top, or Fermi level if it has no gap, and lines are drawn 0.6 eV wide. The first two panels are scaled to the upper band, so a deeper peak may run off them.

Each is the whole time from the start to the converged result. Like runs can differ several times over from one machine to another.

```
```

## X-ray absorption at the K edges of CsPoF3, polymorph S39

At a K edge an X-ray lifts a 1s electron into the empty states that have p character at the same atom. The edge's place follows the atom's charge, and its shape the neighbours' arrangement, so it is a fingerprint of the site that needs no long-range order. An electron-loss spectrum at small angles has the same shape.

The hole pulls those states down, so it is put in. For each absorbing site a supercell is converged in r²SCAN at a cutoff of 450 eV, with the atoms held and one electron taken from that atom's 1s shell. With that density held, many more bands are found on a mesh at least as fine, and VASP sums the dipole transitions into the imaginary permittivity ε₂. It prints that multiplied by the factor CH_AMPLIFICATION, and the cross-section is σ = ωε₂V/c, with V the supercell's volume.

A transition's energy is the cost of making the hole, plus the empty level's own energy, which in a metal is counted from the Fermi level. That holds a constant of the absorber's PAW file, so only differences between crystals have meaning. The absorbing atom can have a fuller PAW file than the others, with its hole or without, so one supercell's energy and count of electrons can differ from one absorbing element to the next. The holes are made on sites that are picked to differ in the ground state's core levels and in neighbours, and each stands for the sites that are most like it in both. Quadrupole transitions, spin–orbit coupling, vibrations, multiplets and the hole's lifetime are left out.

Polymorph S39 has the space group P1 and 40 atoms in its cell. Taken as metals: Po. Po is taken as a metal, but on this k-mesh has 0.43 eV between its filled and empty levels. Its zero, and any shift between it and another phase, is unsure by about that much, which ± leaves out.

For reference, Cs2PoF6 and Po are relaxed in the same way and put through the same calculation. They made up the lowest mixture of competing phases at 0 K in the learned potential of the structure search. DFT may favour another mixture, so a sample that split could hold other phases, with other spectra.

### CsPoF3, polymorph S39

Within 0.02 Å its space group is P1, and its cell of 40 atoms has these vectors in Å, which fix x, y and z: a₁ = (7.8209, 0.1221, -0.0115); a₂ = (-2.5292, 8.3110, -0.0001); a₃ = (-3.3713, -3.3366, 14.6950). Each atom's number in VASP's tables for this cell (a supercell has its own), its site and its fractional coordinates are:

(This output is printed above, under “Core-level photoemission of CsPoF3, polymorph S39”.)

(This table is printed above, under “Core-level photoemission of CsPoF3, polymorph S39”.)

Its holes are made in a supercell of 80 atoms, in which a hole's images lie at least 10.0 Å away. The electron leaves the cell, whose charge a uniform background cancels.

With this electronic permittivity, from r²SCAN for independent particles, the images' energy is 0.436 eV.

```
  frequency dependent      REAL DIELECTRIC FUNCTION (independent particle, no local field effects) density-density
     E(ev)        X           Y           Z
  ------------------------------------------------
    0.000000    3.356192    4.014646    3.369725
```

Only the diagonal is shown and used.

A hole in F2's 1s shell, on a 2×2×2 mesh. The settings with the hole are below, and then the last cycles without it and with it.

(This output is printed above, under “Core-level photoemission of CsPoF3, polymorph S39”.)

The transitions use 1380 bands on a 3×2×2 mesh, and are amplified 20000 times. These are VASP's rows round the strongest, with the energy in eV on its own scale and ε₂ along xx, yy and zz, cut of the off-diagonal columns, which aren't used:

```
    666.800283755940      0.077563626415      0.002145777282      0.052015943681
    666.823252347897      0.101380769375      0.004904816307      0.073462849962
    666.846220939854      0.169907768253      0.021331726294      0.129430698663
    666.869189531810      0.421224972040      0.081269061804      0.324674857294
    666.892158123767      1.007748450147      0.217010895335      0.777363902307
    666.915126715723      1.758164313024      0.391942822599      1.356889212236
    666.938095307680      2.094817932522      0.478419342774      1.617709799210
    666.961063899637      1.691709834819      0.396676743497      1.307057481544
    666.984032491593      0.929096838177      0.224541457281      0.717989257478
    667.007001083550      0.348454629082      0.087036264669      0.269221355635
    667.029969675507      0.089531874711      0.023161980642      0.069051673948
    667.052938267463      0.016539521436      0.004737030560      0.012126023067
    667.075906859420      0.006294705368      0.003653004131      0.001561555115
```

In the strongest row the mean of xx, yy and zz is 1.4, so before any further broadening σ = 666.9 eV × (1.4/20000) × 1919 Å³/(ħc = 1973.3 eV Å) = 4.53 Mb, as 1 Å² is 100 Mb. The table's scale differs from the bands' by a constant, and on theirs that row is at 3.56 eV.

With the PAW file's arbitrary constant, the hole changes the energy by (-1871.949) − (-1693.860) = -178.089 eV, and the lowest empty level is at 2.842 eV. So on the scale with that constant, which isn't the photon's energy, the transitions begin at -175.247 eV. This site stands for F2, F11, F15, F20, F21, F24.

A hole in F7's 1s shell, on a 2×2×2 mesh. The settings with the hole are below, and then the last cycles without it and with it.

(This output is printed above, under “Core-level photoemission of CsPoF3, polymorph S39”.)

The transitions use 1380 bands on a 3×2×2 mesh, and are amplified 20000 times. These are VASP's rows round the strongest, with the energy in eV on its own scale and ε₂ along xx, yy and zz, cut of the off-diagonal columns, which aren't used:

```
    666.220913415751      0.512016132476      0.023234628577      0.366825666616
    666.243979852374      0.706232240224      0.031580638922      0.503148193345
    666.267046288997      0.694702975122      0.030205895310      0.492434996573
    666.290112725620      0.592694054575      0.023872644236      0.421420022090
    666.313179162243      0.672774503374      0.023745799902      0.486521292722
    666.336245598866      0.984970517202      0.032191072825      0.720739300448
    666.359312035488      1.244160554174      0.039309649708      0.914944888733
    666.382378472111      1.180114261704      0.036179240336      0.871115810185
    666.405444908734      0.832091161499      0.024699505952      0.616507049724
    666.428511345357      0.434108314765      0.012498114224      0.322756660619
    666.451577781980      0.172390308861      0.004677012175      0.129214337742
    666.474644218603      0.100688507770      0.001756199787      0.079139182903
    666.497710655226      0.221537466287      0.002326578292      0.178791996956
```

In the strongest row the mean of xx, yy and zz is 0.733, so before any further broadening σ = 666.4 eV × (0.733/20000) × 1919 Å³/(ħc = 1973.3 eV Å) = 2.37 Mb, as 1 Å² is 100 Mb. The table's scale differs from the bands' by a constant, and on theirs that row is at 2.98 eV.

With the PAW file's arbitrary constant, the hole changes the energy by (-1871.511) − (-1693.867) = -177.645 eV, and the lowest empty level is at 2.859 eV. So on the scale with that constant, which isn't the photon's energy, the transitions begin at -174.785 eV. This site stands for F1, F4, F7, F12, F14, F23.

A hole in F8's 1s shell, on a 2×2×2 mesh. The settings with the hole are below, and then the last cycles without it and with it.

(This output is printed above, under “Core-level photoemission of CsPoF3, polymorph S39”.)

The transitions use 1380 bands on a 3×2×2 mesh, and are amplified 20000 times. These are VASP's rows round the strongest, with the energy in eV on its own scale and ε₂ along xx, yy and zz, cut of the off-diagonal columns, which aren't used:

```
    665.890025095380      0.000279371357      0.003100288237      0.000001209105
    665.913112068925      0.002623318396      0.029286924103      0.000012766700
    665.936199042470      0.016431297798      0.184787073128      0.000090973541
    665.959286016015      0.068935444513      0.781974790565      0.000437248595
    665.982372989560      0.194465825901      2.227676268856      0.001415036129
    666.005459963105      0.370017857749      4.284152769591      0.003075806139
    666.028546936651      0.475780080744      5.570223043371      0.004478154068
    666.051633910196      0.413609183419      4.896325772065      0.004355142302
    666.074720883741      0.242860858198      2.905776208278      0.002822194112
    666.097807857286      0.096117855784      1.161484944761      0.001215914530
    666.120894830831      0.025569376549      0.311775253178      0.000347677936
    666.143981804376      0.004557952662      0.056035588692      0.000066904044
    666.167068777922      0.000543157293      0.006892787212      0.000025454124
```

In the strongest row the mean of xx, yy and zz is 2.02, so before any further broadening σ = 666.0 eV × (2.02/20000) × 1919 Å³/(ħc = 1973.3 eV Å) = 6.53 Mb, as 1 Å² is 100 Mb. The table's scale differs from the bands' by a constant, and on theirs that row is at 2.65 eV.

With the PAW file's arbitrary constant, the hole changes the energy by (-1871.306) − (-1693.867) = -177.439 eV, and the lowest empty level is at 2.635 eV. So on the scale with that constant, which isn't the photon's energy, the transitions begin at -174.804 eV. This site stands for F3, F5, F6, F8, F16, F17, F18, F22.

A hole in F9's 1s shell, on a 2×2×2 mesh. The settings with the hole are below, and then the last cycles without it and with it.

(This output is printed above, under “Core-level photoemission of CsPoF3, polymorph S39”.)

The transitions use 1380 bands on a 3×2×2 mesh, and are amplified 20000 times. These are VASP's rows round the strongest, with the energy in eV on its own scale and ε₂ along xx, yy and zz, cut of the off-diagonal columns, which aren't used:

```
    666.755734988355      0.529302137554      0.320126027843      0.433864322817
    666.778719183873      0.411193079910      0.114340218202      0.316448453447
    666.801703379390      0.284021777775      0.035197452592      0.210009146405
    666.824687574908      0.300592883782      0.039198590526      0.216155102897
    666.847671770425      0.605025327299      0.098496913818      0.430478571026
    666.870655965943      1.111905528285      0.186440909436      0.789494682445
    666.893640161460      1.429813168125      0.239755886190      1.015372579934
    666.916624356978      1.244376146471      0.208561147040      0.885029156615
    666.939608552495      0.730394852177      0.122690079209      0.520973215016
    666.962592748013      0.290377878696      0.049286342204      0.208256416123
    666.985576943530      0.086256353160      0.016164265928      0.063295436699
    667.008561139048      0.044759868879      0.012482230743      0.035770238098
    667.031545334565      0.067118046640      0.021617846082      0.055480068169
```

In the strongest row the mean of xx, yy and zz is 0.895, so before any further broadening σ = 666.9 eV × (0.895/20000) × 1919 Å³/(ħc = 1973.3 eV Å) = 2.9 Mb, as 1 Å² is 100 Mb. The table's scale differs from the bands' by a constant, and on theirs that row is at 3.51 eV.

With the PAW file's arbitrary constant, the hole changes the energy by (-1871.993) − (-1693.866) = -178.127 eV, and the lowest empty level is at 2.949 eV. So on the scale with that constant, which isn't the photon's energy, the transitions begin at -175.178 eV. This site stands for F9, F19.

A hole in F10's 1s shell, on a 2×2×2 mesh. The settings with the hole are below, and then the last cycles without it and with it.

(This output is printed above, under “Core-level photoemission of CsPoF3, polymorph S39”.)

The transitions use 1380 bands on a 3×2×2 mesh, and are amplified 20000 times. These are VASP's rows round the strongest, with the energy in eV on its own scale and ε₂ along xx, yy and zz, cut of the off-diagonal columns, which aren't used:

```
    665.893826736546      0.000109808289      0.002449473073      0.001924159466
    665.916891780684      0.000893352670      0.019935940182      0.015628494141
    665.939956824823      0.004881011012      0.109085814131      0.085260032275
    665.963021868961      0.018101693760      0.405853168179      0.315873289561
    665.986086913099      0.046141573676      1.040268730452      0.805133665513
    666.009151957238      0.081862082526      1.860621331375      1.430344939075
    666.032217001376      0.102057726944      2.343488668775      1.788217553398
    666.055282045514      0.089741256439      2.083850291009      1.578499721542
    666.078347089652      0.055488058643      1.302381666711      0.980114454400
    666.101412133791      0.023929222733      0.566859575809      0.424297382383
    666.124477177929      0.007123034167      0.169965679582      0.126684232572
    666.147542222067      0.001448598345      0.034749760661      0.025817914887
    666.170607266206      0.000199474690      0.004802782225      0.003559743699
```

In the strongest row the mean of xx, yy and zz is 1.41, so before any further broadening σ = 666.0 eV × (1.41/20000) × 1919 Å³/(ħc = 1973.3 eV Å) = 4.57 Mb, as 1 Å² is 100 Mb. The table's scale differs from the bands' by a constant, and on theirs that row is at 2.65 eV.

With the PAW file's arbitrary constant, the hole changes the energy by (-1871.304) − (-1693.864) = -177.440 eV, and the lowest empty level is at 2.632 eV. So on the scale with that constant, which isn't the photon's energy, the transitions begin at -174.808 eV. This site stands for F10.

A hole in F13's 1s shell, on a 2×2×2 mesh. The settings with the hole are below, and then the last cycles without it and with it.

(This output is printed above, under “Core-level photoemission of CsPoF3, polymorph S39”.)

The transitions use 1380 bands on a 3×2×2 mesh, and are amplified 20000 times. These are VASP's rows round the strongest, with the energy in eV on its own scale and ε₂ along xx, yy and zz, cut of the off-diagonal columns, which aren't used:

```
    666.308464427295      0.000545921896      0.001292672525      0.003901974647
    666.331437493446      0.002592467104      0.007943801182      0.020629835586
    666.354410559596      0.015239395935      0.043044152387      0.110350887954
    666.377383625747      0.062938140065      0.160889717375      0.407778906237
    666.400356691897      0.180710904642      0.415492181324      1.039425162656
    666.423329758048      0.361064588070      0.744035363940      1.834764968711
    666.446302824198      0.503337644796      0.924996296766      2.245263293214
    666.469275890349      0.492209171535      0.798899025738      1.904522953508
    666.492248956499      0.339940961420      0.480572544733      1.121048418132
    666.515222022649      0.166517595632      0.202474927856      0.459866595971
    666.538195088800      0.057712532989      0.060177654139      0.132400024013
    666.561168154950      0.014013637568      0.012675781743      0.026937015998
    666.584141221101      0.002370641706      0.001888708010      0.003882692173
```

In the strongest row the mean of xx, yy and zz is 1.22, so before any further broadening σ = 666.4 eV × (1.22/20000) × 1919 Å³/(ħc = 1973.3 eV Å) = 3.97 Mb, as 1 Å² is 100 Mb. The table's scale differs from the bands' by a constant, and on theirs that row is at 3.06 eV.

With the PAW file's arbitrary constant, the hole changes the energy by (-1871.732) − (-1693.859) = -177.873 eV, and the lowest empty level is at 2.814 eV. So on the scale with that constant, which isn't the photon's energy, the transitions begin at -175.059 eV. This site stands for F13.

A hole in Cs1's 1s shell, on a 2×2×2 mesh. The settings with the hole are below, and then the last cycles without it and with it.

```
ENCUT = 450
LREAL = Auto
NBANDS = 300
ISMEAR = 0
SIGMA = 0.03
METAGGA = R2SCAN
ICORELEVEL = 2
CLNT = 2
CLN = 1
CLL = 0
CLZ = 1
NELECT = 576.0

       N       E                     dE             d eps       ncg     rms          rms(c)
DAV:   8    -0.169557265069E+04    0.93629E-04   -0.58824E-04  5055   0.740E-02    0.104E-01
DAV:   9    -0.169557263728E+04    0.13407E-04   -0.31945E-04  4065   0.467E-02
   1 F= -.16955726E+04 E0= -.16955726E+04  d E =-.111843E-11
the core state eigenenergies are
  49-  1s -35916.3430  2s  -5656.4274  2p  -5080.0637  3s  -1182.3030  3p   -995.6539
       3d   -722.0202  4s   -222.6725  4p   -162.4013  4d    -74.1045

       N       E                     dE             d eps       ncg     rms          rms(c)
DAV:  34    -0.111597997375E+04   -0.56910E-04   -0.83259E-04  5265   0.760E-02    0.567E-01
DAV:  35    -0.111597996212E+04    0.11631E-04   -0.32916E-05  2760   0.167E-02
   1 F= -.11159800E+04 E0= -.11159800E+04  d E =-.536058E-11
```

The transitions use 1380 bands on a 3×2×2 mesh, and are amplified 5e+07 times. These are VASP's rows round the strongest, with the energy in eV on its own scale and ε₂ along xx, yy and zz, cut of the off-diagonal columns, which aren't used:

```
  35802.874924814634      0.116783248491      0.072176970174      0.156188905825
  35802.899710000311      0.119090916314      0.090775244742      0.201807154613
  35802.924495185987      0.120402140899      0.121888878523      0.273681114775
  35802.949280371664      0.124599616194      0.148851826763      0.334742852875
  35802.974065557348      0.130462271678      0.154905834586      0.374138852347
  35802.998850743024      0.140682773731      0.132758605369      0.410752142895
  35803.023635928701      0.163062333000      0.099818764529      0.440388534718
  35803.048421114378      0.189354611028      0.080518257883      0.420933386094
  35803.073206300054      0.198100709171      0.081255824436      0.341992279546
  35803.097991485731      0.183755916827      0.094322294787      0.247324251197
  35803.122776671415      0.156559983358      0.106315303700      0.178636781102
  35803.147561857091      0.119906478232      0.101906602710      0.138236718271
  35803.172347042768      0.087997330903      0.084612787707      0.122983868182
```

In the strongest row the mean of xx, yy and zz is 0.234, so before any further broadening σ = 35803.0 eV × (0.234/5e+07) × 1919 Å³/(ħc = 1973.3 eV Å) = 0.0163 Mb, as 1 Å² is 100 Mb. The table's scale differs from the bands' by a constant, and on theirs that row is at 12.41 eV.

With the PAW file's arbitrary constant, the hole changes the energy by (-1115.980) − (-1695.573) = 579.593 eV, and the lowest empty level is at 2.624 eV. So on the scale with that constant, which isn't the photon's energy, the transitions begin at 582.216 eV. This site stands for Cs1, Cs5.

A hole in Cs2's 1s shell, on a 2×2×2 mesh. The settings with the hole are below, and then the last cycles without it and with it.

```
ENCUT = 450
LREAL = Auto
NBANDS = 300
ISMEAR = 0
SIGMA = 0.03
METAGGA = R2SCAN
ICORELEVEL = 2
CLNT = 2
CLN = 1
CLL = 0
CLZ = 1
NELECT = 576.0

       N       E                     dE             d eps       ncg     rms          rms(c)
DAV:   8    -0.169557043414E+04    0.11631E-03   -0.50520E-04  4920   0.723E-02    0.148E-01
DAV:   9    -0.169557043000E+04    0.41390E-05   -0.47947E-04  4275   0.579E-02
   1 F= -.16955704E+04 E0= -.16955704E+04  d E =-.457233E-13
the core state eigenenergies are
  49-  1s -35915.9176  2s  -5656.0055  2p  -5079.6415  3s  -1181.8841  3p   -995.2351
       3d   -721.6012  4s   -222.2579  4p   -161.9871  4d    -73.6916

       N       E                     dE             d eps       ncg     rms          rms(c)
DAV:  25    -0.111599590333E+04    0.18181E-03   -0.50128E-04  3570   0.495E-02    0.683E-01
DAV:  26    -0.111599592667E+04   -0.23346E-04   -0.19074E-04  3330   0.367E-02
   1 F= -.11159959E+04 E0= -.11159959E+04  d E =-.111470E-24
```

The transitions use 1380 bands on a 3×2×2 mesh, and are amplified 5e+07 times. These are VASP's rows round the strongest, with the energy in eV on its own scale and ε₂ along xx, yy and zz, cut of the off-diagonal columns, which aren't used:

```
  35802.419903037880      0.209381263437      0.119952181126      0.248809658985
  35802.444691926394      0.154979827163      0.079631174815      0.290619062924
  35802.469480814907      0.106363932022      0.061278363003      0.361516310865
  35802.494269703428      0.089874347143      0.069508886602      0.437675329788
  35802.519058591941      0.090972203328      0.090188665409      0.556419481919
  35802.543847480454      0.094424163432      0.106384715592      0.722778496110
  35802.568636368975      0.097927912350      0.118522156580      0.822585315177
  35802.593425257488      0.100366698593      0.142509904816      0.787714092180
  35802.618214146001      0.094926436841      0.176227166043      0.678383144811
  35802.643003034515      0.082773722762      0.197198591397      0.576361365759
  35802.667791923035      0.078765930079      0.187598714520      0.543052900629
  35802.692580811548      0.093280255412      0.148612165869      0.598394593875
  35802.717369700062      0.117304614087      0.105868885974      0.661498520509
```

In the strongest row the mean of xx, yy and zz is 0.346, so before any further broadening σ = 35802.6 eV × (0.346/5e+07) × 1919 Å³/(ħc = 1973.3 eV Å) = 0.0241 Mb, as 1 Å² is 100 Mb. The table's scale differs from the bands' by a constant, and on theirs that row is at 11.96 eV.

With the PAW file's arbitrary constant, the hole changes the energy by (-1115.996) − (-1695.570) = 579.575 eV, and the lowest empty level is at 3.104 eV. So on the scale with that constant, which isn't the photon's energy, the transitions begin at 582.679 eV. This site stands for Cs2, Cs6.

A hole in Cs3's 1s shell, on a 2×2×2 mesh. The settings with the hole are below, and then the last cycles without it and with it.

```
ENCUT = 450
LREAL = Auto
NBANDS = 300
ISMEAR = 0
SIGMA = 0.03
METAGGA = R2SCAN
ICORELEVEL = 2
CLNT = 2
CLN = 1
CLL = 0
CLZ = 1
NELECT = 576.0

       N       E                     dE             d eps       ncg     rms          rms(c)
DAV:   8    -0.169556981554E+04    0.90879E-04   -0.39172E-04  4485   0.528E-02    0.122E-01
DAV:   9    -0.169556982019E+04   -0.46519E-05   -0.48723E-04  4245   0.598E-02
   1 F= -.16955698E+04 E0= -.16955698E+04  d E =-.125006E-12
the core state eigenenergies are
  49-  1s -35916.6476  2s  -5656.7315  2p  -5080.3680  3s  -1182.6042  3p   -995.9551
       3d   -722.3218  4s   -222.9681  4p   -162.6963  4d    -74.3983

       N       E                     dE             d eps       ncg     rms          rms(c)
DAV:  37    -0.111545383174E+04    0.18706E-03   -0.75541E-04  4740   0.710E-02    0.125E+00
DAV:  38    -0.111545382826E+04    0.34830E-05   -0.23827E-04  3450   0.420E-02
   1 F= -.11154538E+04 E0= -.11154538E+04  d E =-.633082E-13
```

The transitions use 1380 bands on a 3×2×2 mesh, and are amplified 5e+07 times. These are VASP's rows round the strongest, with the energy in eV on its own scale and ε₂ along xx, yy and zz, cut of the off-diagonal columns, which aren't used:

```
  35802.241509004380      0.545489875167      0.090675221671      0.176494180490
  35802.266299399562      0.510273821951      0.086641994364      0.135554670918
  35802.291089794737      0.442076388253      0.084677968575      0.096369105857
  35802.315880189919      0.387438956205      0.077392950260      0.093818376114
  35802.340670585094      0.388906247025      0.078830717384      0.124896087050
  35802.365460980276      0.457512526566      0.096609181462      0.163614171799
  35802.390251375458      0.526701204604      0.114800679678      0.180853967091
  35802.415041770633      0.516605542407      0.123395695448      0.170209127122
  35802.439832165815      0.435058173733      0.128098454092      0.145554961882
  35802.464622560990      0.371717963420      0.127650930239      0.122332067724
  35802.489412956173      0.372371271618      0.115017817070      0.110615006814
  35802.514203351348      0.371006176381      0.098472826536      0.107773395550
  35802.538993746530      0.315575896956      0.092775100691      0.104124110867
```

In the strongest row the mean of xx, yy and zz is 0.274, so before any further broadening σ = 35802.4 eV × (0.274/5e+07) × 1919 Å³/(ħc = 1973.3 eV Å) = 0.0191 Mb, as 1 Å² is 100 Mb. The table's scale differs from the bands' by a constant, and on theirs that row is at 11.78 eV.

With the PAW file's arbitrary constant, the hole changes the energy by (-1115.454) − (-1695.570) = 580.116 eV, and the lowest empty level is at 2.868 eV. So on the scale with that constant, which isn't the photon's energy, the transitions begin at 582.984 eV. This site stands for Cs3.

A hole in Cs4's 1s shell, on a 2×2×2 mesh. The settings with the hole are below, and then the last cycles without it and with it.

```
ENCUT = 450
LREAL = Auto
NBANDS = 300
ISMEAR = 0
SIGMA = 0.03
METAGGA = R2SCAN
ICORELEVEL = 2
CLNT = 2
CLN = 1
CLL = 0
CLZ = 1
NELECT = 576.0

       N       E                     dE             d eps       ncg     rms          rms(c)
DAV:   8    -0.169556999440E+04    0.10544E-03   -0.55626E-04  5070   0.700E-02    0.118E-01
DAV:   9    -0.169556998548E+04    0.89107E-05   -0.34590E-04  4080   0.496E-02
   1 F= -.16955700E+04 E0= -.16955700E+04  d E =-.937965E-12
the core state eigenenergies are
  49-  1s -35916.5782  2s  -5656.6620  2p  -5080.2985  3s  -1182.5347  3p   -995.8856
       3d   -722.2523  4s   -222.8986  4p   -162.6268  4d    -74.3289

       N       E                     dE             d eps       ncg     rms          rms(c)
DAV:  26    -0.111552245627E+04    0.40682E-03   -0.45778E-03  6600   0.155E-01    0.547E-01
DAV:  27    -0.111552239963E+04    0.56634E-04   -0.71746E-04  4650   0.529E-02
   1 F= -.11155224E+04 E0= -.11155224E+04  d E =-.469188E-30
```

The transitions use 1380 bands on a 3×2×2 mesh, and are amplified 5e+07 times. These are VASP's rows round the strongest, with the energy in eV on its own scale and ε₂ along xx, yy and zz, cut of the off-diagonal columns, which aren't used:

```
  35802.263265599933      0.405829644586      0.083469012543      0.143689043192
  35802.288056145320      0.373078974848      0.065048456785      0.120098283272
  35802.312846690715      0.343361217312      0.053229398875      0.102633581845
  35802.337637236102      0.337103371624      0.058205074859      0.108302734713
  35802.362427781489      0.388222044507      0.079540882240      0.142645216811
  35802.387218326876      0.473724630350      0.102176719793      0.186602792954
  35802.412008872263      0.512862807794      0.112709314334      0.199510821713
  35802.436799417650      0.469406650910      0.116997900931      0.165022973893
  35802.461589963044      0.395289673496      0.119763627611      0.117579251767
  35802.486380508431      0.362483361725      0.110464763661      0.093455443502
  35802.511171053819      0.369060767834      0.087260863837      0.090289511419
  35802.535961599206      0.348117257103      0.066067842521      0.087387583460
  35802.560752144593      0.281214925231      0.063219055257      0.078281621241
```

In the strongest row the mean of xx, yy and zz is 0.275, so before any further broadening σ = 35802.4 eV × (0.275/5e+07) × 1919 Å³/(ħc = 1973.3 eV Å) = 0.0191 Mb, as 1 Å² is 100 Mb. The table's scale differs from the bands' by a constant, and on theirs that row is at 11.80 eV.

With the PAW file's arbitrary constant, the hole changes the energy by (-1115.522) − (-1695.570) = 580.048 eV, and the lowest empty level is at 2.868 eV. So on the scale with that constant, which isn't the photon's energy, the transitions begin at 582.916 eV. This site stands for Cs4.

A hole in Cs7's 1s shell, on a 2×2×2 mesh. The settings with the hole are below, and then the last cycles without it and with it.

```
ENCUT = 450
LREAL = Auto
NBANDS = 300
ISMEAR = 0
SIGMA = 0.03
METAGGA = R2SCAN
ICORELEVEL = 2
CLNT = 2
CLN = 1
CLL = 0
CLZ = 1
NELECT = 576.0

       N       E                     dE             d eps       ncg     rms          rms(c)
DAV:   8    -0.169557095748E+04    0.10230E-03   -0.49427E-04  5010   0.710E-02    0.125E-01
DAV:   9    -0.169557095231E+04    0.51661E-05   -0.31792E-04  4050   0.463E-02
   1 F= -.16955710E+04 E0= -.16955710E+04  d E =-.782617E-12
the core state eigenenergies are
  49-  1s -35916.0739  2s  -5656.1599  2p  -5079.7961  3s  -1182.0360  3p   -995.3870
       3d   -721.7533  4s   -222.4060  4p   -162.1348  4d    -73.8383

       N       E                     dE             d eps       ncg     rms          rms(c)
DAV:  29    -0.111596586055E+04    0.16213E-03   -0.47222E-04  4440   0.704E-02    0.377E-01
DAV:  30    -0.111596584576E+04    0.14794E-04   -0.25590E-04  3945   0.425E-02
   1 F= -.11159658E+04 E0= -.11159658E+04  d E =-.393826E-20
```

The transitions use 1380 bands on a 3×2×2 mesh, and are amplified 5e+07 times. These are VASP's rows round the strongest, with the energy in eV on its own scale and ε₂ along xx, yy and zz, cut of the off-diagonal columns, which aren't used:

```
  35802.377799322778      0.370369555254      0.065200648023      0.085561237995
  35802.402587065051      0.369056840307      0.072948730931      0.082464989341
  35802.427374807325      0.338572452122      0.073257044644      0.086069162099
  35802.452162549591      0.327376121945      0.074781050865      0.099996833362
  35802.476950291864      0.392687338714      0.092826611026      0.125198417554
  35802.501738034138      0.513143180927      0.123201081321      0.147799189982
  35802.526525776411      0.566492605630      0.140419387805      0.153948298923
  35802.551313518685      0.502905757503      0.132995173104      0.148987117206
  35802.576101260958      0.395138341279      0.113905768485      0.137772972957
  35802.600889003232      0.305711685895      0.097876348536      0.118090256652
  35802.625676745505      0.260421106523      0.092019727042      0.105739445199
  35802.650464487779      0.272629388921      0.093694226646      0.118493030391
  35802.675252230045      0.326353835394      0.097102820984      0.142584937436
```

In the strongest row the mean of xx, yy and zz is 0.287, so before any further broadening σ = 35802.5 eV × (0.287/5e+07) × 1919 Å³/(ħc = 1973.3 eV Å) = 0.02 Mb, as 1 Å² is 100 Mb. The table's scale differs from the bands' by a constant, and on theirs that row is at 11.91 eV.

With the PAW file's arbitrary constant, the hole changes the energy by (-1115.966) − (-1695.571) = 579.605 eV, and the lowest empty level is at 2.905 eV. So on the scale with that constant, which isn't the photon's energy, the transitions begin at 582.510 eV. This site stands for Cs7, Cs8.

The K edge of Cs8 gave nothing, since the electrons didn't settle.

### Cs2PoF6, a competing phase

Within 0.02 Å its space group is P3m1, and its cell of 9 atoms has these vectors in Å, which fix x, y and z: a₁ = (4.9109, -0.0019, -0.0016); a₂ = (0.0039, 6.4940, 0.0123); a₃ = (0.0062, 3.2378, 5.6334). Each atom's number in VASP's tables for this cell (a supercell has its own), its site and its fractional coordinates are:

(This output is printed above, under “Core-level photoemission of CsPoF3, polymorph S39”.)

(This table is printed above, under “Core-level photoemission of CsPoF3, polymorph S39”.)

Its holes are made in a supercell of 54 atoms, in which a hole's images lie at least 11.2 Å away. The electron leaves the cell, whose charge a uniform background cancels.

With this electronic permittivity, from r²SCAN for independent particles, the images' energy is 0.744 eV.

```
  frequency dependent      REAL DIELECTRIC FUNCTION (independent particle, no local field effects) density-density
     E(ev)        X           Y           Z
  ------------------------------------------------
    0.000000    2.670078    2.750364    2.750416
```

Only the diagonal is shown and used.

A hole in F2's 1s shell, on a 2×2×2 mesh. The settings with the hole are below, and then the last cycles without it and with it.

(This output is printed above, under “Core-level photoemission of CsPoF3, polymorph S39”.)

The transitions use 816 bands on a 3×3×3 mesh, and are amplified 20000 times. These are VASP's rows round the strongest, with the energy in eV on its own scale and ε₂ along xx, yy and zz, cut of the off-diagonal columns, which aren't used:

```
    666.209922048763      0.000904499812      0.007513287156      0.002482672561
    666.232946433605      0.007877723010      0.065375266375      0.021604361186
    666.255970818447      0.045152597361      0.374369314845      0.123728616049
    666.278995203289      0.170276173259      1.410555659054      0.466235548047
    666.302019588131      0.422389504638      3.496090688667      1.155702852803
    666.325043972973      0.689066181177      5.698730831953      1.884051830593
    666.348068357815      0.739095696989      6.107729051258      2.019520569590
    666.371092742657      0.521122030172      4.303227796630      1.423046216262
    666.394117127499      0.241484128193      1.992658372578      0.659045968484
    666.417141512340      0.073529905774      0.606332317731      0.200564241181
    666.440165897182      0.014709096344      0.121212607142      0.040100698374
    666.463190282024      0.001932765140      0.015917254881      0.005266653973
    666.486214666866      0.000166790668      0.001372776669      0.000454286448
```

In the strongest row the mean of xx, yy and zz is 2.96, so before any further broadening σ = 666.3 eV × (2.96/20000) × 1077 Å³/(ħc = 1973.3 eV Å) = 5.37 Mb, as 1 Å² is 100 Mb. The table's scale differs from the bands' by a constant, and on theirs that row is at 2.97 eV.

With the PAW file's arbitrary constant, the hole changes the energy by (-1094.944) − (-917.096) = -177.848 eV, and the lowest empty level is at 2.948 eV. So on the scale with that constant, which isn't the photon's energy, the transitions begin at -174.900 eV. This site stands for F1, F2.

A hole in Cs1's 1s shell, on a 2×2×2 mesh. The settings with the hole are below, and then the last cycles without it and with it.

```
ENCUT = 450
LREAL = Auto
NBANDS = 207
ISMEAR = 0
SIGMA = 0.03
METAGGA = R2SCAN
ICORELEVEL = 2
CLNT = 2
CLN = 1
CLL = 0
CLZ = 1
NELECT = 396.0

       N       E                     dE             d eps       ncg     rms          rms(c)
DAV:   8    -0.918800898876E+03    0.14979E-03   -0.55199E-04  3320   0.758E-02    0.490E-01
DAV:   9    -0.918800882869E+03    0.16007E-04   -0.86474E-05  2009   0.280E-02
   1 F= -.91880088E+03 E0= -.91880088E+03  d E =-.215550E-15
the core state eigenenergies are
  37-  1s -35915.9521  2s  -5656.0382  2p  -5079.6744  3s  -1181.9134  3p   -995.2643
       3d   -721.6308  4s   -222.2812  4p   -162.0097  4d    -73.7128

       N       E                     dE             d eps       ncg     rms          rms(c)
DAV:  20    -0.339439661339E+03    0.28657E-03   -0.82030E-04  3400   0.766E-02    0.144E+00
DAV:  21    -0.339439651890E+03    0.94491E-05   -0.53779E-04  3144   0.704E-02
   1 F= -.33943965E+03 E0= -.33943965E+03  d E =-.219471E-15
```

The transitions use 816 bands on a 3×3×3 mesh, and are amplified 5e+07 times. These are VASP's rows round the strongest, with the energy in eV on its own scale and ε₂ along xx, yy and zz, cut of the off-diagonal columns, which aren't used:

```
  35802.950086571400      0.206285959494      0.475194571805      0.482628050526
  35802.974873131112      0.151546142329      0.561487759470      0.583555147520
  35802.999659690824      0.131738041579      0.898923232608      0.940069339047
  35803.024446250536      0.159895040063      1.421518290420      1.462911750113
  35803.049232810241      0.227014524012      1.787280704877      1.802779011545
  35803.074019369953      0.340316561907      1.952203152574      1.944710841290
  35803.098805929665      0.484629927234      2.126876923534      2.109267593130
  35803.123592489377      0.542158435620      2.046023820299      2.018214546951
  35803.148379049082      0.456017831951      1.478596569843      1.449358821047
  35803.173165608794      0.384143415814      0.888481630844      0.871131856326
  35803.197952168506      0.507037445130      0.730810239136      0.717298614078
  35803.222738728218      0.780045204555      0.876711560876      0.847464370805
  35803.247525287923      0.955698647956      0.941586018622      0.898283139822
```

In the strongest row the mean of xx, yy and zz is 1.57, so before any further broadening σ = 35803.1 eV × (1.57/5e+07) × 1077 Å³/(ħc = 1973.3 eV Å) = 0.0615 Mb, as 1 Å² is 100 Mb. The table's scale differs from the bands' by a constant, and on theirs that row is at 12.49 eV.

With the PAW file's arbitrary constant, the hole changes the energy by (-339.440) − (-918.801) = 579.361 eV, and the lowest empty level is at 4.442 eV. So on the scale with that constant, which isn't the photon's energy, the transitions begin at 583.803 eV. This site stands for Cs1, Cs2.

### Po, a competing phase

Within 0.02 Å its space group is P3221, and its cell of 3 atoms has these vectors in Å, which fix x, y and z: a₁ = (3.9575, -2.2825, 0.0081); a₂ = (3.9575, 2.2825, 0.0081); a₃ = (-0.0054, 0.0000, 6.2515). Each atom's number in VASP's tables for this cell (a supercell has its own), its site and its fractional coordinates are:

```
  1 Po1   0.99999 0.71497 0.66688
  2 Po1   0.28503 0.00001 0.33312
  3 Po1   0.71505 0.28495 0.00000
```

| Site | Atoms in the cell | Neighbours (within 1.2 times either atom's nearest, as they are or scaled by covalent radii, with no atom but hydrogen between; a cation among anions lists only those) |
| --- | --- | --- |
| Po1 | 3 | 2 Po at 3.07 Å; 4 Po at 3.53 Å |

Its holes are made in a supercell of 36 atoms, in which a hole's images lie at least 11.1 Å away. It is taken as a metal, so the electron stays in the cell.

### The spectra

Each is the mean over directions and sites, broadened by a Gaussian of 0.7 eV and a Lorentzian of 0.4 eV. Energies are counted from where the reference's curve first reaches half its greatest height. Two crystals' maxima need not be the same features. So the reference's whole curve is moved, in steps of 0.01 eV up to 4 either way, and scaled, until it fits the other best by least squares, leaving out the last 4 eV. The misfit is the root mean square of what is left, as a share of the curve's own, and the shift is given only where that is under 15%. Transitions are kept up to 20 eV above the lowest empty level, or until bands run out, so an edge with weak low states ends soon after its main peak. A charged cell's images would raise a tightly bound final state by their energy and lower a free one by as much, so they aren't corrected for. The error bar is the largest of the difference between two crystals' image energies, the fit's own uncertainty, taken as half the range of shifts whose misfit is within a tenth of the best, and the spectra's step of 0.05 eV. Po's edge in CsPoF3 wasn't calculated. Cs's curve in S39 rests only on Cs1, Cs2, Cs3, Cs4 and Cs7 (of 8 sites). No edge came from Cs8, which may differ. In S39 these sites' edges stand in for their element's other sites: F2, F7, F8, F9, F10 and F13 (of 24 sites).

#### F

The curves' zero, the half height of Cs2PoF6's, lies at -175.11 eV on the scale with the file's constant. The cross-sections are in Mb per atom.

| Energy (eV) | CsPoF3 (S39) | Cs2PoF6 |
| --- | --- | --- |
| -3.15 | 0.00456 | 0.00445 |
| -2.90 | 0.00531 | 0.00517 |
| -2.65 | 0.00625 | 0.00605 |
| -2.40 | 0.00741 | 0.00717 |
| -2.15 | 0.0089 | 0.00864 |
| -1.90 | 0.0108 | 0.0107 |
| -1.65 | 0.0136 | 0.0135 |
| -1.40 | 0.0175 | 0.0181 |
| -1.15 | 0.0237 | 0.0255 |
| -0.90 | 0.0345 | 0.0398 |
| -0.65 | 0.0569 | 0.0727 |
| -0.40 | 0.109 | 0.15 |
| -0.15 | 0.222 | 0.291 |
| +0.10 | 0.391 | 0.431 |
| +0.35 | 0.519 | 0.453 |
| +0.60 | 0.508 | 0.381 |
| +0.85 | 0.41 | 0.351 |
| +1.10 | 0.348 | 0.387 |
| +1.35 | 0.35 | 0.395 |
| +1.60 | 0.35 | 0.325 |
| +1.85 | 0.304 | 0.216 |
| +2.10 | 0.237 | 0.128 |
| +2.35 | 0.192 | 0.083 |
| +2.60 | 0.176 | 0.0679 |
| +2.85 | 0.177 | 0.0643 |
| +3.10 | 0.179 | 0.0615 |
| +3.35 | 0.175 | 0.0595 |
| +3.60 | 0.167 | 0.0672 |
| +3.85 | 0.161 | 0.0981 |
| +4.10 | 0.164 | 0.166 |
| +4.35 | 0.178 | 0.268 |
| +4.60 | 0.201 | 0.387 |
| +4.85 | 0.23 | 0.53 |
| +5.10 | 0.258 | 0.679 |
| +5.35 | 0.287 | 0.749 |
| +5.60 | 0.32 | 0.692 |
| +5.85 | 0.353 | 0.564 |
| +6.10 | 0.375 | 0.434 |
| +6.35 | 0.377 | 0.342 |
| +6.60 | 0.358 | 0.294 |
| +6.85 | 0.323 | 0.281 |
| +7.10 | 0.282 | 0.294 |
| +7.35 | 0.25 | 0.316 |
| +7.60 | 0.232 | 0.327 |
| +7.85 | 0.23 | 0.311 |
| +8.10 | 0.243 | 0.282 |
| +8.35 | 0.272 | 0.259 |
| +8.60 | 0.313 | 0.24 |
| +8.85 | 0.356 | 0.22 |
| +9.10 | 0.395 | 0.204 |
| +9.35 | 0.419 | 0.2 |
| +9.60 | 0.428 | 0.207 |
| +9.85 | 0.429 | 0.222 |
| +10.10 | 0.429 | 0.232 |
| +10.35 | 0.431 | 0.226 |
| +10.60 | 0.428 | 0.215 |
| +10.85 | 0.416 | 0.213 |
| +11.10 | 0.399 | 0.226 |
| +11.35 | 0.387 | 0.255 |
| +11.60 | 0.379 | 0.299 |
| +11.85 | 0.368 | 0.341 |
| +12.10 | 0.353 | 0.353 |
| +12.35 | 0.337 | 0.333 |
| +12.60 | 0.323 | 0.303 |
| +12.85 | 0.312 | 0.281 |
| +13.10 | 0.305 | 0.271 |
| +13.35 | 0.302 | 0.271 |
| +13.60 | 0.301 | 0.274 |
| +13.85 | 0.3 | 0.278 |
| +14.10 | 0.299 | 0.285 |
| +14.35 | 0.297 | 0.3 |
| +14.60 | 0.296 | 0.312 |
| +14.85 | 0.294 | 0.313 |
| +15.10 | 0.292 | 0.305 |
| +15.35 | 0.29 | 0.3 |
| +15.60 | 0.287 | 0.301 |
| +15.85 | 0.286 | 0.307 |
| +16.10 | 0.288 | 0.317 |
| +16.35 | 0.294 | 0.338 |
| +16.60 | 0.302 | 0.375 |
| +16.85 | 0.312 | 0.413 |
| +17.10 | 0.323 | 0.428 |
| +17.35 | 0.337 | 0.409 |
| +17.60 | 0.353 | 0.373 |
| +17.85 | 0.366 | 0.338 |
| +18.10 | 0.376 | 0.313 |
| +18.35 | 0.381 | 0.298 |
| +18.60 | 0.382 | 0.286 |
| +18.85 |  | 0.274 |

#### Cs

The curves' zero, the half height of Cs2PoF6's, lies at 588.17 eV on the scale with the file's constant. The cross-sections are in Mb per atom.

| Energy (eV) | CsPoF3 (S39) | Cs2PoF6 |
| --- | --- | --- |
| -8.95 | 0 | 0 |
| -8.70 | 0 | 0 |
| -8.45 | 0 | 0 |
| -8.20 | 0.0000141 | 0 |
| -7.95 | 0.0000181 | 0 |
| -7.70 | 0.0000231 | 0 |
| -7.45 | 0.0000308 | 0 |
| -7.20 | 0.0000442 | 0 |
| -6.95 | 0.0000625 | 0 |
| -6.70 | 0.000081 | 0 |
| -6.45 | 0.0000957 | 0.0000243 |
| -6.20 | 0.000112 | 0.0000329 |
| -5.95 | 0.000136 | 0.0000445 |
| -5.70 | 0.000169 | 0.0000582 |
| -5.45 | 0.000217 | 0.000078 |
| -5.20 | 0.000286 | 0.000108 |
| -4.95 | 0.000376 | 0.000155 |
| -4.70 | 0.000484 | 0.000243 |
| -4.45 | 0.000632 | 0.000397 |
| -4.20 | 0.000858 | 0.000621 |
| -3.95 | 0.00118 | 0.000913 |
| -3.70 | 0.00161 | 0.00131 |
| -3.45 | 0.0021 | 0.00173 |
| -3.20 | 0.00252 | 0.00194 |
| -2.95 | 0.00277 | 0.00183 |
| -2.70 | 0.00291 | 0.00159 |
| -2.45 | 0.0031 | 0.00132 |
| -2.20 | 0.00341 | 0.00105 |
| -1.95 | 0.00382 | 0.000899 |
| -1.70 | 0.00427 | 0.000957 |
| -1.45 | 0.00466 | 0.00122 |
| -1.20 | 0.00479 | 0.00181 |
| -0.95 | 0.00477 | 0.00297 |
| -0.70 | 0.00488 | 0.00479 |
| -0.45 | 0.00517 | 0.00691 |
| -0.20 | 0.00547 | 0.00866 |
| +0.05 | 0.00569 | 0.00984 |
| +0.30 | 0.0059 | 0.0107 |
| +0.55 | 0.00617 | 0.0112 |
| +0.80 | 0.00647 | 0.0105 |
| +1.05 | 0.00671 | 0.00882 |
| +1.30 | 0.0068 | 0.00695 |
| +1.55 | 0.00681 | 0.00564 |
| +1.80 | 0.00691 | 0.00522 |
| +2.05 | 0.00724 | 0.00554 |
| +2.30 | 0.00781 | 0.00636 |
| +2.55 | 0.00859 | 0.00757 |
| +2.80 | 0.0095 | 0.00921 |
| +3.05 | 0.0104 | 0.0117 |
| +3.30 | 0.0113 | 0.0154 |
| +3.55 | 0.0117 | 0.0185 |
| +3.80 | 0.0116 | 0.0187 |
| +4.05 | 0.0111 | 0.0158 |
| +4.30 | 0.0105 | 0.0122 |
| +4.55 | 0.0098 | 0.00957 |
| +4.80 | 0.00906 | 0.00818 |
| +5.05 | 0.00838 | 0.00751 |
| +5.30 | 0.00784 | 0.00719 |
| +5.55 | 0.00751 | 0.0072 |
| +5.80 | 0.00731 | 0.00729 |
| +6.05 | 0.00719 | 0.00715 |
| +6.30 | 0.00711 | 0.00679 |
| +6.55 | 0.00709 | 0.0064 |
| +6.80 | 0.00706 | 0.00608 |
| +7.05 | 0.00695 | 0.0059 |
| +7.30 | 0.00672 | 0.00583 |
| +7.55 | 0.00645 | 0.00581 |
| +7.80 | 0.00622 | 0.00568 |
| +8.05 | 0.00606 | 0.00539 |
| +8.30 | 0.00598 | 0.00499 |
| +8.55 | 0.00596 | 0.00459 |
| +8.80 | 0.00596 | 0.0043 |
| +9.05 | 0.00598 | 0.00421 |
| +9.30 | 0.00602 | 0.00426 |
| +9.55 | 0.00605 | 0.00439 |
| +9.80 | 0.00606 | 0.00461 |
| +10.05 | 0.00608 | 0.00494 |
| +10.30 | 0.00613 | 0.0053 |
| +10.55 | 0.00618 | 0.00572 |
| +10.80 | 0.00613 | 0.00613 |
| +11.05 | 0.00598 | 0.00626 |
| +11.30 | 0.00586 | 0.00606 |
| +11.55 | 0.00581 | 0.00579 |
| +11.80 | 0.00583 | 0.00566 |
| +12.05 | 0.00588 | 0.00568 |
| +12.30 | 0.00594 | 0.00578 |
| +12.55 | 0.00597 | 0.00582 |
| +12.80 | 0.00594 | 0.00567 |
| +13.05 |  | 0.00541 |
| +13.30 |  | 0.00526 |
| +13.55 |  | 0.00535 |
| +13.80 |  | 0.00551 |
| +14.05 |  | 0.00549 |
| +14.30 |  | 0.00526 |

| Element | Phase | Reference | Up to five most prominent maxima, in eV (height in Mb) | Misfit to the reference (%) | Shift that aligns them (eV) |
| --- | --- | --- | --- | --- | --- |
| F | CsPoF3 (S39) | Cs2PoF6 | +0.5 (0.532), +6.2 (0.379), +10.4 (0.431) | 41.5 | shapes differ |
| F | Cs2PoF6 | Cs2PoF6 | +0.2 (0.462), +1.2 (0.401), +5.3 (0.749), +12.0 (0.353), +17.1 (0.428) | the reference |  |
| Cs | CsPoF3 (S39) | Cs2PoF6 | +3.6 (0.0117) | 30.7 | shapes differ |
| Cs | Cs2PoF6 | Cs2PoF6 | -3.2 (0.00194), +0.6 (0.0112), +3.7 (0.019), +11.0 (0.00626) | the reference |  |

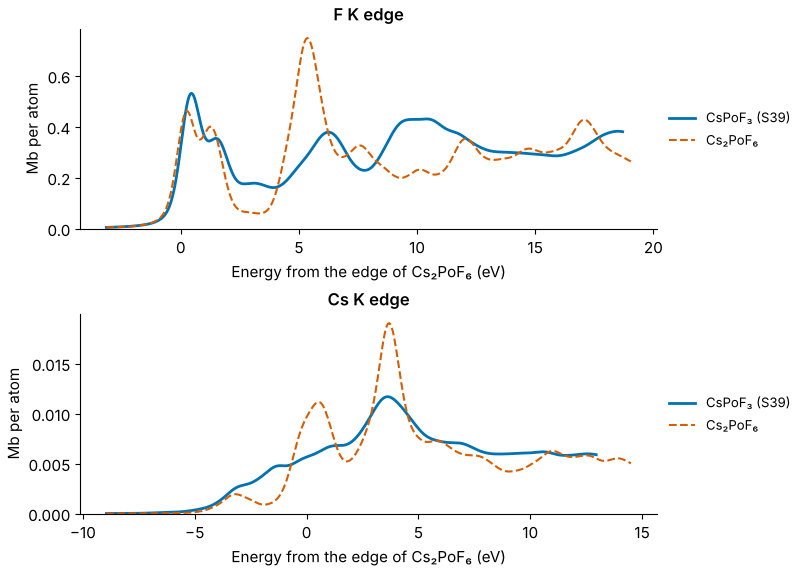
The K edges of a powder of CsPoF3 (S39) and of its competing phases, with a whole core hole, in r²SCAN. Lines are broadened by a Gaussian of 0.7 eV and a Lorentzian of 0.4 eV. The hole's lifetime isn't included, and would blur a heavy element's edge much more.

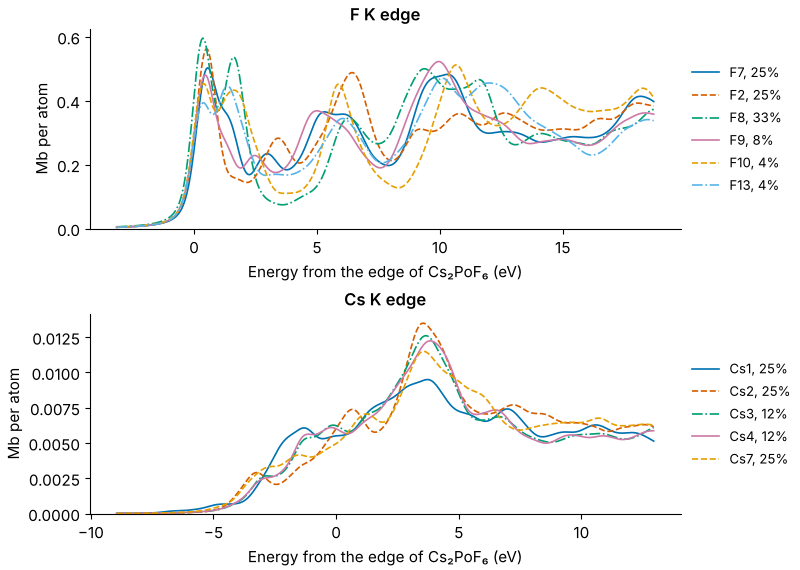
The K edges of single sites of CsPoF3 (S39), each with the share of the element's atoms that it stands for.

Each is the whole time from the start to the converged result. Like runs can differ several times over from one machine to another.

```
```

## Surface energies, cleavage and equilibrium shape of CsPoF₃, polymorph S39

### Set-up

The slabs are cut from polymorph S39, as DFT relaxed it. Miller indices refer to the conventional P1 cell with a = 7.822, b = 8.687 and c = 15.442 Å, α = 98.2°, β = 102.9° and γ = 106.0°.

A face's energy γ is what it costs to make a unit of its area, found from a slab with two faces: γ = (E_slab − N e_crystal)/2A, where the slab has N atoms and A is the area of one side. It sets which faces a crystal shows, where it cleaves, and how much small particles or thin films pay for their surface.

The many faces and cuts are ranked first in PET-MAD, an open machine-learned potential trained on r²SCAN, with the D3 dispersion correction added. The faces tried are the lattice's densest planes and those whose planes of atoms lie furthest apart. Each is cut between every two planes of atoms, through a plane whose atoms can be shared between the two sides, and along the path that breaks the weakest bonds, which needn't be flat. Every slab has the crystal's own composition. The lowest cuts are relaxed with their middle held, first in their own symmetry and then after a random shake of 0.1 Å.

### The ranking in PET-MAD

| Face | Spacing of lattice planes (Å) | Widest empty space between planes of atoms (Å) | Faces of its kind, with their opposites |
| --- | --- | --- | --- |
| (001) | 14.69 | 1.81 | 2 |
| (010) | 8.15 | 0.56 | 2 |
| (0 1 −1) | 7.89 | 0.73 | 2 |
| (1 0 −1) | 7.33 | 0.97 | 2 |
| (100) | 7.22 | 0.75 | 2 |
| (011) | 6.54 | 0.57 | 2 |
| (1 −1 0) | 6.54 | 0.67 | 2 |
| (0 1 −2) | 6.17 | 0.67 | 2 |
| (−1 1 1) | 6.15 | 0.56 | 2 |
| (1 0 −2) | 6.05 | 0.82 | 2 |
| (1 −4 1) | 2.17 | 1.30 | 2 |
| (101) | 5.87 | 0.81 | 2 |

For the cuts that were relaxed the program returned the following, with energies in J/m². Each relaxation has at most 90 steps, and a shake is kept only if it gains over 0.02 J/m² and 4%. A result is rejected if an atom moves over 3 Å, atoms come too close, the slab swells by 2.4 Å or its surface energy falls below −0.03 J/m², which may also drop a real reconstruction. Broken bonds are counted for one surface cell, whose area is given. A bond's cutoff is put in the widest gap among that pair's distances in the crystal, between 1.15 and 1.4 times the shortest, which gives 3.90 Å for Cs–F, 2.72 Å for Po–F and 3.96 Å for Po–Po.

| Face | Atoms | Area (Å²) | Like sides | Broken bonds | Largest move (Å) | As cut | Relaxed | Shaken |
| --- | --- | --- | --- | --- | --- | --- | --- | --- |
| (001) | 80 | 130.6 | no | 16 Cs–F | 0.30 | 0.217 | 0.182 | 0.182 |
| (001) | 40 | 65.3 | no | 8 Cs–F | 0.30 | 0.217 | 0.182 | 0.182 |
| (001) | 80 | 130.6 | no | 18 Cs–F | 0.98 | 0.302 | 0.236 | 0.236 |
| (001) | 40 | 65.3 | no | 10 Cs–F | 1.00 | 0.367 | 0.279 | 0.278 |
| (010) | 80 | 117.7 | no | 10 Cs–F, 1 Po–Po | 1.28 | 0.386 | 0.289 | 0.289 |
| (010) | 80 | 117.7 | no | 10 Cs–F, 1 Po–Po | 1.20 | 0.379 | 0.300 | 0.300 |
| (1 0 −1) | 160 | 261.6 | no | 32 Cs–F, 2 Po–F | 2.37 | 0.545 | 0.313 | 0.312 |
| (1 0 −1) | 80 | 130.8 | no | 16 Cs–F, 1 Po–F | 2.37 | 0.545 | 0.313 | 0.312 |
| (1 0 −2) | 160 | 316.9 | no | 28 Cs–F, 6 Po–F | 0.59 | 0.427 | 0.315 | 0.315 |
| (1 0 −2) | 80 | 158.5 | no | 14 Cs–F, 3 Po–F | 0.58 | 0.427 | 0.315 | 0.315 |
| (0 1 −1) | 80 | 121.5 | no | 10 Cs–F, 1 Po–Po | 1.63 | 0.434 | 0.319 | 0.319 |
| (1 −1 0) | 80 | 146.6 | no | 16 Cs–F, 1 Po–Po | 1.46 | 0.413 | 0.323 | 0.323 |
| (011) | 80 | 146.6 | no | 16 Cs–F, 1 Po–Po | 1.16 | 0.436 | 0.325 | 0.325 |
| (011) | 80 | 146.6 | no | 15 Cs–F, 6 Po–F, 3 Po–Po | 2.32 | 0.587 | 0.334 | 0.331 |
| (−1 1 1) | 80 | 156.0 | no | 16 Cs–F, 1 Po–Po | 0.50 | 0.395 | 0.335 | 0.335 |
| (011) | 160 | 293.2 | no | 30 Cs–F, 4 Po–F, 2 Po–Po | 2.89 | 0.720 | 0.360 | 0.337 |
| (1 0 −1) | 160 | 261.6 | no | 32 Cs–F, 2 Po–F | 2.40 | 0.569 | 0.341 | 0.338 |
| (1 0 −1) | 80 | 130.8 | no | 12 Cs–F | 0.94 | 0.507 | 0.354 | 0.354 |
| (0 1 −2) | 160 | 311.1 | no | 32 Cs–F, 3 Po–F, 2 Po–Po | 2.74 | 0.492 | 0.357 | 0.357 |
| (011) | 80 | 146.6 | no | 15 Cs–F, 2 Po–F, 1 Po–Po | 1.88 | 0.720 | 0.360 | 0.358 |
| (100) | 160 | 265.5 | no | 42 Cs–F, 6 Po–F | 1.59 | 0.548 | 0.361 | 0.361 |
| (100) | 80 | 132.8 | no | 21 Cs–F, 3 Po–F | 1.59 | 0.548 | 0.361 | 0.361 |
| (1 −1 0) | 80 | 146.6 | no | 13 Cs–F, 7 Po–F, 3 Po–Po | 2.83 | 0.717 | 0.364 | rejected |
| (0 1 −2) | 160 | 311.1 | no | 34 Cs–F, 3 Po–F, 2 Po–Po | 1.75 | 0.537 | 0.366 | 0.366 |
| (1 −1 0) | 80 | 146.6 | no | 19 Cs–F, 1 Po–Po | 1.10 | 0.493 | 0.370 | 0.370 |
| (−1 1 1) | 160 | 312.0 | no | 8 Po–F, 36 Cs–F, 4 Po–Po | 1.66 | 0.595 | 0.374 | 0.374 |
| (−1 1 1) | 80 | 156.0 | no | 4 Po–F, 18 Cs–F, 2 Po–Po | 1.66 | 0.595 | 0.374 | 0.374 |
| (0 1 −1) | 80 | 121.5 | no | 4 Po–F, 2 Po–Po, 9 Cs–F | 2.98 | 0.662 | 0.405 (cut to 40 steps, as more were rejected) | 0.374 |
| (−1 1 1) | 80 | 156.0 | no | 19 Cs–F, 1 Po–Po | 1.04 | 0.500 | 0.380 | 0.380 |
| (0 1 −1) | 80 | 121.5 | no | 7 Cs–F, 2 Po–F, 1 Po–Po | 1.48 | 0.662 | 0.398 | 0.398 |
| (1 −1 0) | 80 | 146.6 | no | 14 Cs–F, 5 Po–F, 2 Po–Po | 2.72 | 0.760 | 0.400 (cut to 40 steps, as more were rejected) | rejected |
| (101) | 80 | 163.3 | no | 20 Cs–F, 4 Po–F | 0.78 | 0.528 | 0.404 | 0.404 |
| (101) | 80 | 163.3 | no | 4 Po–F, 20 Cs–F | 0.83 | 0.533 | 0.409 | 0.409 |
| (010) | 160 | 235.5 | no | 28 Cs–F, 2 Po–F, 2 Po–Po | 2.99 | 0.630 | 0.417 | 0.412 |
| (010) | 80 | 117.7 | no | 14 Cs–F, 1 Po–F, 1 Po–Po | 2.99 | 0.630 | 0.417 | 0.412 |
| (010) | 80 | 117.7 | no | 11 Cs–F, 3 Po–F, 2 Po–Po | 1.38 | 0.670 | 0.417 | 0.417 |
| (1 0 −1) | 80 | 130.8 | no | 15 Cs–F, 4 Po–Po | 2.83 | 0.862 | 0.420 | rejected |
| (101) | 160 | 326.7 | no | 52 Cs–F | 0.85 | 0.584 | 0.421 (cut to 15 steps, as more were rejected) | rejected |
| (101) | 80 | 163.3 | no | 26 Cs–F | 0.85 | 0.584 | 0.421 (cut to 15 steps, as more were rejected) | rejected |
| (0 1 −1) | 160 | 243.0 | no | 30 Cs–F, 8 Po–F, 4 Po–Po | 1.49 | 0.682 | 0.424 | 0.424 |
| (1 −1 0) | 80 | 146.6 | no | 16 Cs–F, 5 Po–F, 2 Po–Po | 2.70 | 0.645 | 0.424 | 0.424 |
| (1 0 −1) | 80 | 130.8 | no | 12 Cs–F, 4 Po–Po | 2.99 | 0.913 | 0.549 (cut to 15 steps, as more were rejected) | 0.428 |
| (011) | 80 | 146.6 | no | 15 Cs–F, 2 Po–F, 1 Po–Po | 1.20 | 0.768 | 0.439 (cut to 15 steps, as more were rejected) | rejected |
| (1 −4 1) | 200 | 441.7 | no | 4 Po–Po, 46 Cs–F | 1.22 | 0.495 | 0.441 (cut to 40 steps, as more were rejected) | rejected |
| (1 −4 1) | 200 | 441.7 | no | 14 Po–F, 8 Po–Po, 36 Cs–F | 1.27 | 0.719 | 0.445 | 0.435 |
| (0 1 −1) | 80 | 121.5 | no | 8 Cs–F, 2 Po–F, 1 Po–Po | 1.26 | 0.618 | 0.448 | 0.448 |
| (1 −4 1) | 200 | 441.7 | no | 4 Po–Po, 49 Cs–F | 1.22 | 0.521 | 0.450 (cut to 40 steps, as more were rejected) | rejected |
| (1 −1 0) | 160 | 293.3 | no | 4 Po–Po, 28 Cs–F, 10 Po–F | 1.43 | 0.762 | 0.451 (cut to 15 steps, as more were rejected) | rejected |
| (101) | 80 | 163.3 | no | 26 Cs–F | 0.92 | 0.635 | 0.463 (cut to 15 steps, as more were rejected) | rejected |
| (101) | 80 | 163.3 | no | 29 Cs–F | 0.82 | 0.609 | 0.472 (cut to 15 steps, as more were rejected) | rejected |
| (100) | 80 | 132.8 | no | 18 Cs–F | 2.13 | 0.647 | 0.498 (cut to 40 steps, as more were rejected) | rejected |
| (1 0 −2) | 80 | 158.5 | no | 23 Cs–F, 4 Po–Po | 2.39 | 0.803 | 0.499 (cut to 40 steps, as more were rejected) | rejected |
| (1 −4 1) | 200 | 441.7 | no | 38 Cs–F, 14 Po–F, 8 Po–Po | 1.10 | 0.742 | 0.502 (cut to 40 steps, as more were rejected) | rejected |
| (100) | 80 | 132.8 | no | 21 Cs–F | 1.91 | 0.650 | 0.517 (cut to 40 steps, as more were rejected) | rejected |
| (1 0 −2) | 80 | 158.5 | no | 20 Cs–F, 4 Po–Po | 1.10 | 0.878 | 0.639 (cut to 15 steps, as more were rejected) | rejected |

A face's best cut is its lowest, though a tie within 5% goes to one with like sides, and then to the one with fewest atoms.

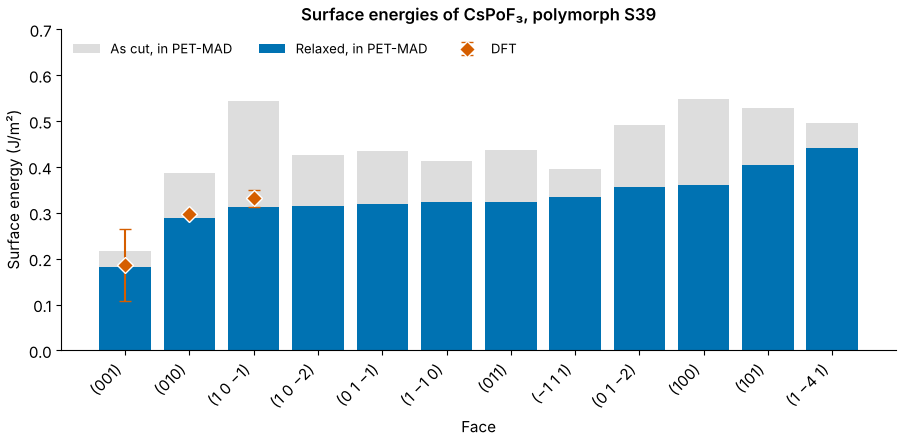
The energy of each face's best cut, before and after relaxing in PET-MAD, and in DFT for the faces that were run there, with their numerical errors where those are larger than the markers.

### The equilibrium shape

By Wulff's construction, the shape of least surface energy for its volume has each face at a distance from the centre in proportion to its γ. A face whose plane lies outside the others' doesn't appear. Where a slab's sides differ, both get their mean energy.

| Face | γ (J/m²) | Share of the area |
| --- | --- | --- |
| (001) | 0.182 | 41% |
| (010) | 0.289 | 17% |
| (1 0 −1) | 0.313 | 13% |
| (1 0 −2) | 0.315 | 3% |
| (0 1 −1) | 0.319 | 7% |
| (1 −1 0) | 0.323 | 11% |
| (011) | 0.325 | none |
| (−1 1 1) | 0.335 | 4% |
| (0 1 −2) | 0.357 | none |
| (100) | 0.361 | 3% |
| (101) | 0.404 | none |
| (1 −4 1) | 0.441 | none |

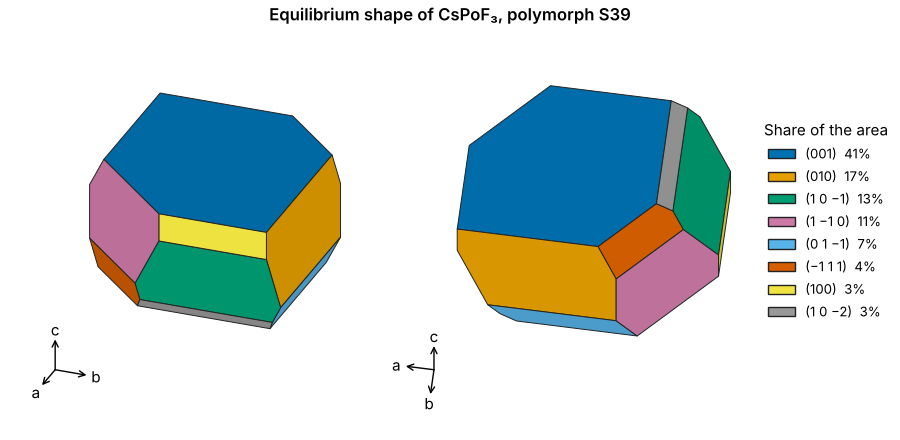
The equilibrium shape by Wulff's construction from PET-MAD's surface energies, seen from two directions. Faces that symmetry makes equal share a colour with their opposites, and the arrows are the cell's edges.

The mean over the area is Σ share × γ = 0.259 J/m², and the faces' spread about it is 25% of that. With the distances in units of γ, the shape has an area of 1.366 and a volume of 0.1181, so its shape factor A/V^(2/3) is 5.68, against (36π)^(1/3) = 4.84 for a sphere. The crystal has 23.98 Å³ an atom, so a particle whose volume is that of a cube of side L has a surface energy per atom of 16.19 meV/Å² × 5.68 × 23.98 Å³/L, which is 44 meV for 5 nm, 11 meV for 20 nm and 2 meV for 100 nm.

### Slabs in DFT

The faces (001), (010) and (1 0 −1) are calculated in r²SCAN+rVV10, in VASP with a 600 eV cutoff. Each run starts from PET-MAD's slab. After each DFT point, the next geometry is the least of PET-MAD's energy with its slope corrected to DFT's forces, within 0.2 Å.

#### The (001) face

The slab has 40 atoms in 1 repeat of the crystal, and as cut is 14.7 Å thick between its outermost atoms, with 16.4 Å of vacuum. Its surface cell is 7.822 by 8.687 Å at 106.0°, with an area of 65.31 Å², and its k-mesh is 3×3×1. The cut breaks 8 Cs–F bonds in each surface cell. Its two sides differ, so a dipole correction is applied, and the energy is the mean of the two. The 10 atoms nearest the middle are held.

The crystal itself is calculated first, in a cell with the same surface vectors and a 3×3×2 mesh, so that errors of the mesh cancel. VASP printed:

```
  FREE ENERGIE OF THE ION-ELECTRON SYSTEM (eV)
  ---------------------------------------------------
  free  energy   TOTEN  =      -844.80471059 eV

  energy  without entropy=     -844.80471059  energy(sigma->0) =     -844.80471059

 POSITION                                       TOTAL-FORCE (eV/Angst)
 -----------------------------------------------------------------------------------
      4.67885     -0.81290      9.19216        -0.023698      0.003474     -0.019501
      5.35422      3.44043      3.63546        -0.000408     -0.000714      0.002972
      3.82991      5.43464     11.68805         0.007777     -0.006631     -0.003176
      3.64752      5.40093      3.78764        -0.006342     -0.011861     -0.021605
      1.24317      7.05825      4.08159         0.003433      0.006115     -0.005697
      6.45337      3.84958      8.80393         0.005150     -0.005720     -0.001887
      4.82066     -0.61243     11.90968        -0.004781      0.004113      0.001572
      5.94728      1.29004     10.33232        -0.005625      0.010985     -0.001023
      5.18796      3.19914      0.97722        -0.004512      0.002457      0.002899
      3.87618      5.46363      1.17733         0.002757     -0.001791     -0.000939
      6.65143      3.73008     11.89059        -0.001025     -0.001007      0.000960
      1.01181      7.21385      0.93428        -0.000211      0.000811     -0.003979
      4.03743      5.52228      9.07251         0.013328     -0.013177      0.016757
      6.51843     -0.31345      3.65129         0.012509      0.010694      0.010112
      3.62673      2.94815      9.21475        -0.001241     -0.002452     -0.007294
      4.30574      0.82739      2.54956         0.001292      0.007648      0.003277
      2.46838      2.70415      4.02727        -0.003622     -0.007854      0.008906
      7.63365     -0.14035      8.79848         0.008356      0.001127     -0.009785
      3.94043      2.81080     11.87509         0.009371      0.005459     -0.004534
      8.51635     -2.30620     10.60344         0.004197      0.003620      0.000388
      2.41031      2.54347      0.90621         0.016766      0.013823      0.026883
      6.21491     -0.18914      0.92783        -0.006358     -0.000173      0.001324
      7.69467      0.06213     11.97656         0.009541      0.010388      0.016044
      1.61033      4.76678      2.24449        -0.006271      0.003120      0.004448
      4.42837      3.47286      6.42366         0.001163     -0.001573      0.003372
      8.59863     -2.18660     13.78238        -0.000970      0.003089     -0.000390
      6.51053      6.20326      2.59214        -0.004223     -0.002079     -0.003958
      1.16578      4.74710     10.29259         0.007540     -0.000302      0.005632
      5.68325     -0.94996      6.42639         0.015653      0.004161      0.004172
      5.84692      1.56936     13.75619         0.000360     -0.000147      0.000808
      7.60829      2.09972      2.37434        -0.004329     -0.001476     -0.002353
      2.45967      0.60972     10.46461         0.006200      0.004502      0.004496
      2.60301      7.22679      2.38635        -0.011406     -0.021163      0.009040
      5.02810      4.03936     10.47323        -0.033444      0.009885     -0.003593
      0.76185      4.54738      5.56602        -0.007084     -0.003791      0.001837
      6.95567      6.37161      7.28767        -0.011777      0.007824     -0.008326
      3.58797      3.63074      2.37513         0.005785     -0.000709     -0.027394
      6.38331     -0.73478     10.47321         0.010968     -0.025352     -0.001415
      2.02336      0.43778      5.58356        -0.010275      0.010330      0.010320
      8.06434      2.15393      7.27790         0.005455     -0.015653     -0.009370
 -----------------------------------------------------------------------------------
    total drift:                                0.003470     -0.005598      0.001278
```

Its 40 atoms have −844.8047 eV, or −21.12012 eV each, and its largest force is 0.035 eV/Å. Those leftover forces are taken off the slab's, and the work that they do is added back to its energy, so that only the face moves the atoms.

The slab's point 1:

```
       N       E                     dE             d eps       ncg     rms          rms(c)
DAV:   1    -0.843246878845E+03   -0.84325E+03   -0.20746E-05  1824   0.485E-02    0.900E-02
DAV:   2    -0.843246874063E+03    0.47818E-05   -0.18022E-05  1864   0.376E-02    0.706E-02
DAV:   3    -0.843246872946E+03    0.11169E-05   -0.68421E-05  2568   0.488E-02    0.143E-02
DAV:   4    -0.843246872934E+03    0.12020E-07   -0.11163E-05  1896   0.289E-02    0.783E-03
DAV:   5    -0.843246872561E+03    0.37339E-06   -0.71697E-06  1768   0.221E-02
   1 F= -.84324687E+03 E0= -.84324687E+03  d E =-.524893E-52

  FREE ENERGIE OF THE ION-ELECTRON SYSTEM (eV)
  ---------------------------------------------------
  free  energy   TOTEN  =      -843.24687256 eV

  energy  without entropy=     -843.24687256  energy(sigma->0) =     -843.24687256

 dipolmoment           0.000000      0.000000      0.017752 electrons x Angstroem

 POSITION                                       TOTAL-FORCE (eV/Angst)
 -----------------------------------------------------------------------------------
      4.31737      7.36852     10.17809         0.005722      0.099534      0.019275
      0.23840      4.89324      9.92148         0.069766      0.004261     -0.030916
      5.34354      4.06055     10.08995        -0.015007     -0.042682     -0.004213
     -0.80305      8.17106      9.97416        -0.011271      0.060252      0.020480
      0.61723      2.25799     10.45017        -0.077206     -0.022619     -0.123996
      5.97782      1.49822     11.20887         0.044460     -0.004695     -0.040257
     -1.39037      5.89298     11.77936        -0.000834     -0.014126     -0.022926
      1.85782      0.23386     12.66808        -0.000708      0.004238     -0.008795
      0.79954      4.60509     12.66585        -0.017309      0.013789     -0.037748
     -0.00464      2.03573     12.97231         0.048066      0.020414     -0.035488
      4.44655      7.76371     13.12349        -0.005622      0.022083     -0.054641
      5.62049      3.76837     13.17780         0.060200      0.006783     -0.038844
      1.79000      4.91921     17.89469         0.057017     -0.023193      0.024619
      3.00886      0.55970     17.90014        -0.096380     -0.003344      0.038236
      0.74908      2.24126     18.08705        -0.039556     -0.015502      0.015686
     -1.15697      4.12250     18.34989        -0.003993      0.004368      0.039457
     -2.25027      8.05664     18.38497         0.016117      0.002031      0.009599
      0.04021      6.30267     19.34470        -0.007708      0.019732      0.009922
      2.64391      2.76748     19.77720        -0.020894     -0.017722      0.050903
      0.20326      2.10159     20.63108         0.070623      0.017250      0.119100
     -1.77285      7.85395     21.06504        -0.065318      0.040773      0.003098
      3.31322      0.34222     20.88792        -0.031844      0.057421     -0.017464
     -0.88839      4.54146     21.12281        -0.012428     -0.013337     -0.002991
      1.88647      5.26329     20.99653         0.060430     -0.016485      0.039567
      6.02383      6.15772      8.33894        -0.001301      0.001023     -0.011027
      1.66443      7.16509     11.44734         0.005478     -0.013746      0.052230
      3.15437      2.89212     11.68714        -0.010266     -0.009567      0.056162
      0.98387      0.18297     15.51987        -0.012212      0.009921      0.021285
     -0.16039      4.10959     15.52260         0.021820     -0.000660      0.000499
      5.51206      1.44026     19.32204         0.010127      0.000555     -0.045647
      4.50984      5.63598     19.61989         0.011659      0.018030     -0.051537
      0.16338      6.71911     22.70427        -0.005839     -0.019249     -0.002139
      0.06528      0.36386     11.46263         0.019016     -0.148881      0.122228
     -0.83450      3.91569     11.47621        -0.098888      0.044270      0.137804
      5.13917      1.25750     14.66223         0.029690      0.002451      0.091122
      4.00153      5.49734     14.67977        -0.000514     -0.000949      0.012797
      2.22069      7.21348     16.37411        -0.000964     -0.056973     -0.017970
      3.51117      3.08173     16.38388        -0.071408      0.031473     -0.095851
      0.58073      4.31313     19.58470         0.024502      0.042987     -0.094859
      1.60301      0.78660     19.57807         0.052776     -0.099909     -0.146762
 -----------------------------------------------------------------------------------
    total drift:                                0.003320     -0.002233     -0.026024
```

The slab's point 2:

```
       N       E                     dE             d eps       ncg     rms          rms(c)
DAV:   1    -0.811741395219E+03   -0.81174E+03   -0.54275E+03  3440   0.323E+02    0.155E+01
DAV:   2    -0.842706788451E+03   -0.30965E+02   -0.32409E+02  3984   0.836E+01    0.494E+00
DAV:   3    -0.843624832990E+03   -0.91804E+00   -0.10119E+01  4232   0.144E+01    0.535E+00
DAV:   4    -0.843500519976E+03    0.12431E+00   -0.56780E-01  4344   0.390E+00    0.453E+00
DAV:   5    -0.843295324903E+03    0.20520E+00   -0.49374E-01  4400   0.412E+00    0.226E+00
DAV:   6    -0.843279240325E+03    0.16085E-01   -0.40666E-01  4184   0.301E+00    0.103E+00
DAV:   7    -0.843280139762E+03   -0.89944E-03   -0.65498E-02  4176   0.177E+00    0.513E-01
DAV:   8    -0.843281334447E+03   -0.11947E-02   -0.15070E-02  4232   0.539E-01    0.315E-01
DAV:   9    -0.843282022813E+03   -0.68837E-03   -0.17966E-03  4096   0.311E-01    0.154E-01
DAV:  10    -0.843282169470E+03   -0.14666E-03   -0.16346E-03  4088   0.277E-01    0.490E-02
DAV:  11    -0.843282633446E+03   -0.46398E-03   -0.53341E-04  3560   0.115E-01    0.383E-02
DAV:  12    -0.843282762106E+03   -0.12866E-03   -0.50801E-05  2648   0.615E-02    0.251E-02
DAV:  13    -0.843283289879E+03   -0.52777E-03   -0.20900E-04  3096   0.626E-02    0.212E-02
DAV:  14    -0.843283550903E+03   -0.26102E-03   -0.88470E-05  3032   0.445E-02    0.114E-02
DAV:  15    -0.843283642165E+03   -0.91262E-04   -0.13134E-05  1896   0.309E-02    0.682E-03
DAV:  16    -0.843283784349E+03   -0.14218E-03   -0.92806E-05  2872   0.306E-02    0.121E-02
DAV:  17    -0.843283845875E+03   -0.61526E-04   -0.10321E-05  1936   0.313E-02    0.488E-03
DAV:  18    -0.843283869509E+03   -0.23634E-04   -0.27941E-05  2200   0.210E-02    0.580E-03
DAV:  19    -0.843283902195E+03   -0.32686E-04   -0.12195E-05  1856   0.211E-02    0.250E-03
DAV:  20    -0.843283931294E+03   -0.29098E-04   -0.99152E-06  1872   0.177E-02    0.224E-03
DAV:  21    -0.843283948094E+03   -0.16800E-04   -0.74913E-06  1816   0.169E-02    0.261E-03
DAV:  22    -0.843283957171E+03   -0.90766E-05   -0.65086E-06  1824   0.151E-02
   1 F= -.84328396E+03 E0= -.84328396E+03  d E =-.245198E-27

  FREE ENERGIE OF THE ION-ELECTRON SYSTEM (eV)
  ---------------------------------------------------
  free  energy   TOTEN  =      -843.28395717 eV

  energy  without entropy=     -843.28395717  energy(sigma->0) =     -843.28395717

 dipolmoment           0.000000      0.000000     -0.005981 electrons x Angstroem
```

The slab's point 3, which is its lowest:

```
       N       E                     dE             d eps       ncg     rms          rms(c)
DAV:   1    -0.839453711514E+03   -0.83945E+03   -0.68742E+02  2808   0.111E+02    0.508E+00
DAV:   2    -0.842966906454E+03   -0.35132E+01   -0.37630E+01  3568   0.346E+01    0.139E+00
DAV:   3    -0.843313183603E+03   -0.34628E+00   -0.34453E+00  3976   0.690E+00    0.156E+00
DAV:   4    -0.843307140928E+03    0.60427E-02   -0.15312E-01  4304   0.147E+00    0.130E+00
DAV:   5    -0.843286983675E+03    0.20157E-01   -0.63389E-02  3960   0.137E+00    0.551E-01
DAV:   6    -0.843288169828E+03   -0.11862E-02   -0.31236E-02  4136   0.710E-01    0.354E-01
DAV:   7    -0.843288689865E+03   -0.52004E-03   -0.67794E-03  4280   0.551E-01    0.154E-01
DAV:   8    -0.843288936882E+03   -0.24702E-03   -0.11932E-03  4080   0.202E-01    0.125E-01
DAV:   9    -0.843288998299E+03   -0.61417E-04   -0.18879E-04  3680   0.844E-02    0.755E-02
DAV:  10    -0.843289164154E+03   -0.16585E-03   -0.46351E-04  3792   0.117E-01    0.318E-02
DAV:  11    -0.843289243337E+03   -0.79183E-04   -0.12294E-04  3376   0.598E-02    0.128E-02
DAV:  12    -0.843289274344E+03   -0.31007E-04   -0.90080E-06  1856   0.220E-02    0.112E-02
DAV:  13    -0.843289425129E+03   -0.15078E-03   -0.17552E-05  1776   0.240E-02    0.775E-03
DAV:  14    -0.843289489857E+03   -0.64728E-04   -0.24736E-05  2112   0.247E-02    0.501E-03
DAV:  15    -0.843289498869E+03   -0.90126E-05   -0.85805E-06  1848   0.216E-02
   1 F= -.84328950E+03 E0= -.84328950E+03  d E =-.397738E-25

  FREE ENERGIE OF THE ION-ELECTRON SYSTEM (eV)
  ---------------------------------------------------
  free  energy   TOTEN  =      -843.28949887 eV

  energy  without entropy=     -843.28949887  energy(sigma->0) =     -843.28949887

 dipolmoment           0.000000      0.000000      0.009465 electrons x Angstroem

 POSITION                                       TOTAL-FORCE (eV/Angst)
 -----------------------------------------------------------------------------------
      4.32253      7.49775     10.09302         0.013680      0.021435      0.025161
      0.28030      4.87633      9.94060        -0.002180      0.000843      0.003585
      5.33673      3.96783     10.04652        -0.002725     -0.003343      0.002772
     -0.75085      8.19934     10.01105        -0.000508      0.007532      0.007397
      0.53094      2.22162     10.36416        -0.021739     -0.015083     -0.003722
      5.98484      1.49966     11.31678         0.008036      0.001774      0.009340
     -1.50627      5.87629     11.65872         0.003171      0.001730      0.010701
      1.87741      0.18071     12.69272         0.001358      0.000049      0.010071
      0.71024      4.68287     12.68030         0.007307      0.011862      0.009573
      0.11434      2.07776     12.93777         0.004429     -0.002972     -0.013794
      4.44655      7.76371     13.12349        -0.031727     -0.001606      0.015674
      5.62049      3.76837     13.17780         0.034588      0.009751     -0.027203
      1.79000      4.91921     17.89469         0.068092     -0.009968     -0.015954
      3.00886      0.55970     17.90014        -0.048262      0.001071      0.006704
      0.67769      2.22844     18.10776         0.001712     -0.015473      0.017051
     -1.14211      4.17611     18.35687        -0.022416     -0.002821     -0.022968
     -2.21384      8.01948     18.35738        -0.008477      0.001459     -0.021097
      0.10593      6.32330     19.41500        -0.010727      0.026005     -0.007521
      2.65627      2.76382     19.71416         0.000255     -0.008608      0.002841
      0.27436      2.13073     20.69246         0.022340     -0.022542      0.014657
     -1.82282      7.86177     21.03315        -0.055116      0.023069     -0.013013
      3.27994      0.37409     20.90583         0.045253      0.056373     -0.018883
     -0.90991      4.52632     21.09672        -0.041903     -0.037950      0.003121
      1.89834      5.19518     21.05128         0.072707     -0.010575      0.017173
     -1.75507      6.15817      8.36819        -0.003221      0.006201      0.002844
      1.70840      7.16589     11.47361        -0.008907     -0.007061      0.000700
      3.09398      2.88480     11.72008        -0.002880      0.000880      0.003935
      0.98387      0.18297     15.51987        -0.006378      0.008915      0.012839
     -0.16039      4.10959     15.52260         0.019581      0.001480      0.009912
      5.53502      1.46172     19.32863         0.003093     -0.004771     -0.011244
      4.48819      5.63791     19.57385         0.006800      0.007249     -0.002314
      0.11414      6.69464     22.65023         0.006472      0.007944      0.122903
      0.08919      0.35996     11.46819         0.007969     -0.011031     -0.013803
     -0.86267      3.90572     11.46038        -0.012005     -0.010840      0.019010
      5.13917      1.25750     14.66223         0.017200     -0.003532      0.055935
      4.00153      5.49734     14.67977        -0.007015      0.006175      0.011685
      2.22069      7.21348     16.37411         0.005584     -0.045046     -0.007823
      3.51117      3.08173     16.38388        -0.045808      0.028911     -0.061273
      0.59569      4.30919     19.59791         0.000614     -0.003346     -0.073074
      1.60172      0.78147     19.57118        -0.018245     -0.014139     -0.081902
 -----------------------------------------------------------------------------------
    total drift:                               -0.004084      0.011213      0.009899
```

For each point the relaxation's driver returned the following. Its force is the largest on a free atom, after the crystal's are taken off.

| Point | Energy (eV) | Work added back (eV) | Largest force (eV/Å) | Surface energy (J/m²) | Expected further fall (J/m²) | Electronic cycles |
| --- | --- | --- | --- | --- | --- | --- |
| 1 | −843.2469 | −0.0002 | 0.211 | 0.1911 | 0.0073 | 5 |
| 2 | −843.2840 | −0.0017 | 0.127 | 0.1863 | 0.0021 | 22 |
| 3 | −843.2895 | −0.0017 | 0.123 | 0.1856 | 0.0010 | 15 |

At the lowest point, γ = (E_slab + W − N e_crystal)/2A = (−843.2895 + (−0.0017) − 40 × (−21.12012))/(2 × 65.31) = 0.01159 eV/Å², or 0.186 J/m². PET-MAD gave 0.182. The largest force on a held atom is 0.08 eV/Å. The relaxation ends here, since a further step is expected to gain under 0.004 J/m².

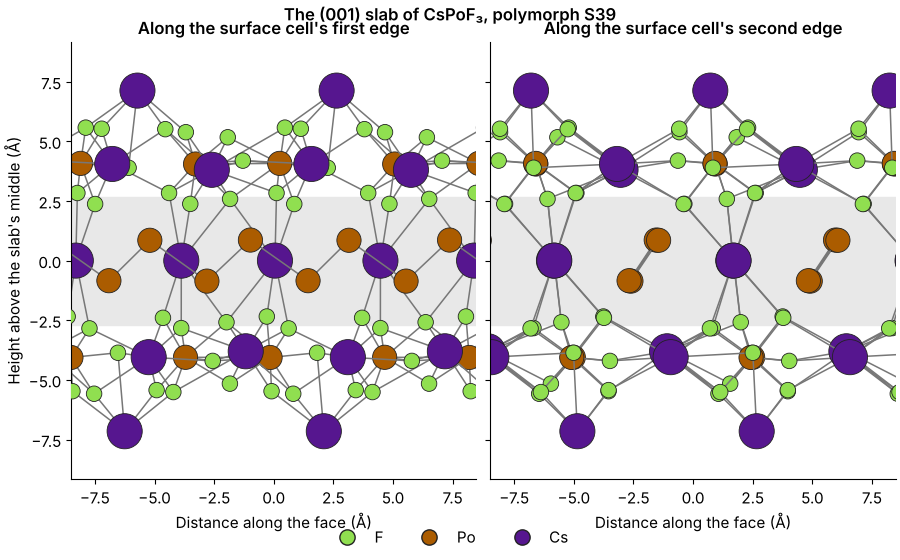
The (001) slab at its lowest point in DFT, seen edge on from two directions, with vacuum above and below. The grey band spans the atoms that were held where the crystal has them.

To test the thickness, the same cut is relaxed in PET-MAD with more repeats and a deeper skin of free atoms, in the cut's own symmetry. It returned:

| Atoms | Thickness (Å) | Energy (eV) | Crystal's energy per atom (eV) | γ (J/m²) |
| --- | --- | --- | --- | --- |
| 40 | 14.66 | −182.1063 | −4.589769 | 0.1821 |
| 80 | 29.35 | −365.7094 | −4.589769 | 0.1806 |
| 120 | 44.04 | −549.9269 | −4.589769 | 0.1037 |

The last repeat changes γ about as much as the one before, or more, so this test hasn't settled. The freed atoms may be relaxing as they would in the crystal, and not because of the face.

To test the mesh, the first point is run again on 4×4×1, with the crystal on 4×4×2. The crystal's energy and then the slab's:

```
  FREE ENERGIE OF THE ION-ELECTRON SYSTEM (eV)
  ---------------------------------------------------
  free  energy   TOTEN  =      -844.80674376 eV

  energy  without entropy=     -844.80674376  energy(sigma->0) =     -844.80674376

  FREE ENERGIE OF THE ION-ELECTRON SYSTEM (eV)
  ---------------------------------------------------
  free  energy   TOTEN  =      -843.24857049 eV

  energy  without entropy=     -843.24857049  energy(sigma->0) =     -843.24857049
```

With −0.0002 eV of work added back, they give 0.1911 J/m² against 0.1911, a change of 0.0000.

Once relaxed it has Cs outermost. The atom that moved most is Cs 32, by 0.24 Å. The atoms are numbered in the order of VASP's output. In the table x and y lie in the face and z is the height above the slab's middle, all in Å. The move is from the atom's place in the crystal, and a positive outward move is away from the middle. Neighbours are counted out to the bonds' cutoffs.

| Atom | x | y | z | Move | Outward | Neighbours in the crystal, as cut and relaxed |
| --- | --- | --- | --- | --- | --- | --- |
| F 1 | 4.323 | 7.498 | −5.428 | 0.154 | −0.091 | 4, 3, 3 |
| F 2 | 0.280 | 4.876 | −5.581 | 0.124 | +0.083 | 4, 4, 4 |
| F 3 | 5.337 | 3.968 | −5.475 | 0.070 | −0.016 | 4, 3, 3 |
| F 4 | −0.751 | 8.199 | −5.510 | 0.128 | +0.062 | 4, 4, 4 |
| F 5 | 0.531 | 2.222 | −5.157 | 0.143 | −0.091 | 4, 3, 3 |
| F 6 | 5.985 | 1.500 | −4.204 | 0.033 | +0.024 | 5, 4, 4 |
| F 7 | −1.506 | 5.876 | −3.862 | 0.036 | −0.013 | 3, 3, 3 |
| F 8 | 1.877 | 0.181 | −2.828 | 0.059 | +0.039 | 4, 4, 4 |
| F 9 | 0.710 | 4.683 | −2.841 | 0.099 | +0.067 | 4, 4, 4 |
| F 10 | 0.114 | 2.078 | −2.583 | 0.109 | −0.054 | 5, 5, 5 |
| F 11 | 4.447 | 7.764 | −2.398 | held |  | 3, 3, 3 |
| F 12 | 5.620 | 3.768 | −2.343 | held |  | 3, 3, 3 |
| F 13 | 1.790 | 4.919 | 2.373 | held |  | 3, 3, 3 |
| F 14 | 3.009 | 0.560 | 2.379 | held |  | 3, 3, 3 |
| F 15 | 0.678 | 2.228 | 2.587 | 0.104 | −0.061 | 5, 5, 5 |
| F 16 | −1.142 | 4.176 | 2.836 | 0.101 | +0.068 | 4, 4, 4 |
| F 17 | −2.214 | 8.019 | 2.836 | 0.048 | +0.046 | 4, 4, 4 |
| F 18 | 0.106 | 6.323 | 3.894 | 0.030 | −0.014 | 3, 3, 3 |
| F 19 | 2.656 | 2.764 | 4.193 | 0.024 | +0.015 | 5, 4, 4 |
| F 20 | 0.274 | 2.131 | 5.171 | 0.145 | −0.092 | 4, 3, 3 |
| F 21 | −1.823 | 7.862 | 5.512 | 0.102 | +0.062 | 4, 4, 4 |
| F 22 | 3.280 | 0.374 | 5.385 | 0.128 | −0.081 | 4, 3, 3 |
| F 23 | −0.910 | 4.526 | 5.576 | 0.165 | +0.091 | 4, 4, 4 |
| F 24 | 1.898 | 5.195 | 5.530 | 0.090 | −0.021 | 4, 3, 3 |
| Cs 25 | −1.755 | 6.158 | −7.153 | 0.222 | −0.178 | 9, 5, 5 |
| Cs 26 | 1.708 | 7.166 | −4.048 | 0.057 | −0.003 | 8, 8, 8 |
| Cs 27 | 3.094 | 2.885 | −3.801 | 0.051 | −0.032 | 9, 9, 9 |
| Cs 28 | 0.984 | 0.183 | −0.001 | held |  | 6, 6, 6 |
| Cs 29 | −0.160 | 4.110 | 0.001 | held |  | 6, 6, 6 |
| Cs 30 | 5.535 | 1.462 | 3.807 | 0.061 | −0.060 | 9, 9, 9 |
| Cs 31 | 4.488 | 5.638 | 4.053 | 0.061 | +0.013 | 8, 8, 8 |
| Cs 32 | 0.114 | 6.695 | 7.129 | 0.240 | −0.202 | 9, 5, 5 |
| Po 33 | 0.089 | 0.360 | −4.053 | 0.058 | +0.003 | 8, 8, 8 |
| Po 34 | −0.863 | 3.906 | −4.061 | 0.044 | +0.022 | 9, 9, 9 |
| Po 35 | 5.139 | 1.258 | −0.859 | held |  | 2, 2, 2 |
| Po 36 | 4.002 | 5.497 | −0.841 | held |  | 2, 2, 2 |
| Po 37 | 2.221 | 7.213 | 0.853 | held |  | 2, 2, 2 |
| Po 38 | 3.511 | 3.082 | 0.863 | held |  | 2, 2, 2 |
| Po 39 | 0.596 | 4.309 | 4.077 | 0.065 | +0.028 | 9, 9, 9 |
| Po 40 | 1.602 | 0.781 | 4.050 | 0.037 | +0.002 | 8, 8, 8 |

These are the cut slab's bonds that have an atom within 2 Å of the outermost ones, with the same pairs of atoms after relaxing.

| Bond | Count | Mean and range as cut (Å) | Relaxed (Å) |
| --- | --- | --- | --- |
| Cs–F | 24 | 3.161 (2.94 to 3.74) | 3.110 (2.78 to 3.88) |
| Po–F | 12 | 2.218 (2.11 to 2.50) | 2.219 (2.13 to 2.46) |

The surface stress f is the face's pull on the crystal along it. VASP printed these stresses for the slab's lowest point and then for the crystal, where a negative one is tension. x and y are those of the coordinates above, in which the surface cell's edges are (7.822, 0.000) and (−2.399, 8.349) Å.

```
  Direction    XX          YY          ZZ          XY          YZ          ZX
  in kB       0.57628     0.33202    -0.91074    -0.13922    -0.02447     0.10928

  Direction    XX          YY          ZZ          XY          YZ          ZX
  in kB      -2.20334    -2.52192    -2.02279     0.13458    -0.06270     0.09285
```

With the slab's cell of 2027.3 Å³, and the 959.3 Å³ that its atoms fill in the crystal, f = −0.01 (σ_slab V_slab − σ_crystal V_crystal)/2A in N/m. So f_xx = −0.01 × (0.576 × 2027.3 − (−2.203) × 959.3)/(2 × 65.31) = −0.25 N/m, and likewise f_yy = −0.24 and f_xy = 0.03. Its principal values are −0.28 and −0.21 N/m. A positive value means that the face would shrink, and each is the mean of the slab's two sides.

At point 2, one step from the lowest, the slab's stress was:

```
  Direction    XX          YY          ZZ          XY          YZ          ZX
  in kB      -0.26363    -0.35868    -1.71904    -0.14652    -0.04883    -0.10566
```

That step changes a principal value by at most 0.12 N/m.

At the starting geometry the slab's stress on the usual mesh, and then the slab's and the crystal's on the finer mesh, were:

```
  Direction    XX          YY          ZZ          XY          YZ          ZX
  in kB       1.24502     0.36838    -1.34629    -0.11733    -0.06328     0.04808

  Direction    XX          YY          ZZ          XY          YZ          ZX
  in kB       1.33110     0.43282    -1.23493    -0.11007    -0.06295     0.05040

  Direction    XX          YY          ZZ          XY          YZ          ZX
  in kB      -2.16962    -2.54548    -1.98435     0.15369    -0.06317     0.09034
```

There f_xx, f_yy and f_xy are −0.36, −0.24 and 0.03 N/m on the usual mesh, and −0.37, −0.25 and 0.03 on the finer. The largest change of a principal value is 0.01 N/m.

The error bar of this face's principal stresses, in N/m, is 0.119 for the last step and 0.012 for the mesh, which combine as √(0.119² + 0.012²) = 0.120. It leaves out the thickness and the held atoms.

By Tersoff and Hamann's rule, an STM's current follows the density of the states between the Fermi level and the bias, at the tip. The tip is set to follow the density that those states have on average 2.5 Å above the outermost atom, or 8 times their largest near 5 Å if that is more. From VASP's partial densities the program returned:

| States | Window on the slab's zero (eV) | Levels in it | Density followed (e/Å³) | Lowest and highest tip (Å) | Corrugation (Å) |
| --- | --- | --- | --- | --- | --- |
| filled | −1.17 to −0.66 | 5 | 6.26e−07 | −1.29 and 1.32 | at least 2.61 |
| empty | 0.00 to 0.51 | 2 | 7.34e−07 | −1.83 and 1.40 | at least 3.23 |

The tip is kept between −2.0 and 5 Å. An image that rests on few levels depends on the k-mesh. A crystal with a gap would have to be doped, or be a thin film on a conductor, to be imaged.

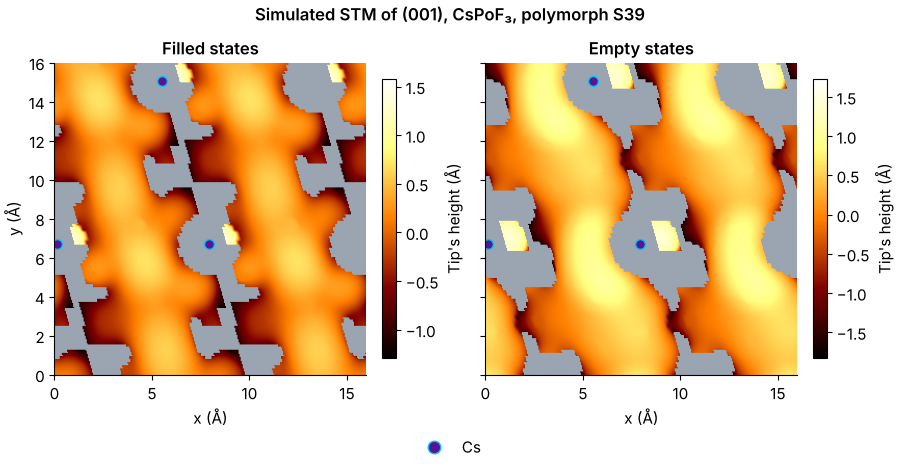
The (001) slab's upper side in a simulated constant-current STM, from its filled and empty states within 0.5 eV of the gap. Heights are from the outermost atom, and the atoms within 1.2 Å of that are marked in the left half. In the grey areas the tip came within 1.5 Å of an atom, or within 0.15 Å of its lowest allowed height, before it reached that current, and gaps of under about 1 Å between such areas are grey too.

#### The (010) face

The slab has 80 atoms in 2 repeats of the crystal, and as cut is 17.2 Å thick between its outermost atoms, with 16.4 Å of vacuum. Its surface cell is 7.822 by 15.442 Å at 77.1°, with an area of 117.74 Å², and its k-mesh is 3×2×1. The cut breaks 10 Cs–F bonds and 1 Po–Po bond in each surface cell. For speed the projectors are applied in real space, here and in the crystal's run. Its two sides differ, so a dipole correction is applied, and the energy is the mean of the two. The 30 atoms nearest the middle are held.

The crystal itself is calculated first, in a cell with the same surface vectors and a 3×2×3 mesh, so that errors of the mesh cancel. VASP printed:

```
  FREE ENERGIE OF THE ION-ELECTRON SYSTEM (eV)
  ---------------------------------------------------
  free  energy   TOTEN  =      -844.81132050 eV

  energy  without entropy=     -844.81132050  energy(sigma->0) =     -844.81132050

 POSITION                                       TOTAL-FORCE (eV/Angst)
 -----------------------------------------------------------------------------------
      1.34690      7.61851      7.07674        -0.023440      0.020743     -0.002198
      4.42141     12.14563      1.86519        -0.001208     -0.003246      0.000774
      2.89710      4.72358      5.57117         0.005286      0.003897     -0.007629
      2.71471     12.42561      3.81155        -0.005955      0.018819     -0.016530
      8.13218     12.50099      5.49305         0.002806      0.005571      0.005783
      5.52056      7.19154      3.39407         0.006187      0.003071     -0.007064
      1.48870      5.01051      7.86631        -0.007611     -0.000270      0.004006
      5.01447      5.14068      1.23046        -0.003931      0.002701      0.011024
      4.25515     14.68687      1.04875        -0.002807     -0.003480      0.004022
      2.94337     14.98651      3.30223         0.005341     -0.001267     -0.002164
      5.71862      4.15338      3.95208         0.001082     -0.001555     -0.000972
      7.90082     15.60622      4.95701        -0.002628      0.004523      0.000108
      3.10462      7.29504      5.08504         0.012623     -0.017843     -0.009082
      3.18648     13.13459      6.35310         0.012564     -0.009635      0.011535
      2.69392      6.59363      2.60423        -0.003176      0.008012     -0.003292
      0.97378     14.45903      7.22557        -0.003860     -0.001867      0.007955
      9.35738     11.60236      1.23235        -0.005263     -0.010530     -0.006238
      4.30169      8.14967      7.64699         0.008995      0.008991     -0.000114
      3.00762      3.96759      3.05164         0.003963      0.007280      0.004536
      5.18440      5.91498      5.92799         0.005700     -0.000896      0.004285
      9.29932     14.61285      0.39341         0.015692     -0.022176      0.018812
      2.88295     15.81937      5.87917        -0.000936     -0.003026      0.000144
      6.76186      3.26782      0.39160         0.011767     -0.014767      0.013742
      8.49934     13.79285      2.85546        -0.007269     -0.002518      0.004341
      3.49556      9.43192      2.50622         0.001379     -0.004050     -0.000731
      5.26668      2.83904      6.73949        -0.001374     -0.001090      0.003042
      5.57772     13.76757      4.33319        -0.004108      0.002544     -0.003299
      0.23297      5.93503      4.59525         0.007388     -0.005057      0.000855
      2.35130     10.28746      6.33851         0.015552     -0.003395      0.005313
      4.91411      1.86064      2.25135         0.001374      0.000787     -0.000325
      6.67548     13.08323      0.28127        -0.004700      0.001073     -0.001488
      1.52686      4.86290      0.59550         0.006273     -0.003119      0.005070
      1.67020     14.19208      5.28701        -0.011373     -0.014466     -0.018410
      4.09529      5.60407      3.94411        -0.033953      0.008168      0.009411
      7.65086     10.50368      3.36732        -0.004177     -0.002244     -0.003471
      6.02286      9.22235      5.52374        -0.010847      0.011382      0.004039
      2.65516     13.41708      1.77544         0.007358      0.025619     -0.006316
      3.05136      6.38551      7.43297         0.010488     -0.005399     -0.026534
      6.51323     11.41322      7.50849        -0.009792     -0.007162      0.013647
      7.13153      8.31007      1.40588         0.006589      0.005878     -0.016589
 -----------------------------------------------------------------------------------
    total drift:                                0.001716      0.003154     -0.003863
```

Its 40 atoms have −844.8113 eV, or −21.12028 eV each, and its largest force is 0.036 eV/Å. Those leftover forces are taken off the slab's, and the work that they do is added back to its energy, so that only the face moves the atoms.

The slab's point 1:

```
       N       E                     dE             d eps       ncg     rms          rms(c)
DAV:   1    -0.169539510082E+04   -0.16954E+04   -0.13465E+01  6472   0.405E+01    0.118E+01
DAV:   2    -0.168461665812E+04    0.10778E+02   -0.63987E+00  6384   0.212E+01    0.548E+00
DAV:   3    -0.168468348541E+04   -0.66827E-01   -0.27326E+00  6664   0.751E+00    0.515E+00
DAV:   4    -0.168455721926E+04    0.12627E+00   -0.24315E-01  6952   0.322E+00    0.467E+00
DAV:   5    -0.168528181996E+04   -0.72460E+00   -0.22067E-01  6376   0.564E+00    0.494E+00
DAV:   6    -0.168502708862E+04    0.25473E+00   -0.34646E-01  6608   0.441E+00    0.377E+00
DAV:   7    -0.168463991801E+04    0.38717E+00   -0.20406E-01  6824   0.381E+00    0.313E+00
DAV:   8    -0.168435320063E+04    0.28672E+00   -0.13802E-01  6688   0.296E+00    0.110E+00
DAV:   9    -0.168450179598E+04   -0.14860E+00   -0.11344E-01  6176   0.144E+00    0.275E+00
DAV:  10    -0.168437223506E+04    0.12956E+00   -0.22390E-02  5984   0.193E+00    0.152E+00
DAV:  11    -0.168440042232E+04   -0.28187E-01   -0.46449E-02  5992   0.104E+00    0.108E+00
DAV:  12    -0.168439371635E+04    0.67060E-02   -0.16323E-02  6312   0.708E-01    0.143E+00
DAV:  13    -0.168436837291E+04    0.25343E-01   -0.14783E-02  5752   0.852E-01    0.629E-01
DAV:  14    -0.168437338919E+04   -0.50163E-02   -0.12563E-02  5448   0.410E-01    0.375E-01
DAV:  15    -0.168437427086E+04   -0.88167E-03   -0.30967E-03  5984   0.255E-01    0.383E-01
DAV:  16    -0.168438031523E+04   -0.60444E-02   -0.46771E-03  6240   0.295E-01    0.856E-01
DAV:  17    -0.168437589570E+04    0.44195E-02   -0.72305E-03  5184   0.415E-01    0.628E-01
DAV:  18    -0.168437608314E+04   -0.18744E-03   -0.67018E-03  4568   0.184E-01    0.635E-02
DAV:  19    -0.168437826334E+04   -0.21802E-02   -0.17958E-03  5104   0.120E-01    0.513E-02
DAV:  20    -0.168437913175E+04   -0.86841E-03   -0.36530E-04  4960   0.699E-02    0.902E-02
DAV:  21    -0.168437962197E+04   -0.49022E-03   -0.16474E-04  4080   0.801E-02    0.495E-02
DAV:  22    -0.168438007324E+04   -0.45127E-03   -0.20367E-04  4256   0.461E-02    0.462E-02
DAV:  23    -0.168438026131E+04   -0.18807E-03   -0.82166E-05  3344   0.388E-02    0.734E-02
DAV:  24    -0.168438047374E+04   -0.21242E-03   -0.77186E-05  3256   0.310E-02    0.614E-02
DAV:  25    -0.168438065266E+04   -0.17892E-03   -0.28902E-05  3048   0.271E-02    0.107E-01
DAV:  26    -0.168438068767E+04   -0.35008E-04   -0.46908E-05  3120   0.331E-02    0.279E-02
DAV:  27    -0.168438079541E+04   -0.10774E-03   -0.39600E-05  3040   0.281E-02    0.153E-02
DAV:  28    -0.168438083184E+04   -0.36431E-04   -0.27575E-05  3120   0.227E-02    0.205E-02
DAV:  29    -0.168438089291E+04   -0.61074E-04   -0.14684E-05  2928   0.196E-02    0.794E-03
DAV:  30    -0.168438093217E+04   -0.39251E-04   -0.10922E-05  2920   0.167E-02    0.371E-03
DAV:  31    -0.168438096421E+04   -0.32040E-04   -0.93759E-06  2928   0.138E-02    0.600E-03
DAV:  32    -0.168438099064E+04   -0.26431E-04   -0.72401E-06  2912   0.143E-02    0.972E-03
DAV:  33    -0.168438100712E+04   -0.16489E-04   -0.53348E-06  2848   0.104E-02
   1 F= -.16843810E+04 E0= -.16843721E+04  d E =-.178362E-01

  FREE ENERGIE OF THE ION-ELECTRON SYSTEM (eV)
  ---------------------------------------------------
  free  energy   TOTEN  =     -1684.38100712 eV

  energy  without entropy=    -1684.36317094  energy(sigma->0) =    -1684.37208903

 dipolmoment           0.000000      0.000000      0.401285 electrons x Angstroem

 POSITION                                       TOTAL-FORCE (eV/Angst)
 -----------------------------------------------------------------------------------
      9.67932     14.54421      8.28409         0.280995     -0.058728      0.090539
      5.12117     14.22135      9.77126        -0.203675      0.023225     -0.033517
      9.60033     11.77079      9.15143         0.120277      0.004860      0.013266
      4.29587     12.02117      8.55961        -0.150824      0.216545      0.029427
      2.82586      6.43296     10.40449        -0.012354     -0.035709      0.034066
      8.82264     13.61403     10.86517         0.132885      0.006063      0.072004
      3.43098      3.77413     10.87054        -0.027048      0.122050      0.080408
     10.88361     14.95555     11.41373         0.088994     -0.027594     -0.087489
      5.39519      7.13680     11.21146         0.064990      0.012319     -0.006252
      3.54046     12.09960     11.37464        -0.208904      0.284075     -0.088537
      5.93909      4.36927     11.58863        -0.085780      0.054723      0.065735
      4.66385      0.68542     12.71359         0.006971     -0.085094      0.038267
      3.10352      7.30887     12.95485        -0.024278      0.008656     -0.015974
      8.13849     12.50082     13.42258         0.057816      0.113164      0.112896
      2.79760      4.72404     13.51798         0.097244      0.010017     -0.144133
      7.26027      0.76686     13.78791         0.081024      0.103693      0.285225
      5.18440      5.91498     13.83673         0.110077     -0.120200      0.097979
      3.18648     13.13459     14.26184         0.241815     -0.187678     -0.111566
      9.16872      7.61851     14.98548        -0.040556      0.105251     -0.053107
      8.79560     14.45903     15.13430        -0.047630      0.166535     -0.380207
      4.30169      8.14967     15.55573         0.072264      0.172722      0.039311
      1.48870      5.01051     15.77504         0.054453      0.084146      0.173087
      4.36272      5.09268     16.44791         0.058042     -0.051775      0.034105
      3.45568      1.38520     16.44972        -0.036708      0.000604     -0.127631
      6.23332      1.45922     17.10506         0.045815      0.050336     -0.046463
      2.61532      6.96554     17.28677         0.075822     -0.029382     -0.012972
      6.95824     13.42722     17.28866        -0.078942     -0.103170     -0.049594
      9.84408     13.97049     17.92150         0.050769     -0.015250     -0.069008
      8.11660      8.41848     18.66054        -0.069925      0.100370     -0.028444
      2.65569      0.56520     18.91177        -0.001434      0.002081     -0.129715
      8.43029      5.79244     19.10795        -0.129714      0.055848      0.074591
      4.92154      1.75886     19.35854         0.112057      0.055865     -0.189003
      3.12141      9.01639     19.45038         0.034329      0.067477     -0.126014
      8.13738     14.25047     19.86786         0.019978      0.068103     -0.117918
      3.18712      5.87834     20.16201         0.043008      0.030500     -0.077060
      2.10341      2.50858     21.02163        -0.107291      0.031641     -0.094569
      8.32277      9.01920     21.20774        -0.008032     -0.013213     -0.076158
      5.73756     14.45086     21.77581         0.412663      0.294980     -0.463682
      8.46939      6.43629     21.69504        -0.130019     -0.010925     -0.062419
      4.77026      2.89728     21.71248         0.032283     -0.059445     -0.019087
      2.82590      7.90529     21.90409        -0.005716     -0.042027     -0.039126
      5.35335      0.24722     22.37159        -0.014213     -0.000219     -0.031653
      6.77575      9.92240     23.34154        -0.007458     -0.087722     -0.102227
      3.08587      1.53385     23.29039         0.114363     -0.119073     -0.295027
      9.44334      9.85612     23.88580        -0.027743      0.089790      0.014897
      6.15408      7.23039     23.28772         0.210314     -0.017335     -0.031737
      1.74949      7.07080     24.56235        -0.124891      0.030201     -0.043241
      7.35747      8.47954     25.43617         0.191415     -0.102609     -0.242987
      7.13008     12.99884      8.13346        -0.059424      0.002511     -0.028202
      5.40290      1.86844     10.06436        -0.007510      0.042578      0.047528
      3.59197      9.27543      9.91482        -0.010937      0.010169      0.018497
      5.64243     14.14588     12.58956         0.009297     -0.016148     -0.008711
      8.12974      6.20075     12.12360        -0.014239      0.039974      0.016430
     10.17312     10.28746     14.24724         0.106368     -0.160925     -0.003529
      5.26668      2.83904     14.64823         0.017959      0.167682      0.038647
      4.27634     14.90809     16.33758        -0.048574      0.044103      0.182018
      6.94954      6.68776     16.65181         0.113508     -0.025543     -0.093263
      2.51497      3.68550     18.30766        -0.028876      0.055818      0.003493
      8.91824     11.25678     18.56253        -0.044956     -0.027970      0.070977
      7.60472      0.71016     20.39600        -0.003287      0.019918      0.034506
      5.63584      7.47941     20.43563         0.008401     -0.018473      0.064720
      8.05218     12.39662     22.59727         0.035367     -0.019148      0.021231
      2.85898      4.77047     22.97418        -0.015983     -0.000080      0.023614
      4.24562      8.75807     24.79498         0.034903      0.011140      0.006865
      7.42999      9.16060      9.00105        -0.087627     -0.333777     -0.037988
      3.07135     13.33643      9.68707        -0.041690     -0.289378     -0.028053
      7.70323     10.75097     11.33559        -0.207435     -0.257690     -0.208625
      4.10782      5.57341     11.87573         0.104763     -0.064162      0.008058
      9.53221     14.20819     13.17464        -0.099946      0.220988      0.170146
      6.00584      9.30744     13.34670         0.121420      0.205497      0.042640
      3.05136      6.38551     15.34170        -0.379709     -0.234494     -0.200606
      6.51323     11.41322     15.41723        -0.191931     -0.294163     -0.015268
      4.73238     10.13492     17.46220         0.118347      0.189302     -0.081807
      4.63333      0.18943     17.83175        -0.039346     -0.138578      0.576235
      5.25172     12.32853     19.42363        -0.098502     -0.270142      0.060435
      9.48772      7.42071     20.06848         0.043948     -0.079683      0.166922
      3.72850      1.15014     21.38011        -0.144414      0.142237      0.459209
      3.65618     10.89022     21.52172         0.185138      0.134665     -0.116932
      8.08114      8.27247     23.53505        -0.070361      0.124691      0.409307
      4.33551     13.15233     23.22046        -0.572200     -0.379612      0.542218
 -----------------------------------------------------------------------------------
    total drift:                               -0.008715      0.021862      0.046685
```

The slab's point 2:

```
       N       E                     dE             d eps       ncg     rms          rms(c)
DAV:   1    -0.150511018462E+04   -0.15051E+04   -0.21170E+04  5656   0.575E+02    0.512E+01
DAV:   2    -0.166786625628E+04   -0.16276E+03   -0.16266E+03  6848   0.116E+02    0.116E+01
DAV:   3    -0.168393726904E+04   -0.16071E+02   -0.17422E+02  6784   0.316E+01    0.122E+01
DAV:   4    -0.168584620284E+04   -0.19089E+01   -0.26651E+01  6880   0.112E+01    0.109E+01
DAV:   5    -0.168561240848E+04    0.23379E+00   -0.97895E-01  6712   0.538E+00    0.971E+00
DAV:   6    -0.168530932915E+04    0.30308E+00   -0.42709E-01  6504   0.343E+00    0.762E+00
DAV:   7    -0.168502835720E+04    0.28097E+00   -0.56275E-01  6544   0.377E+00    0.449E+00
DAV:   8    -0.168502966016E+04   -0.13030E-02   -0.36773E-01  6576   0.244E+00    0.276E+00
DAV:   9    -0.168505906960E+04   -0.29409E-01   -0.11697E-01  6352   0.255E+00    0.196E+00
DAV:  10    -0.168505106276E+04    0.80068E-02   -0.87506E-02  5928   0.130E+00    0.147E+00
DAV:  11    -0.168498723256E+04    0.63830E-01   -0.18503E-02  6400   0.115E+00    0.704E-01
DAV:  12    -0.168499220795E+04   -0.49754E-02   -0.20171E-02  6392   0.640E-01    0.528E-01
DAV:  13    -0.168499669465E+04   -0.44867E-02   -0.11832E-02  6264   0.538E-01    0.410E-01
DAV:  14    -0.168499858913E+04   -0.18945E-02   -0.50806E-03  6288   0.467E-01    0.528E-01
DAV:  15    -0.168499638122E+04    0.22079E-02   -0.45282E-03  5440   0.367E-01    0.408E-01
DAV:  16    -0.168499672554E+04   -0.34432E-03   -0.38186E-03  5216   0.291E-01    0.209E-01
DAV:  17    -0.168499721616E+04   -0.49062E-03   -0.16359E-03  5136   0.153E-01    0.478E-02
DAV:  18    -0.168499813424E+04   -0.91808E-03   -0.58702E-04  5280   0.110E-01    0.161E-01
DAV:  19    -0.168499806329E+04    0.70947E-04   -0.40126E-04  4992   0.912E-02    0.483E-02
DAV:  20    -0.168499835305E+04   -0.28976E-03   -0.24083E-04  4976   0.630E-02    0.561E-02
DAV:  21    -0.168499851174E+04   -0.15869E-03   -0.90941E-05  3656   0.469E-02    0.166E-02
DAV:  22    -0.168499869709E+04   -0.18535E-03   -0.10877E-04  4048   0.379E-02    0.152E-02
DAV:  23    -0.168499880294E+04   -0.10585E-03   -0.37078E-05  3184   0.278E-02    0.775E-03
DAV:  24    -0.168499890883E+04   -0.10589E-03   -0.21190E-05  2960   0.281E-02    0.101E-02
DAV:  25    -0.168499894606E+04   -0.37226E-04   -0.25847E-05  2976   0.211E-02    0.642E-03
DAV:  26    -0.168499896758E+04   -0.21523E-04   -0.15397E-05  2896   0.209E-02
   1 F= -.16849990E+04 E0= -.16849904E+04  d E =-.171963E-01

  FREE ENERGIE OF THE ION-ELECTRON SYSTEM (eV)
  ---------------------------------------------------
  free  energy   TOTEN  =     -1684.99896758 eV

  energy  without entropy=    -1684.98177125  energy(sigma->0) =    -1684.99036941

 dipolmoment           0.000000      0.000000      0.565159 electrons x Angstroem
```

The slab's point 3, which is its lowest:

```
       N       E                     dE             d eps       ncg     rms          rms(c)
DAV:   1    -0.156878750216E+04   -0.15688E+04   -0.12475E+04  5280   0.389E+02    0.433E+01
DAV:   2    -0.167314767615E+04   -0.10436E+03   -0.10574E+03  6536   0.832E+01    0.116E+01
DAV:   3    -0.168437964522E+04   -0.11232E+02   -0.12459E+02  6664   0.218E+01    0.984E+00
DAV:   4    -0.168569926514E+04   -0.13196E+01   -0.16884E+01  6736   0.912E+00    0.877E+00
DAV:   5    -0.168558910114E+04    0.11016E+00   -0.60929E-01  6312   0.378E+00    0.790E+00
DAV:   6    -0.168542915909E+04    0.15994E+00   -0.22465E-01  6232   0.279E+00    0.641E+00
DAV:   7    -0.168527880354E+04    0.15036E+00   -0.29406E-01  6048   0.287E+00    0.402E+00
DAV:   8    -0.168527051206E+04    0.82915E-02   -0.21377E-01  6320   0.210E+00    0.259E+00
DAV:   9    -0.168523251457E+04    0.37997E-01   -0.14054E-01  6128   0.193E+00    0.936E-01
DAV:  10    -0.168524278208E+04   -0.10268E-01   -0.45128E-02  6144   0.783E-01    0.697E-01
DAV:  11    -0.168524334373E+04   -0.56165E-03   -0.48230E-03  6568   0.282E-01    0.573E-01
DAV:  12    -0.168524295833E+04    0.38541E-03   -0.26939E-03  6664   0.242E-01    0.345E-01
DAV:  13    -0.168524358371E+04   -0.62538E-03   -0.19657E-03  6712   0.200E-01    0.135E-01
DAV:  14    -0.168524418289E+04   -0.59918E-03   -0.88304E-04  6568   0.124E-01    0.623E-02
DAV:  15    -0.168524436699E+04   -0.18410E-03   -0.16665E-04  4504   0.595E-02    0.407E-02
DAV:  16    -0.168524460210E+04   -0.23511E-03   -0.68502E-05  3520   0.423E-02    0.298E-02
DAV:  17    -0.168524493849E+04   -0.33639E-03   -0.13112E-04  4424   0.422E-02    0.136E-02
DAV:  18    -0.168524515415E+04   -0.21565E-03   -0.50241E-05  3296   0.292E-02    0.157E-02
DAV:  19    -0.168524530625E+04   -0.15211E-03   -0.37156E-05  3136   0.253E-02    0.143E-02
DAV:  20    -0.168524544426E+04   -0.13801E-03   -0.34140E-05  3168   0.235E-02    0.118E-02
DAV:  21    -0.168524561272E+04   -0.16846E-03   -0.79034E-05  3624   0.243E-02    0.764E-03
DAV:  22    -0.168524564694E+04   -0.34219E-04   -0.19892E-05  2968   0.210E-02    0.491E-03
DAV:  23    -0.168524568472E+04   -0.37782E-04   -0.13714E-05  2896   0.173E-02    0.426E-03
DAV:  24    -0.168524572475E+04   -0.40022E-04   -0.15364E-05  2976   0.161E-02    0.251E-03
DAV:  25    -0.168524574540E+04   -0.20657E-04   -0.10604E-05  2912   0.147E-02
   1 F= -.16852457E+04 E0= -.16852373E+04  d E =-.168029E-01

  FREE ENERGIE OF THE ION-ELECTRON SYSTEM (eV)
  ---------------------------------------------------
  free  energy   TOTEN  =     -1685.24574540 eV

  energy  without entropy=    -1685.22894249  energy(sigma->0) =    -1685.23734395

 dipolmoment           0.000000      0.000000      0.456138 electrons x Angstroem

 POSITION                                       TOTAL-FORCE (eV/Angst)
 -----------------------------------------------------------------------------------
      9.65536     14.56133      8.25810         0.028148     -0.031132     -0.009846
      4.89369     14.27518      9.64332        -0.015883      0.006833     -0.006837
      9.42925     11.73456      9.13834        -0.021738     -0.021487     -0.024010
      4.16024     11.96025      8.67441        -0.013878      0.000455     -0.004629
      2.80473      6.46588     10.43199         0.000766     -0.004524      0.008049
      8.69772     13.67733     10.82764        -0.022752      0.022583      0.014308
      3.42858      3.83092     10.87282        -0.004215      0.021066      0.013798
     10.81642     14.98287     11.35862        -0.009899      0.006771      0.018415
      5.43575      7.19273     11.27060        -0.009167     -0.007188     -0.006220
      3.22801     12.20860     11.51355        -0.004855      0.009250      0.005337
      5.93525      4.36869     11.66656        -0.004532      0.001516      0.000988
      4.60175      0.64814     12.77026        -0.002822      0.008169      0.005759
      3.10133      7.33684     12.96662         0.005094     -0.020628      0.005503
      8.15390     12.48031     13.39078         0.004124      0.026114      0.030472
      2.82659      4.72860     13.47096         0.008080      0.011253     -0.005868
      7.26027      0.76686     13.78791         0.054193      0.083953      0.213474
      5.18440      5.91498     13.83673         0.114505     -0.059669      0.213090
      3.18648     13.13459     14.26184         0.192826     -0.140901     -0.043940
      9.16872      7.61851     14.98548        -0.064712      0.118419     -0.046146
      8.79560     14.45903     15.13430        -0.050859      0.093775     -0.292819
      4.30169      8.14967     15.55573         0.037541      0.110954      0.016259
      1.48870      5.01051     15.77504         0.086629      0.098566      0.053775
      4.36272      5.09268     16.44791         0.026327      0.015310     -0.041972
      3.45568      1.38520     16.44972        -0.047723      0.022609     -0.170549
      6.23332      1.45922     17.10506         0.023458      0.031592     -0.128682
      2.61532      6.96554     17.28677         0.083464     -0.024280     -0.124280
      6.95824     13.42722     17.28866        -0.097875     -0.224756     -0.133971
      9.84408     13.97049     17.92150         0.125720     -0.113035     -0.064917
      8.11660      8.41848     18.66054        -0.062583      0.033349     -0.065628
      2.65569      0.56520     18.91177         0.053402      0.017226     -0.337964
      8.43029      5.79244     19.10795        -0.112586      0.037705     -0.002901
      4.92154      1.75886     19.35854         0.140896     -0.001415     -0.297941
      3.12141      9.01639     19.45038         0.174306      0.137062     -0.149498
      8.13738     14.25047     19.86786         0.120415      0.020141     -0.262717
      3.22426      5.88102     20.11912         0.012194      0.001157     -0.006435
      1.96249      2.45711     20.94741         0.006346      0.006553      0.003997
      8.47009      9.10513     21.12830        -0.000467     -0.040825      0.020567
      5.80325     14.36061     21.37581        -0.141506     -0.108532      0.170938
      8.36472      6.48903     21.63326        -0.005364      0.029480      0.013858
      4.64486      2.85802     21.85425        -0.015783     -0.034177     -0.007322
      2.82546      7.80438     21.93719         0.003961      0.000806      0.027444
      5.17411      0.13844     22.42794        -0.025413     -0.007969      0.008108
      6.59607      9.73172     23.03921         0.005249     -0.039381      0.007801
      2.81635      1.34403     23.20402        -0.014794     -0.041792     -0.008778
      9.40518      9.97686     23.82535        -0.026226     -0.021870      0.015184
      6.37540      7.05902     23.50547         0.008122      0.000855      0.008842
      1.69379      7.06616     24.57571        -0.009801      0.004733      0.018220
      7.46188      8.72258     25.35820        -0.010397      0.013535      0.023811
      6.95436     12.95506      8.13435        -0.012724     -0.018293      0.004132
      5.39886      1.90720     10.13402        -0.005233      0.004970     -0.000458
      3.48945      9.28611      9.99874        -0.002722      0.007065      0.003277
      5.62038     14.07443     12.46898        -0.010631     -0.013624     -0.017524
      8.13415      6.18978     12.21770        -0.002068      0.000112     -0.006834
     10.17312     10.28746     14.24724         0.031515     -0.099417     -0.083288
      5.26668      2.83904     14.64823         0.012625      0.144087      0.087644
      4.27634     14.90809     16.33758        -0.035325      0.102653      0.222028
      6.94954      6.68776     16.65181         0.098259     -0.049283      0.004602
      2.51497      3.68550     18.30766        -0.031972     -0.024883      0.028746
      8.91824     11.25678     18.56253        -0.070864     -0.028950      0.108204
      7.51432      0.61986     20.63840        -0.008453     -0.022161     -0.010064
      5.63716      7.45109     20.61249        -0.001069      0.015254     -0.005449
      7.78061     12.39405     22.72316         0.005176     -0.003046     -0.001275
      2.60918      4.64501     22.94190        -0.007974     -0.011489     -0.023006
      4.25885      8.71491     24.75731         0.002694     -0.019389     -0.014624
      7.29422      8.83125      8.98621         0.028144     -0.010785     -0.017951
     10.70929     13.32929      9.69749        -0.005945      0.000122      0.069124
      7.61134     10.57707     11.20168         0.003212     -0.020115     -0.031221
      4.12590      5.60493     11.88153        -0.024316      0.026573     -0.011159
      9.51703     14.20872     13.19269        -0.001722     -0.049883     -0.062105
      5.99835      9.30838     13.37024        -0.018277      0.017655      0.020329
      3.05136      6.38551     15.34170        -0.301697     -0.228857      0.010469
      6.51323     11.41322     15.41723        -0.147867     -0.162043      0.000985
      4.73238     10.13492     17.46220         0.142529      0.222459      0.081417
      4.63333      0.18943     17.83175         0.046719      0.189457      0.926033
      5.25172     12.32853     19.42363        -0.013973     -0.074095      0.001575
      9.50523      7.41837     20.05210        -0.035832      0.018829     -0.027174
      3.61307      1.09283     21.35134         0.004781     -0.002328     -0.076630
      3.65784     11.00436     21.53546        -0.086172     -0.029274      0.002066
      8.13768      8.30645     23.50277        -0.010078      0.001576     -0.079466
      3.93551     12.83477     23.62046        -0.060679      0.068872      0.223471
 -----------------------------------------------------------------------------------
    total drift:                               -0.010595      0.019268     -0.029195
```

For each point the relaxation's driver returned the following. Its force is the largest on a free atom, after the crystal's are taken off.

| Point | Energy (eV) | Work added back (eV) | Largest force (eV/Å) | Surface energy (J/m²) | Expected further fall (J/m²) | Electronic cycles |
| --- | --- | --- | --- | --- | --- | --- |
| 1 | −1684.3721 | −0.0141 | 0.868 | 0.3563 | 0.0486 | 33 |
| 2 | −1684.9904 | −0.0070 | 0.638 | 0.3147 | 0.0171 | 26 |
| 3 | −1685.2373 | −0.0006 | 0.248 | 0.2983 | 0.0034 | 25 |

At the lowest point, γ = (E_slab + W − N e_crystal)/2A = (−1685.2373 + (−0.0006) − 80 × (−21.12028))/(2 × 117.74) = 0.01862 eV/Å², or 0.298 J/m². PET-MAD gave 0.289. The largest force on a held atom is 0.95 eV/Å. The relaxation ends here, since a further step is expected to gain under 0.004 J/m².

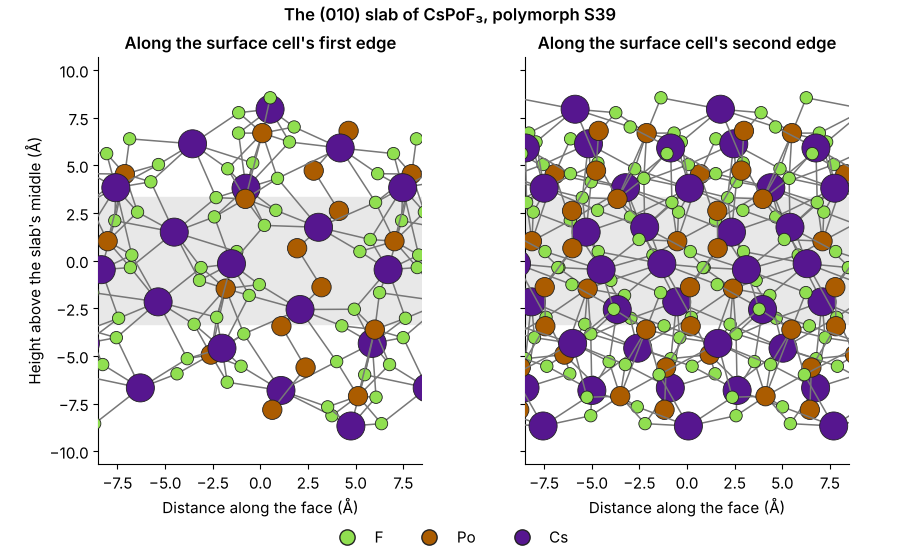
The (010) slab at its lowest point in DFT, seen edge on from two directions, with vacuum above and below. The grey band spans the atoms that were held where the crystal has them.

The crystal has a gap of 0.67 eV, but this slab has none. Its sides differ, so charge may pass between them, which PET-MAD can't test. So this γ is rough and has no error bar.

Once relaxed it has F outermost on top and Cs and F below. The atom that moved most is F 4, by 1.15 Å. The atoms are numbered in the order of VASP's output. In the table x and y lie in the face and z is the height above the slab's middle, all in Å. The move is from the atom's place in the crystal, and a positive outward move is away from the middle. Neighbours are counted out to the bonds' cutoffs.

| Atom | x | y | z | Move | Outward | Neighbours in the crystal, as cut and relaxed |
| --- | --- | --- | --- | --- | --- | --- |
| F 1 | 9.655 | 14.561 | −8.554 | 0.362 | +0.044 | 4, 3, 3 |
| F 2 | 4.894 | 14.275 | −7.169 | 1.024 | −0.686 | 4, 3, 3 |
| F 3 | 9.429 | 11.735 | −7.674 | 0.150 | +0.003 | 3, 3, 3 |
| F 4 | 4.160 | 11.960 | −8.138 | 1.145 | +1.100 | 4, 4, 3 |
| F 5 | 2.805 | 6.466 | −6.380 | 0.187 | +0.081 | 4, 3, 3 |
| F 6 | 8.698 | 13.677 | −5.985 | 0.238 | −0.063 | 5, 5, 5 |
| F 7 | 3.429 | 3.831 | −5.939 | 0.451 | +0.088 | 4, 3, 2 |
| F 8 | 10.816 | 14.983 | −5.454 | 0.156 | −0.148 | 4, 4, 4 |
| F 9 | 5.436 | 7.193 | −5.542 | 0.091 | +0.032 | 3, 3, 3 |
| F 10 | 11.050 | 12.209 | −5.299 | 0.594 | +0.207 | 5, 5, 4 |
| F 11 | 5.935 | 4.369 | −5.146 | 0.362 | +0.194 | 4, 4, 4 |
| F 12 | 4.602 | 0.648 | −4.042 | 0.198 | +0.095 | 4, 4, 4 |
| F 13 | 3.101 | 7.337 | −3.846 | 0.050 | +0.027 | 5, 5, 5 |
| F 14 | 8.154 | 12.480 | −3.421 | 0.032 | +0.011 | 3, 3, 3 |
| F 15 | 2.827 | 4.729 | −3.341 | 0.071 | +0.009 | 4, 4, 4 |
| F 16 | 7.260 | 0.767 | −3.024 | held |  | 4, 4, 4 |
| F 17 | 5.184 | 5.915 | −2.975 | held |  | 5, 5, 5 |
| F 18 | 3.186 | 13.135 | −2.550 | held |  | 4, 4, 4 |
| F 19 | 9.169 | 7.619 | −1.827 | held |  | 4, 4, 4 |
| F 20 | 8.796 | 14.459 | −1.678 | held |  | 3, 3, 3 |
| F 21 | 4.302 | 8.150 | −1.256 | held |  | 3, 3, 3 |
| F 22 | 1.489 | 5.011 | −1.037 | held |  | 4, 4, 3 |
| F 23 | 4.363 | 5.093 | −0.364 | held |  | 4, 4, 4 |
| F 24 | 3.456 | 1.385 | −0.362 | held |  | 4, 4, 4 |
| F 25 | 6.233 | 1.459 | 0.293 | held |  | 4, 4, 4 |
| F 26 | 2.615 | 6.966 | 0.475 | held |  | 3, 3, 3 |
| F 27 | 6.958 | 13.427 | 0.476 | held |  | 3, 3, 3 |
| F 28 | 9.844 | 13.970 | 1.109 | held |  | 4, 4, 4 |
| F 29 | 8.117 | 8.418 | 1.848 | held |  | 4, 4, 4 |
| F 30 | 2.656 | 0.565 | 2.100 | held |  | 5, 5, 5 |
| F 31 | 8.430 | 5.792 | 2.296 | held |  | 4, 4, 4 |
| F 32 | 4.922 | 1.759 | 2.546 | held |  | 4, 4, 4 |
| F 33 | 3.121 | 9.016 | 2.638 | held |  | 3, 3, 3 |
| F 34 | 8.137 | 14.250 | 3.056 | held |  | 5, 5, 5 |
| F 35 | 3.224 | 5.881 | 3.307 | 0.175 | +0.111 | 4, 4, 4 |
| F 36 | 1.962 | 2.457 | 4.135 | 0.140 | −0.066 | 4, 4, 4 |
| F 37 | 8.470 | 9.105 | 4.316 | 0.061 | −0.013 | 5, 5, 5 |
| F 38 | 5.803 | 14.361 | 4.564 | 0.190 | −0.174 | 3, 3, 3 |
| F 39 | 8.365 | 6.489 | 4.821 | 0.075 | +0.006 | 4, 4, 4 |
| F 40 | 4.645 | 2.858 | 5.042 | 0.353 | −0.081 | 4, 3, 3 |
| F 41 | 2.825 | 7.804 | 5.125 | 0.089 | −0.047 | 5, 5, 4 |
| F 42 | 8.619 | 15.191 | 5.616 | 0.232 | +0.019 | 4, 3, 3 |
| F 43 | 6.596 | 9.732 | 6.227 | 0.349 | −0.094 | 4, 4, 4 |
| F 44 | 2.816 | 1.344 | 6.392 | 0.193 | −0.078 | 3, 2, 2 |
| F 45 | 9.405 | 9.977 | 7.013 | 0.342 | +0.122 | 3, 3, 3 |
| F 46 | 6.375 | 7.059 | 6.693 | 0.715 | −0.417 | 4, 3, 3 |
| F 47 | 1.694 | 7.066 | 7.764 | 0.309 | −0.020 | 4, 3, 3 |
| F 48 | 7.462 | 8.723 | 8.546 | 0.585 | −0.076 | 3, 2, 2 |
| Cs 49 | 6.954 | 12.955 | −8.678 | 0.312 | +0.056 | 8, 5, 5 |
| Cs 50 | 5.399 | 1.907 | −6.678 | 0.488 | +0.026 | 9, 6, 6 |
| Cs 51 | 3.489 | 9.286 | −6.813 | 0.441 | +0.416 | 6, 6, 6 |
| Cs 52 | 5.620 | 14.074 | −4.343 | 0.384 | −0.227 | 9, 9, 8 |
| Cs 53 | 8.134 | 6.190 | −4.594 | 0.391 | +0.286 | 9, 9, 7 |
| Cs 54 | 10.173 | 10.287 | −2.565 | held |  | 6, 6, 6 |
| Cs 55 | 5.267 | 2.839 | −2.164 | held |  | 9, 9, 9 |
| Cs 56 | 4.276 | 14.908 | −0.475 | held |  | 8, 8, 8 |
| Cs 57 | 6.950 | 6.688 | −0.160 | held |  | 8, 8, 8 |
| Cs 58 | 2.515 | 3.686 | 1.495 | held |  | 9, 9, 9 |
| Cs 59 | 8.918 | 11.257 | 1.750 | held |  | 6, 6, 6 |
| Cs 60 | 7.514 | 0.620 | 3.826 | 0.265 | +0.249 | 9, 9, 9 |
| Cs 61 | 5.637 | 7.451 | 3.800 | 0.312 | −0.039 | 9, 9, 9 |
| Cs 62 | 7.781 | 12.394 | 5.911 | 0.433 | +0.328 | 6, 6, 6 |
| Cs 63 | 2.609 | 4.645 | 6.130 | 0.297 | +0.146 | 9, 7, 7 |
| Cs 64 | 4.259 | 8.715 | 7.945 | 0.357 | −0.042 | 8, 6, 6 |
| Po 65 | 7.294 | 8.831 | −7.826 | 0.637 | +0.328 | 2, 1, 1 |
| Po 66 | 10.709 | 13.329 | −7.115 | 0.249 | −0.013 | 8, 8, 8 |
| Po 67 | 7.611 | 10.577 | −5.610 | 0.112 | +0.074 | 2, 2, 2 |
| Po 68 | 4.126 | 5.605 | −4.931 | 0.042 | −0.029 | 8, 8, 8 |
| Po 69 | 9.517 | 14.209 | −3.619 | 0.030 | +0.003 | 9, 9, 8 |
| Po 70 | 5.998 | 9.308 | −3.442 | 0.109 | +0.062 | 2, 2, 2 |
| Po 71 | 3.051 | 6.386 | −1.470 | held |  | 9, 9, 9 |
| Po 72 | 6.513 | 11.413 | −1.395 | held |  | 2, 2, 2 |
| Po 73 | 4.732 | 10.135 | 0.650 | held |  | 2, 2, 2 |
| Po 74 | 4.633 | 0.189 | 1.020 | held |  | 8, 8, 8 |
| Po 75 | 5.252 | 12.329 | 2.611 | held |  | 2, 2, 2 |
| Po 76 | 9.505 | 7.418 | 3.240 | 0.054 | +0.052 | 8, 8, 8 |
| Po 77 | 3.613 | 1.093 | 4.539 | 0.133 | +0.008 | 9, 9, 9 |
| Po 78 | 3.658 | 11.004 | 4.723 | 0.071 | −0.045 | 2, 2, 2 |
| Po 79 | 8.138 | 8.306 | 6.691 | 0.350 | +0.013 | 9, 9, 8 |
| Po 80 | 3.936 | 12.835 | 6.808 | 0.445 | +0.056 | 2, 1, 1 |

These are the cut slab's bonds that have an atom within 2 Å of the outermost ones, with the same pairs of atoms after relaxing.

| Bond | Count | Mean and range as cut (Å) | Relaxed (Å) |
| --- | --- | --- | --- |
| Cs–F | 28 | 3.167 (2.91 to 3.66) | 3.153 (2.85 to 4.58) |
| Po–F | 15 | 2.254 (2.08 to 2.65) | 2.281 (2.02 to 3.00) |
| Po–Po | 4 | 3.359 (2.99 to 3.73) | 3.310 (2.79 to 3.82) |

No surface stress is taken from this slab, since a held atom is under more than 0.5 eV/Å or has lost a neighbour.

#### The (1 0 −1) face

The slab has 80 atoms in 2 repeats of the crystal, and as cut is 14.7 Å thick between its outermost atoms, with 16.4 Å of vacuum. Its surface cell is 8.687 by 15.661 Å at 74.0°, with an area of 130.78 Å², and its k-mesh is 3×2×1. The cut breaks 16 Cs–F bonds and 1 Po–F bond in each surface cell. For speed the projectors are applied in real space, here and in the crystal's run. Its two sides differ, so a dipole correction is applied, and the energy is the mean of the two. The 29 atoms nearest the middle are held.

The crystal itself is calculated first, in a cell with the same surface vectors and a 3×2×3 mesh, so that errors of the mesh cancel. VASP printed:

```
  FREE ENERGIE OF THE ION-ELECTRON SYSTEM (eV)
  ---------------------------------------------------
  free  energy   TOTEN  =      -844.80859134 eV

  energy  without entropy=     -844.80859134  energy(sigma->0) =     -844.80859134

 POSITION                                       TOTAL-FORCE (eV/Angst)
 -----------------------------------------------------------------------------------
      8.82454     11.65954      3.42850         0.009314     -0.023957     -0.016703
      4.03865      6.63744      6.42543        -0.000539      0.002547     -0.001438
      6.37628     14.29404      3.76897        -0.008775     -0.002090      0.005353
      6.39424      6.54516      5.31988        -0.011368     -0.023484     -0.003819
      8.65111      6.42593      3.44736         0.004610     -0.002641      0.007086
      4.12834     11.93655      6.43396        -0.006124     -0.002586      0.003215
      8.97805     14.35302      3.02007         0.004249      0.000200     -0.004865
     10.49540     13.16635      4.93480         0.011626     -0.001316     -0.001714
      3.85267      3.99419      6.78694         0.002963      0.002815     -0.004049
      6.39135      4.05022      6.12314        -0.003634      0.000105      0.004110
      3.95879     14.98269      5.91118        -0.002391      0.001028      0.001373
      0.17727      3.31579      3.96193         0.001786     -0.003948     -0.002373
      6.40320     11.79106      4.56027        -0.016359      0.019409      0.005310
      0.10924      6.67091      6.50220         0.005797      0.012434      0.011846
      4.04260     11.68760      3.45036        -0.001806     -0.006690      0.000230
      1.81679      5.19902      4.97603         0.006940      0.004304      0.000302
      4.12798      6.36747      3.43497        -0.006329      0.006364     -0.007529
      8.65492     11.93835      6.46686        -0.000990     -0.006988      0.010250
      3.82395     14.34104      3.12462         0.003360     -0.006003      0.008614
      6.32952     13.75429      6.31554         0.003595      0.002723      0.004129
      3.98958      3.30030      4.02107         0.011547      0.031140      0.011924
      0.31255      3.95724      6.84779         0.001871      0.001526     -0.004227
      8.83267     15.06431      5.88230         0.006174      0.019332      0.007913
      6.34736      4.57213      3.57674         0.004915      0.001317     -0.006452
      4.32551      9.16489      4.95503        -0.001766      0.004008     -0.000167
      2.10526      1.82614      5.72840         0.003206      0.001527     -0.000388
      8.53483      4.38300      1.14787        -0.001297     -0.004648     -0.002886
      6.45121     12.32985      1.39116        -0.001957      0.006737      0.005628
      8.41543      9.16419      4.93945        -0.000288      0.007843      0.015460
      6.47509      1.44839      4.16577        -0.000684      0.000562      0.000391
      4.28771      4.15336      1.11930        -0.000036     -0.003431     -0.003866
     10.80470     12.51982      1.45199         0.002728      0.005330      0.005791
     -0.24973      5.06844      5.13941        -0.013968      0.005976     -0.019151
      4.70435     13.27663      4.78279         0.018680     -0.011585     -0.026909
      6.37081      7.62099      1.99419        -0.002884     -0.000693     -0.007122
      8.57370      9.06836      0.58185         0.009604     -0.011991     -0.006457
      4.70934      5.04731      5.09654        -0.003440     -0.023319      0.012608
      8.42891     13.27312      4.76723        -0.025046     -0.002201      0.003818
      2.07265      7.65509      2.06597         0.012748      0.007720     -0.008413
      4.21386      9.03709      0.48716        -0.016029     -0.007375      0.003176
 -----------------------------------------------------------------------------------
    total drift:                               -0.005117     -0.003089      0.002642
```

Its 40 atoms have −844.8086 eV, or −21.12021 eV each, and its largest force is 0.035 eV/Å. Those leftover forces are taken off the slab's, and the work that they do is added back to its energy, so that only the face moves the atoms.

The slab's point 1:

```
       N       E                     dE             d eps       ncg     rms          rms(c)
DAV:   1    -0.168402804833E+04   -0.16840E+04   -0.14473E+01  5424   0.176E+01    0.523E+00
DAV:   2    -0.168404860389E+04   -0.20556E-01   -0.18182E+00  6568   0.563E+00    0.507E+00
DAV:   3    -0.168398696219E+04    0.61642E-01   -0.14955E-01  7144   0.174E+00    0.479E+00
DAV:   4    -0.168397798539E+04    0.89768E-02   -0.19588E-02  6528   0.515E-01    0.437E+00
DAV:   5    -0.168388753043E+04    0.90455E-01   -0.22292E-01  6296   0.204E+00    0.310E+00
DAV:   6    -0.168389110212E+04   -0.35717E-02   -0.96371E-02  6456   0.828E-01    0.193E+00
DAV:   7    -0.168389278095E+04   -0.16788E-02   -0.65574E-03  6808   0.277E-01    0.178E+00
DAV:   8    -0.168389281185E+04   -0.30898E-04   -0.59806E-04  6152   0.913E-02    0.191E+00
DAV:   9    -0.168389315518E+04   -0.34333E-03   -0.54758E-03  5992   0.438E-01    0.379E-01
DAV:  10    -0.168389334886E+04   -0.19368E-03   -0.57952E-03  6640   0.317E-01    0.985E-01
DAV:  11    -0.168389290874E+04    0.44012E-03   -0.94710E-04  6272   0.156E-01    0.511E-01
DAV:  12    -0.168389320620E+04   -0.29746E-03   -0.57319E-04  5464   0.110E-01    0.712E-01
DAV:  13    -0.168389324933E+04   -0.43128E-04   -0.70723E-04  5416   0.111E-01    0.471E-01
DAV:  14    -0.168389346658E+04   -0.21725E-03   -0.66102E-04  5536   0.954E-02    0.200E-01
DAV:  15    -0.168389403866E+04   -0.57208E-03   -0.54026E-04  5280   0.915E-02    0.934E-02
DAV:  16    -0.168389473056E+04   -0.69191E-03   -0.70017E-04  5696   0.914E-02    0.330E-01
DAV:  17    -0.168389514786E+04   -0.41729E-03   -0.34222E-04  5192   0.786E-02    0.557E-02
DAV:  18    -0.168389527779E+04   -0.12993E-03   -0.42265E-05  3208   0.315E-02    0.960E-02
DAV:  19    -0.168389544557E+04   -0.16778E-03   -0.34697E-05  2928   0.285E-02    0.568E-02
DAV:  20    -0.168389565466E+04   -0.20909E-03   -0.68380E-05  3216   0.239E-02    0.640E-03
DAV:  21    -0.168389576439E+04   -0.10973E-03   -0.25391E-05  2984   0.259E-02    0.845E-03
DAV:  22    -0.168389587944E+04   -0.11505E-03   -0.28610E-05  2800   0.176E-02    0.128E-02
DAV:  23    -0.168389594782E+04   -0.68372E-04   -0.16113E-05  2952   0.203E-02    0.243E-02
DAV:  24    -0.168389603244E+04   -0.84623E-04   -0.29814E-05  2952   0.145E-02    0.214E-02
DAV:  25    -0.168389606815E+04   -0.35708E-04   -0.10501E-05  2912   0.168E-02    0.789E-03
DAV:  26    -0.168389610094E+04   -0.32794E-04   -0.68784E-06  2840   0.105E-02    0.371E-03
DAV:  27    -0.168389611360E+04   -0.12657E-04   -0.64543E-06  2760   0.115E-02
   1 F= -.16838961E+04 E0= -.16838959E+04  d E =-.493380E-03

  FREE ENERGIE OF THE ION-ELECTRON SYSTEM (eV)
  ---------------------------------------------------
  free  energy   TOTEN  =     -1683.89611360 eV

  energy  without entropy=    -1683.89562022  energy(sigma->0) =    -1683.89586691

 dipolmoment           0.000000      0.000000      1.909948 electrons x Angstroem

 POSITION                                       TOTAL-FORCE (eV/Angst)
 -----------------------------------------------------------------------------------
      4.23537      4.02221      9.80676        -0.013848     -0.019608      0.011236
      2.49735      0.90417     11.72036         0.001567     -0.057633      0.060299
      6.01136      0.90941     11.84383         0.024965     -0.038175      0.031937
      6.65809     13.26587     12.13501         0.024544     -0.049853     -0.050340
     10.68471      8.04200     12.16907         0.010344      0.060448      0.001166
      6.45414      8.08683     12.17202         0.020793      0.038152      0.011494
     10.63763     13.28799     12.08703        -0.038010      0.019408      0.029169
      4.18269      6.19313     12.32800        -0.031295     -0.008800      0.001193
      8.57840      0.81082     12.44218        -0.031351      0.008990      0.028527
      6.72439      4.94454     12.72401        -0.005697      0.021565     -0.017179
      1.74746      4.99408     12.71555         0.049698      0.039532      0.020063
      4.24307     13.43822     13.29829         0.055373     -0.223494      0.002603
      8.33527     14.81351     13.67282        -0.002136     -0.100837     -0.215039
      8.34395      6.84618     13.71405        -0.001130      0.096533     -0.090691
      4.23412      8.19232     14.05789        -0.023519     -0.005498     -0.117694
      2.35606      1.65708     14.62032        -0.112249     -0.312545     -0.427873
      6.16947      1.57545     14.64919         0.180342     -0.306978     -0.483646
      4.23123      5.69738     14.86115        -0.061442      0.105987     -0.167056
      8.54020      0.34705     15.05355        -0.135279     -0.071654     -0.569178
     10.56581      8.28461     15.16344         0.049223     -0.061186     -0.238491
     10.65551     13.58371     15.17197         0.087695      0.094842     -0.402451
      6.49479     13.58552     15.20487        -0.083832      0.174997     -0.428843
      6.63641      8.31807     15.24021        -0.031154     -0.056539     -0.206434
      1.69254      5.64135     15.52495         0.092952      0.086218     -0.313235
      6.83971      5.60440     15.58580        -0.079872      0.144479     -0.288186
      8.86978      2.37874     19.09077         0.092934      0.068866     -0.232769
      3.87124      2.33101     19.16672        -0.123382      0.036362     -0.220894
      4.46771     14.80519     19.38406         0.075499     -0.227946     -0.266003
      8.54977      9.48433     19.27633        -0.021913      0.201638     -0.148718
      4.25027      9.60213     19.26848         0.040425      0.203540     -0.217167
      8.12681     14.70570     19.52981        -0.016632     -0.099218     -0.188904
     10.50784      7.85537     19.68570         0.059291     -0.009318     -0.207584
      6.29604      2.38344     20.00556         0.141847      0.069500     -0.171665
      4.52766      6.85312     20.11471        -0.020303     -0.052035     -0.128952
      8.29591      6.77284     20.42529        -0.061288     -0.017950      0.025834
     10.61865     14.92062     20.23954         0.162954     -0.118716      0.008340
      1.75737      1.21699     21.01215         0.221471      0.017449      0.034931
      6.25813      8.84221     20.74995         0.070338      0.040179     -0.023913
     10.76425      9.99713     20.90887         0.040364      0.056107      0.144517
      8.69225      3.12784     21.79792         0.026799      0.082711      0.104212
      4.11328      3.05729     21.85662        -0.075155      0.088963      0.102933
     10.71065      7.70865     22.26399         0.068916      0.031980      0.183088
      6.28405      1.40639     22.33022         0.212121     -0.000623      0.089611
      8.44866     10.57176     21.85329         0.005415     -0.156168      0.037740
      8.63267     14.56482     22.25082        -0.109186      0.083904      0.170459
      4.26678     14.62058     22.17075         0.000250      0.039344      0.119740
      4.61565     10.60063     21.99455        -0.021758     -0.135852      0.063959
      5.13564      7.60165     22.79850        -0.067698      0.107161     -0.001411
      2.14447      5.64482      9.96945         0.009654      0.015784      0.008936
      6.28934      5.65923      9.96749        -0.003078      0.039874      0.018015
      4.29582     13.22637     10.37814        -0.003217     -0.123669      0.008807
      8.65261     14.21974     10.33068         0.028489      0.011594     -0.013753
      4.27721      3.11718     12.77438         0.020965      0.012347     -0.018530
      6.25530     10.81135     13.67746         0.031887     -0.101056      0.175523
     10.85267     10.81205     13.69305        -0.037932     -0.081229      0.119285
      8.63243      3.47330     14.46641        -0.001665     -0.036367      0.199078
      8.65475      7.44768     17.19227        -0.019822     -0.194235      0.219327
      4.21457      7.67732     17.22084        -0.005022     -0.198378      0.186949
      6.50177      0.56978     17.46412        -0.071555      0.205300      0.374253
      2.16796      0.75974     17.52495        -0.049018      0.065997      0.384075
      2.12627      4.58250     20.44189         0.009175     -0.096025      0.025665
     10.78829     12.68717     22.27653         0.000052      0.030464      0.002530
      6.48995     12.93784     21.44164         0.008111      0.048343      0.038563
      6.34097      4.90838     21.84152         0.016528     -0.086341      0.016881
     10.71094      9.85747      8.97622         0.004986      0.163819     -0.068493
      6.44745      9.86357      8.99952         0.003182      0.161479     -0.062369
      4.22314      8.98621     10.76151         0.014945      0.221298     -0.340110
      8.59167      8.96701     10.84885        -0.032769      0.082049     -0.209791
      6.26878     14.92028     13.50524         0.058395      0.334880      0.761633
     11.23152     14.92379     13.52080        -0.055990      0.380671      0.714716
      2.54922      6.69447     13.83455         0.001049     -0.263829      0.892218
      6.27743      6.71560     13.87743        -0.005690     -0.292978      0.736308
      8.58090     12.33141     16.56013        -0.010097     -0.349822      0.331288
      4.25344     12.36268     16.65481         0.010916     -0.347680      0.302259
     10.73785     10.91532     18.06715         0.114829      0.396733     -0.043550
      6.43969     10.94941     18.13894        -0.087553      0.076211     -0.282119
      8.38817      1.23424     20.84684        -0.368332      0.068463      0.156411
      4.67068      1.18841     20.90379        -0.174690      0.066236     -0.018618
      9.15106      8.64784     21.11199        -0.158762      0.001723     -0.245327
      4.29138      8.65920     21.24080         0.104034     -0.099888      0.171204
 -----------------------------------------------------------------------------------
    total drift:                                0.006927      0.002239      0.005169
```

The slab's point 2, which is its lowest:

```
       N       E                     dE             d eps       ncg     rms          rms(c)
DAV:   1    -0.150800865896E+04   -0.15080E+04   -0.15350E+04  5008   0.476E+02    0.296E+01
DAV:   2    -0.166070085902E+04   -0.15269E+03   -0.15633E+03  6456   0.107E+02    0.876E+00
DAV:   3    -0.168258687388E+04   -0.21886E+02   -0.22579E+02  6528   0.296E+01    0.789E+00
DAV:   4    -0.168455790599E+04   -0.19710E+01   -0.23507E+01  6840   0.845E+00    0.665E+00
DAV:   5    -0.168447650063E+04    0.81405E-01   -0.10166E+00  6832   0.257E+00    0.533E+00
DAV:   6    -0.168424831614E+04    0.22818E+00   -0.53341E-01  6896   0.255E+00    0.248E+00
DAV:   7    -0.168421519830E+04    0.33118E-01   -0.34857E-01  6680   0.193E+00    0.101E+00
DAV:   8    -0.168421252718E+04    0.26711E-02   -0.59952E-02  6520   0.133E+00    0.423E-01
DAV:   9    -0.168421399953E+04   -0.14723E-02   -0.19100E-02  6576   0.475E-01    0.383E-01
DAV:  10    -0.168421424845E+04   -0.24892E-03   -0.23791E-03  6784   0.228E-01    0.323E-01
DAV:  11    -0.168421368001E+04    0.56844E-03   -0.45930E-03  6480   0.375E-01    0.101E-01
DAV:  12    -0.168421394315E+04   -0.26315E-03   -0.20637E-03  6440   0.164E-01    0.792E-02
DAV:  13    -0.168421401863E+04   -0.75476E-04   -0.21500E-04  5272   0.522E-02    0.641E-02
DAV:  14    -0.168421427656E+04   -0.25793E-03   -0.21267E-04  4272   0.991E-02    0.414E-02
DAV:  15    -0.168421457792E+04   -0.30136E-03   -0.66850E-04  5712   0.116E-01    0.306E-02
DAV:  16    -0.168421468845E+04   -0.11053E-03   -0.36646E-04  5160   0.553E-02    0.267E-02
DAV:  17    -0.168421473223E+04   -0.43778E-04   -0.56762E-05  3464   0.306E-02    0.208E-02
DAV:  18    -0.168421482669E+04   -0.94462E-04   -0.32086E-05  2888   0.385E-02    0.105E-02
DAV:  19    -0.168421490084E+04   -0.74143E-04   -0.88376E-05  3960   0.256E-02    0.108E-02
DAV:  20    -0.168421491113E+04   -0.10292E-04   -0.14018E-05  2800   0.203E-02
   1 F= -.16842149E+04 E0= -.16842149E+04  d E =-.260098E-04

  FREE ENERGIE OF THE ION-ELECTRON SYSTEM (eV)
  ---------------------------------------------------
  free  energy   TOTEN  =     -1684.21491113 eV

  energy  without entropy=    -1684.21488512  energy(sigma->0) =    -1684.21489812

 dipolmoment           0.000000      0.000000      1.654256 electrons x Angstroem

 POSITION                                       TOTAL-FORCE (eV/Angst)
 -----------------------------------------------------------------------------------
      4.22896      4.09636      9.81018        -0.003045     -0.006671      0.008002
      2.50702      0.88769     11.72474         0.003506      0.005271     -0.017141
      6.02443      0.89115     11.83058        -0.001169     -0.007090      0.001288
      6.65955     13.26169     12.13473         0.008859     -0.044423     -0.032863
     10.68602      8.08174     12.16791        -0.028749     -0.011491     -0.022882
      6.47660      8.11372     12.17431         0.023107     -0.013721     -0.004980
     10.60728     13.28193     12.12189         0.001389     -0.017203     -0.007034
      4.17198      6.21980     12.31566         0.005103      0.002364     -0.006557
      8.57969      0.82819     12.46211         0.001476      0.006264     -0.012447
      6.72700      4.95996     12.70503        -0.004168     -0.010802     -0.001725
      1.77672      4.97662     12.72732         0.003093      0.026020      0.007696
      4.24307     13.43822     13.29829         0.028225     -0.218955     -0.022474
      8.33527     14.81351     13.67282        -0.002881     -0.097290     -0.189973
      8.34395      6.84618     13.71405        -0.004209      0.062746     -0.061783
      4.23412      8.19232     14.05789        -0.025475     -0.026100     -0.076725
      2.35606      1.65708     14.62032        -0.102076     -0.303635     -0.437145
      6.16947      1.57545     14.64919         0.159986     -0.286290     -0.470462
      4.23123      5.69738     14.86115        -0.079795      0.110248     -0.194222
      8.54020      0.34705     15.05355        -0.127253     -0.073466     -0.504185
     10.56581      8.28461     15.16344         0.036012     -0.054277     -0.170047
     10.65551     13.58371     15.17197         0.099835      0.104944     -0.383056
      6.49479     13.58552     15.20487        -0.067203      0.152164     -0.400942
      6.63641      8.31807     15.24021        -0.022141     -0.061476     -0.164474
      1.69254      5.64135     15.52495         0.086822      0.092003     -0.269183
      6.83971      5.60440     15.58580        -0.080665      0.141739     -0.273473
      8.93694      2.36939     18.99925        -0.004244     -0.030513      0.059616
      3.82870      2.38631     19.11009         0.046115     -0.051248      0.101120
      4.51785     14.72682     19.36743         0.008051      0.038367      0.057864
      8.58196      9.65619     19.23864        -0.001718     -0.056676      0.079310
      4.28748      9.71871     19.23131        -0.009512     -0.033429      0.087421
      8.22052     14.70060     19.46468         0.051727      0.089842      0.077372
     10.54108      7.95373     19.55166        -0.005972      0.006667      0.023599
      6.34997      2.38496     19.84203        -0.060374     -0.059159      0.052797
      4.54194      6.84009     20.05080         0.012567     -0.014381      0.002138
      8.34510      6.73374     20.38617         0.015843      0.032677     -0.000584
     10.70039     14.88982     20.28943        -0.051145      0.090872      0.052316
      1.80674      1.19831     20.97167         0.020248     -0.000737     -0.013079
      6.29348      8.83422     20.69103        -0.029138     -0.019499      0.010868
     10.78165     10.03800     20.98028         0.009550     -0.010449     -0.007460
      8.73231      3.09889     21.80080         0.003161     -0.020491     -0.025100
      4.09043      3.04199     21.85680         0.016233     -0.062415     -0.033212
     10.71776      7.74488     22.22024        -0.032566     -0.024157     -0.026158
      6.36805      1.52676     22.23970        -0.043354      0.000453     -0.086668
      8.44813     10.43875     22.01890        -0.003266     -0.038790     -0.021864
      8.56379     14.76482     22.30533         0.013582      0.091545     -0.041233
      4.26370     14.72162     22.23514         0.007020      0.034212     -0.017390
      4.66869     10.50454     22.10130        -0.000208      0.005134     -0.009221
      5.11645      7.61839     22.77059        -0.006632     -0.015709     -0.015926
      2.14564      5.72891      9.99782         0.008670      0.007425      0.005685
      6.26642      5.76397      9.98135        -0.012407      0.022269      0.005624
      4.28163     13.22268     10.38603        -0.000701     -0.022488      0.013709
      8.65960     14.19137     10.31884         0.004029      0.000678      0.003126
      4.29397      3.12069     12.73243        -0.002761     -0.000857     -0.004837
      6.25530     10.81135     13.67746         0.021493     -0.126514      0.148471
     10.85267     10.81205     13.69305        -0.027553     -0.128672      0.102801
      8.63243      3.47330     14.46641         0.002886     -0.040131      0.179827
      8.65475      7.44768     17.19227        -0.042810     -0.160158      0.133024
      4.21457      7.67732     17.22084        -0.014537     -0.141541      0.116745
      6.50177      0.56978     17.46412        -0.038028      0.111319      0.209598
      2.16796      0.75974     17.52495        -0.048348     -0.012485      0.157855
      2.12125      4.53336     20.38830        -0.008826      0.018463     -0.022044
     10.74430     12.76316     22.31833         0.005289     -0.023420     -0.003488
      6.48786     13.01169     21.47418        -0.016421     -0.022126     -0.019129
      6.37701      4.85025     21.81302         0.008503      0.019835      0.001969
     10.68081     10.05747      8.83680        -0.067448      0.014340      0.115246
      6.48003     10.06357      8.85365         0.061948     -0.001465      0.120568
      4.22706      9.15403     10.57883         0.004039      0.097410     -0.157584
      8.58800      9.09351     10.71993         0.014516      0.094827     -0.147022
      6.26878     14.92028     13.50524         0.103635      0.307381      0.762455
     11.23152     14.92379     13.52080        -0.075582      0.366427      0.764569
      2.54922      6.69447     13.83455         0.024870      0.050207      0.571422
      6.27743      6.71560     13.87743         0.031649      0.007634      0.432908
      8.58090     12.33141     16.56013         0.005268     -0.343677      0.326290
      4.25344     12.36268     16.65481         0.007746     -0.345152      0.294062
     10.73785     10.91532     18.06715         0.189333      0.521105     -0.196692
      6.43969     10.94941     18.13894        -0.121939      0.216822     -0.355020
      8.40628      1.23288     20.79546        -0.006495     -0.022842     -0.038270
      4.69083      1.23836     20.83347         0.059890     -0.026093     -0.060142
      9.17021      8.66149     21.03488         0.040651      0.066945     -0.023592
      4.32077      8.65455     21.19752         0.024889      0.071544     -0.037875
 -----------------------------------------------------------------------------------
    total drift:                               -0.011602     -0.007185      0.063655
```

For each point the relaxation's driver returned the following. Its force is the largest on a free atom, after the crystal's are taken off.

| Point | Energy (eV) | Work added back (eV) | Largest force (eV/Å) | Surface energy (J/m²) | Expected further fall (J/m²) | Electronic cycles |
| --- | --- | --- | --- | --- | --- | --- |
| 1 | −1683.8959 | 0.0041 | 0.401 | 0.3507 | 0.0188 | 27 |
| 2 | −1684.2149 | 0.0086 | 0.180 | 0.3314 | 0.0021 | 20 |

At the lowest point, γ = (E_slab + W − N e_crystal)/2A = (−1684.2149 + (0.0086) − 80 × (−21.12021))/(2 × 130.78) = 0.02069 eV/Å², or 0.331 J/m². PET-MAD gave 0.313. The largest force on a held atom is 0.85 eV/Å. The relaxation ends here, since a further step is expected to gain under 0.004 J/m².

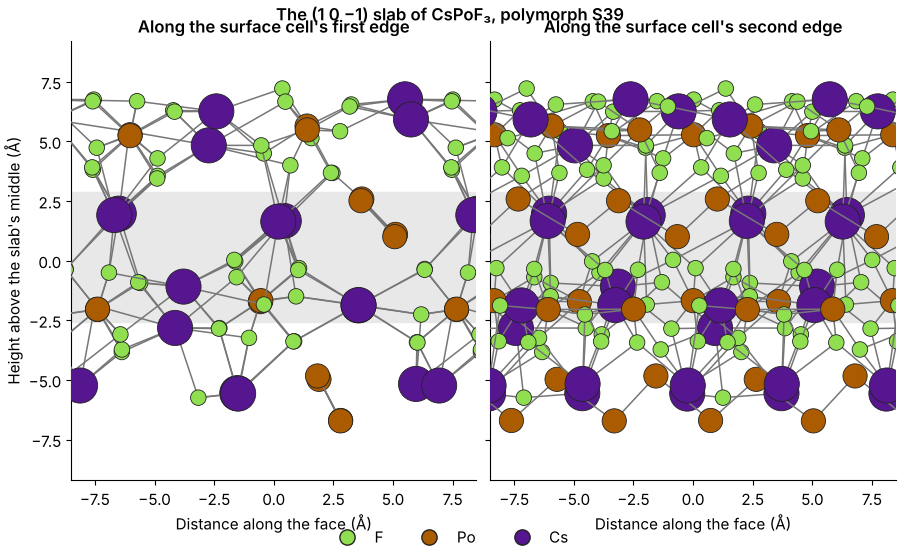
The (1 0 −1) slab at its lowest point in DFT, seen edge on from two directions, with vacuum above and below. The grey band spans the atoms that were held where the crystal has them.

To test the thickness, the same cut is relaxed in PET-MAD with more repeats and a deeper skin of free atoms, in the cut's own symmetry. It returned:

| Atoms | Thickness (Å) | Energy (eV) | Crystal's energy per atom (eV) | γ (J/m²) |
| --- | --- | --- | --- | --- |
| 80 | 14.73 | −361.9961 | −4.588700 | 0.3124 |
| 120 | 22.07 | −545.8514 | −4.588700 | 0.2936 |

Once relaxed it has F and Cs outermost on top and Po below. The atom that moved most is Cs 62, by 2.44 Å. The atoms are numbered in the order of VASP's output. In the table x and y lie in the face and z is the height above the slab's middle, all in Å. The move is from the atom's place in the crystal, and a positive outward move is away from the middle. Neighbours are counted out to the bonds' cutoffs.

| Atom | x | y | z | Move | Outward | Neighbours in the crystal, as cut and relaxed |
| --- | --- | --- | --- | --- | --- | --- |
| F 1 | 4.229 | 4.096 | −5.745 | 1.666 | −1.620 | 4, 2, 3 |
| F 2 | 2.507 | 0.888 | −3.831 | 0.067 | +0.033 | 4, 4, 3 |
| F 3 | 6.024 | 0.891 | −3.725 | 0.054 | +0.032 | 4, 4, 3 |
| F 4 | 6.660 | 13.262 | −3.421 | 0.055 | +0.032 | 4, 4, 4 |
| F 5 | 10.686 | 8.082 | −3.387 | 0.074 | +0.005 | 3, 3, 3 |
| F 6 | 6.477 | 8.114 | −3.381 | 0.044 | +0.011 | 3, 3, 3 |
| F 7 | 10.607 | 13.282 | −3.433 | 0.093 | +0.066 | 4, 4, 4 |
| F 8 | 4.172 | 6.220 | −3.240 | 0.015 | −0.001 | 5, 5, 5 |
| F 9 | 8.580 | 0.828 | −3.093 | 0.074 | +0.045 | 4, 4, 4 |
| F 10 | 6.727 | 4.960 | −2.850 | 0.023 | −0.005 | 4, 4, 4 |
| F 11 | 1.777 | 4.977 | −2.828 | 0.068 | +0.032 | 4, 4, 4 |
| F 12 | 4.243 | 13.438 | −2.257 | held |  | 5, 5, 5 |
| F 13 | 8.335 | 14.814 | −1.883 | held |  | 3, 3, 3 |
| F 14 | 8.344 | 6.846 | −1.841 | held |  | 3, 3, 3 |
| F 15 | 4.234 | 8.192 | −1.497 | held |  | 5, 5, 5 |
| F 16 | 2.356 | 1.657 | −0.935 | held |  | 4, 4, 4 |
| F 17 | 6.169 | 1.575 | −0.906 | held |  | 4, 4, 4 |
| F 18 | 4.231 | 5.697 | −0.694 | held |  | 4, 4, 4 |
| F 19 | 8.540 | 0.347 | −0.502 | held |  | 5, 5, 5 |
| F 20 | 10.566 | 8.285 | −0.392 | held |  | 4, 4, 4 |
| F 21 | 10.656 | 13.584 | −0.383 | held |  | 3, 3, 3 |
| F 22 | 6.495 | 13.586 | −0.351 | held |  | 3, 3, 3 |
| F 23 | 6.636 | 8.318 | −0.315 | held |  | 4, 4, 4 |
| F 24 | 1.693 | 5.641 | −0.030 | held |  | 4, 4, 4 |
| F 25 | 6.840 | 5.604 | 0.030 | held |  | 4, 4, 4 |
| F 26 | 8.937 | 2.369 | 3.444 | 0.259 | −0.094 | 4, 4, 4 |
| F 27 | 3.829 | 2.386 | 3.555 | 0.218 | −0.087 | 4, 4, 4 |
| F 28 | 4.518 | 14.727 | 3.812 | 0.264 | −0.134 | 4, 4, 4 |
| F 29 | 8.582 | 9.656 | 3.683 | 0.283 | −0.269 | 3, 3, 2 |
| F 30 | 4.287 | 9.719 | 3.676 | 0.292 | −0.289 | 3, 3, 3 |
| F 31 | 8.221 | 14.701 | 3.909 | 0.344 | −0.059 | 4, 4, 4 |
| F 32 | 10.541 | 7.954 | 3.996 | 0.217 | −0.098 | 5, 5, 4 |
| F 33 | 6.350 | 2.385 | 4.287 | 0.168 | 0.000 | 4, 4, 4 |
| F 34 | 4.542 | 6.840 | 4.495 | 0.231 | +0.016 | 4, 4, 4 |
| F 35 | 8.345 | 6.734 | 4.831 | 0.324 | +0.292 | 4, 4, 4 |
| F 36 | 6.384 | −0.165 | 4.734 | 0.402 | −0.344 | 5, 5, 4 |
| F 37 | 1.807 | 1.198 | 5.416 | 0.217 | −0.036 | 3, 3, 4 |
| F 38 | 6.293 | 8.834 | 5.136 | 0.506 | −0.358 | 3, 2, 1 |
| F 39 | 10.782 | 10.038 | 5.425 | 0.458 | −0.413 | 5, 4, 3 |
| F 40 | 8.732 | 3.099 | 6.245 | 0.298 | −0.154 | 4, 3, 3 |
| F 41 | 4.090 | 3.042 | 6.301 | 0.235 | −0.127 | 4, 3, 3 |
| F 42 | 10.718 | 7.745 | 6.665 | 0.403 | +0.024 | 4, 3, 3 |
| F 43 | 6.368 | 1.527 | 6.684 | 0.491 | −0.149 | 5, 3, 4 |
| F 44 | 8.448 | 10.439 | 6.464 | 0.699 | −0.479 | 4, 2, 3 |
| F 45 | 4.247 | −0.290 | 6.750 | 0.512 | −0.202 | 3, 2, 3 |
| F 46 | 8.635 | −0.333 | 6.680 | 0.599 | −0.305 | 3, 2, 3 |
| F 47 | 4.669 | 10.505 | 6.546 | 0.743 | −0.474 | 4, 2, 3 |
| F 48 | 5.116 | 7.618 | 7.215 | 0.590 | −0.150 | 4, 2, 2 |
| Cs 49 | 2.146 | 5.729 | −5.558 | 0.159 | −0.141 | 8, 4, 4 |
| Cs 50 | 6.266 | 5.764 | −5.574 | 0.303 | −0.095 | 9, 4, 4 |
| Cs 51 | 4.282 | 13.223 | −5.169 | 0.797 | −0.257 | 9, 6, 4 |
| Cs 52 | 8.660 | 14.191 | −5.237 | 0.132 | −0.129 | 8, 5, 5 |
| Cs 53 | 4.294 | 3.121 | −2.823 | 0.174 | +0.171 | 9, 9, 10 |
| Cs 54 | 6.255 | 10.811 | −1.878 | held |  | 6, 6, 6 |
| Cs 55 | 10.853 | 10.812 | −1.862 | held |  | 6, 6, 6 |
| Cs 56 | 8.632 | 3.473 | −1.089 | held |  | 9, 9, 9 |
| Cs 57 | 8.655 | 7.448 | 1.637 | held |  | 8, 8, 8 |
| Cs 58 | 4.215 | 7.677 | 1.665 | held |  | 9, 9, 9 |
| Cs 59 | 6.502 | 0.570 | 1.909 | held |  | 9, 9, 9 |
| Cs 60 | 2.168 | 0.760 | 1.970 | held |  | 8, 8, 8 |
| Cs 61 | 2.121 | 4.533 | 4.833 | 0.259 | +0.150 | 9, 9, 9 |
| Cs 62 | 2.057 | 12.763 | 6.763 | 2.440 | +1.306 | 6, 6, 7 |
| Cs 63 | 6.488 | 13.012 | 5.919 | 2.316 | +0.446 | 6, 6, 7 |
| Cs 64 | 6.377 | 4.850 | 6.258 | 0.287 | +0.012 | 9, 8, 7 |
| Po 65 | 10.681 | 10.057 | −6.719 | 0.740 | +0.388 | 2, 2, 2 |
| Po 66 | 6.480 | 10.064 | −6.702 | 0.804 | +0.466 | 2, 2, 2 |
| Po 67 | 4.227 | 9.154 | −4.977 | 0.192 | +0.153 | 2, 2, 2 |
| Po 68 | 8.588 | 9.094 | −4.835 | 0.225 | +0.084 | 2, 2, 2 |
| Po 69 | 6.269 | 14.920 | −2.050 | held |  | 9, 9, 9 |
| Po 70 | 11.232 | 14.924 | −2.035 | held |  | 8, 8, 8 |
| Po 71 | 2.549 | 6.694 | −1.721 | held |  | 8, 8, 8 |
| Po 72 | 6.277 | 6.716 | −1.678 | held |  | 9, 9, 9 |
| Po 73 | 8.581 | 12.331 | 1.005 | held |  | 2, 2, 2 |
| Po 74 | 4.253 | 12.363 | 1.099 | held |  | 2, 2, 2 |
| Po 75 | 10.738 | 10.915 | 2.512 | held |  | 2, 2, 2 |
| Po 76 | 6.440 | 10.949 | 2.584 | held |  | 2, 2, 3 |
| Po 77 | 8.406 | 1.233 | 5.240 | 0.293 | −0.045 | 9, 9, 9 |
| Po 78 | 4.691 | 1.238 | 5.278 | 0.286 | −0.022 | 8, 8, 8 |
| Po 79 | 9.170 | 8.661 | 5.480 | 0.359 | −0.135 | 8, 7, 7 |
| Po 80 | 4.321 | 8.655 | 5.642 | 0.356 | −0.015 | 9, 9, 8 |

These are the cut slab's bonds that have an atom within 2 Å of the outermost ones, with the same pairs of atoms after relaxing.

| Bond | Count | Mean and range as cut (Å) | Relaxed (Å) |
| --- | --- | --- | --- |
| Cs–F | 44 | 3.182 (2.90 to 3.74) | 3.330 (2.64 to 5.25) |
| Po–F | 29 | 2.257 (2.08 to 2.66) | 2.264 (2.04 to 3.05) |
| Po–Po | 6 | 3.238 (2.99 to 3.73) | 3.244 (2.97 to 3.84) |

No surface stress is taken from this slab, since a held atom is under more than 0.5 eV/Å or has lost a neighbour.

### What the slabs give

| Face | DFT (J/m²) | PET-MAD (J/m²) | Ratio | 2γ in DFT (meV/Å²) |
| --- | --- | --- | --- | --- |
| (001) | 0.186 | 0.182 | 1.02 | 23.2 |
| (010) | 0.298 | 0.289 | 1.03 | 37.2 |
| (1 0 −1) | 0.331 | 0.313 | 1.06 | 41.4 |

The errors of (001) in J/m² are 0.001 for further relaxation, 0.078 for the thickness and 0.000 for the mesh, which combine as √(0.001² + 0.078² + 0.000²) = 0.078. The errors of (1 0 −1) in J/m² are 0.002 for further relaxation, 0.019 for the thickness and 0.000 for the mesh, which combine as √(0.002² + 0.019² + 0.000²) = 0.019. The mesh's was found on (001), and is taken for every face. The error bars cover further relaxation, the thickness and the mesh. They don't cover the functional's own error.

The least work that parts the crystal along (001) is that of making two faces, 2γ = 0.371 J/m². A real crack takes more.

### Result

Of the 3 faces calculated in r²SCAN+rVV10, the lowest is (001) at 0.19 ± 0.08 J/m², with Cs outermost. Its cut breaks 8 Cs–F bonds in each surface cell. Making two such faces takes 2γ = 0.37 J/m², or 23 meV/Å². Next come (010) at roughly 0.30 and (1 0 −1) at 0.33 ± 0.02 J/m². PET-MAD gives 0.18, 0.29 and 0.31 for these. The error bars cover further relaxation, the thickness and the mesh. They don't cover the functional's own error. In PET-MAD the 12 faces run from 0.18 to 0.44 J/m².

By PET-MAD's energies the equilibrium crystal has the most area on (001) (41% of its area), (010) (17%) and (1 0 −1) (13%), with a mean of 0.26 J/m².

### Limits

The faces are clean, in vacuum and at 0 K, and have the crystal's own composition. A rearrangement that one shake missed, a reconstruction in a larger cell, another termination or adsorbed molecules could lower them. The relaxation of (010) ended with forces of up to 0.25 eV/Å. Its next step was expected to gain 0.003 J/m², and later ones could gain more. The relaxation of (1 0 −1) ended with forces of up to 0.18 eV/Å. Its next step was expected to gain 0.002 J/m², and later ones could gain more. The two sides of (001) differ, so its energy is their mean. The two sides of (010) differ, so its energy is their mean. The two sides of (1 0 −1) differ, so its energy is their mean. In PET-MAD an atom moves over 2 Å on (0 1 −2), which may be a reaction. DFT didn't check that, and the ranking depends on it. The (010) slab has lost the crystal's gap, so its γ is rough. Spin–orbit coupling is left out, though it is strong in Po. PET-MAD's test of the thickness didn't settle on (001), so that part of its error bar is unsure.

On (1 0 −1) the slab's unlike sides leave an electric field in its middle, so γ in DFT may change with the thickness by more than PET-MAD's test and the ± show.

Further known sources of error: the cell's limited size.

